# Simulated properties of Ba12Zr2Ti2Si3Ge3Pb2O36, polymorph F1 (part 3 of 4)

The nominal charges in Ba12Zr2Ti2Si3Ge3Pb2O36 are Ba +2, Zr +4, Ti +4, Si +4, Ge +4, Pb +4 and O -2. A structure search gave the polymorphs and their orderings their names. “The learned potential” is the interatomic potential of that search. PET-MAD and PET-OMat are open learned potentials, and are named wherever they're used. Our DFT code, like VASP, is a plane-wave DFT code. These logs supplement a report on the compound, whose other calculations supply the inputs that aren't derived here.

F1-1, one ordering of polymorph F1, as relaxed in r²SCAN+rVV10 with no U, in fractional coordinates:
P1; a 10.023, b 10.153, c 10.263, α 60.7, β 80.9, γ 71.4
Ba 0.873 0.408 0.982
Ba 0.616 0.151 0.998
Ba 0.377 0.559 0.679
Ba 0.112 0.318 0.669
Ba 0.863 0.696 0.337
Ba 0.638 0.467 0.339
Ba 0.387 0.852 0.995
Ba 0.130 0.610 0.984
Ba 0.887 0.013 0.670
Ba 0.635 0.754 0.680
Ba 0.367 0.199 0.337
Ba 0.136 0.971 0.328
Zr 0.001 0.997 0.003
Zr 0.502 0.168 0.664
Ti 0.003 0.334 0.330
Ti 0.497 0.838 0.333
Si 0.501 0.473 0.056
Si 0.766 0.347 0.690
Si 0.006 0.697 0.609
Ge 0.264 0.217 0.983
Ge 0.737 0.801 0.985
Ge 0.239 0.953 0.679
Pb 0.252 0.584 0.333
Pb 0.752 0.085 0.332
O 0.160 0.408 0.887
O 0.386 0.210 0.834
O 0.421 0.421 0.972
O 0.148 0.105 0.998
O 0.116 0.282 0.201
O 0.372 0.084 0.141
O 0.607 0.658 0.460
O 0.860 0.393 0.537
O 0.921 0.568 0.690
O 0.655 0.266 0.670
O 0.675 0.453 0.767
O 0.881 0.204 0.824
O 0.111 0.781 0.163
O 0.378 0.533 0.160
O 0.370 0.745 0.295
O 0.128 0.427 0.371
O 0.127 0.637 0.504
O 0.394 0.388 0.503
O 0.616 0.957 0.837
O 0.843 0.707 0.888
O 0.852 0.896 0.004
O 0.588 0.601 0.975
O 0.629 0.775 0.143
O 0.888 0.515 0.207
O 0.128 0.089 0.524
O 0.383 0.894 0.460
O 0.351 0.069 0.663
O 0.089 0.752 0.689
O 0.118 0.957 0.831
O 0.346 0.763 0.776
O 0.615 0.309 0.172
O 0.885 0.071 0.153
O 0.873 0.207 0.369
O 0.630 0.963 0.298
O 0.618 0.101 0.510
O 0.890 0.861 0.494
Ba has 9 to 11 O at 2.61–3.21 Å (uncounted ones from 3.16); Zr has 6 O at 2.06–2.13 Å; Ti has 4 O at 1.76–2.00 Å; Si has 4 O at 1.60–1.67 Å; Ge has 4 O at 1.73–1.83 Å; Pb has 6 O at 2.13–2.21 Å.
By those neighbours, the Ba polyhedra share corners, edges and faces with one another and form a three-dimensional network; no two Zr share an anion; no two Ti share an anion; no two Si share an anion; no two Ge share an anion; no two Pb share an anion. All the bonds between cations and anions together form a three-dimensional network.

A calculation below may use another cell or other axes, or relax the structure again.

## Molecular dynamics of Ba12Zr2Ti2Si3Ge3Pb2O36, polymorph F1

Classical molecular dynamics in a learned interatomic potential, by velocity Verlet with stochastic rescaling of the velocities and of the cell, which sample the constant-temperature, constant-pressure ensemble. It asks whether the structure survives heat, where it melts, and how its atoms move. The nuclei are classical, which overstates the heat capacity and the expansion of light or stiffly bound atoms near room temperature, and understates their motion. The potential has no explicit electrons. The runs last tens of picoseconds in small boxes, so surviving them shows that nothing happens quickly, and says nothing of slow decomposition.

Polymorph F1 has several orderings. Only F1-1 was run, and it stands for orderings that have 100% of the weight at 300 K. No run is long enough for the orderings to come to equilibrium, so each keeps the one that it began with unless atoms are seen to move.

### The box

Relaxed again in the learned potential, the cell has 60 atoms, with a = 9.980, b = 10.136 and c = 10.236 Å, α = 60.6°, β = 80.9° and γ = 71.3°. Its volume is 14.251 Å³ per atom, 1.0% less than in r²SCAN+rVV10. This is the smallest cell with its shortest edges, and all directions below refer to it.

| Atom | Element | x | y | z |
| --- | --- | --- | --- | --- |
| 1 | O | 0.1584 | 0.4044 | 0.8909 |
| 2 | O | 0.3876 | 0.2137 | 0.8321 |
| 3 | O | 0.4194 | 0.4223 | 0.9727 |
| 4 | O | 0.1519 | 0.1011 | 0.9964 |
| 5 | O | 0.1153 | 0.2798 | 0.2052 |
| 6 | O | 0.3727 | 0.0841 | 0.1392 |
| 7 | O | 0.6083 | 0.6586 | 0.4585 |
| 8 | O | 0.8622 | 0.3912 | 0.5364 |
| 9 | O | 0.9189 | 0.5700 | 0.6894 |
| 10 | O | 0.6578 | 0.2630 | 0.6695 |
| 11 | O | 0.6736 | 0.4525 | 0.7648 |
| 12 | O | 0.8830 | 0.2050 | 0.8244 |
| 13 | O | 0.1102 | 0.7799 | 0.1637 |
| 14 | O | 0.3780 | 0.5323 | 0.1616 |
| 15 | O | 0.3682 | 0.7430 | 0.2951 |
| 16 | O | 0.1306 | 0.4281 | 0.3713 |
| 17 | O | 0.1267 | 0.6372 | 0.5027 |
| 18 | O | 0.3943 | 0.3891 | 0.5019 |
| 19 | O | 0.6145 | 0.9570 | 0.8367 |
| 20 | O | 0.8432 | 0.7067 | 0.8918 |
| 21 | O | 0.8489 | 0.8996 | 0.0048 |
| 22 | O | 0.5886 | 0.6001 | 0.9756 |
| 23 | O | 0.6282 | 0.7750 | 0.1429 |
| 24 | O | 0.8884 | 0.5141 | 0.2092 |
| 25 | O | 0.1277 | 0.0881 | 0.5250 |
| 26 | O | 0.3844 | 0.8952 | 0.4566 |
| 27 | O | 0.3480 | 0.0726 | 0.6649 |
| 28 | O | 0.0892 | 0.7497 | 0.6888 |
| 29 | O | 0.1170 | 0.9538 | 0.8332 |
| 30 | O | 0.3471 | 0.7666 | 0.7718 |
| 31 | O | 0.6146 | 0.3075 | 0.1729 |
| 32 | O | 0.8866 | 0.0724 | 0.1537 |
| 33 | O | 0.8706 | 0.2050 | 0.3696 |
| 34 | O | 0.6329 | 0.9645 | 0.2965 |
| 35 | O | 0.6171 | 0.0997 | 0.5095 |
| 36 | O | 0.8905 | 0.8623 | 0.4922 |
| 37 | Si | 0.5009 | 0.4724 | 0.0567 |
| 38 | Si | 0.7674 | 0.3461 | 0.6896 |
| 39 | Si | 0.0058 | 0.6977 | 0.6083 |
| 40 | Ti | 0.0025 | 0.3320 | 0.3337 |
| 41 | Ti | 0.4985 | 0.8384 | 0.3300 |
| 42 | Ge | 0.2651 | 0.2144 | 0.9811 |
| 43 | Ge | 0.7364 | 0.8047 | 0.9846 |
| 44 | Ge | 0.2379 | 0.9557 | 0.6814 |
| 45 | Zr | 0.0007 | 0.9974 | 0.0034 |
| 46 | Zr | 0.5023 | 0.1683 | 0.6630 |
| 47 | Ba | 0.8721 | 0.4085 | 0.9831 |
| 48 | Ba | 0.6161 | 0.1549 | 0.9970 |
| 49 | Ba | 0.3766 | 0.5602 | 0.6777 |
| 50 | Ba | 0.1117 | 0.3201 | 0.6694 |
| 51 | Ba | 0.8645 | 0.6966 | 0.3369 |
| 52 | Ba | 0.6375 | 0.4672 | 0.3383 |
| 53 | Ba | 0.3867 | 0.8494 | 0.9954 |
| 54 | Ba | 0.1306 | 0.6087 | 0.9850 |
| 55 | Ba | 0.8872 | 0.0115 | 0.6699 |
| 56 | Ba | 0.6346 | 0.7540 | 0.6791 |
| 57 | Ba | 0.3672 | 0.1999 | 0.3359 |
| 58 | Ba | 0.1359 | 0.9703 | 0.3288 |
| 59 | Pb | 0.2517 | 0.5842 | 0.3330 |
| 60 | Pb | 0.7520 | 0.0847 | 0.3323 |

It was repeated 2×2×2 times, which gives 480 atoms and a box 17.0 Å wide at its narrowest. The time step was 2 fs, set by the lightest atom.

### Heating until it flows

Three independent runs began at 100 K and were heated at 20 K/ps at zero pressure, with the cell free to change size and shape. The first run's table has every element. Each row is a mean over 2 ps. An element's order is the projection of its 20 strongest Bragg amplitudes on those of the crystal at rest, Re Σ F(hkl) F₀(hkl)* / Σ |F₀(hkl)|². Vibration lowers it gently, and melting takes it to 0. Its move is the mean squared shift, in Å², of its atoms' mean positions since two rows before. The order counts as lost from where its mean over the atoms stays under 0.25, which sliding layers or turning groups can bring about too. The box flows from where every element's move stays over 1.5 Å².

| T (K) | Enthalpy (meV/atom) | V (Å³/atom) | O order | Si order | Ti order | Ge order | Zr order | Ba order | Pb order | Mean order | O move | Si move | Ti move | Ge move | Zr move | Ba move | Pb move |
| --- | --- | --- | --- | --- | --- | --- | --- | --- | --- | --- | --- | --- | --- | --- | --- | --- | --- |
| 120 | 0.0 | 14.318 | 0.99 | 1.00 | 1.00 | 1.00 | 1.00 | 0.99 | 1.00 | 0.99 | 0.00 | 0.00 | 0.00 | 0.00 | 0.00 | 0.00 | 0.00 |
| 160 | 9.6 | 14.341 | 0.98 | 1.00 | 1.00 | 1.00 | 1.00 | 0.99 | 1.00 | 0.98 | 0.00 | 0.00 | 0.00 | 0.00 | 0.00 | 0.00 | 0.00 |
| 200 | 20.5 | 14.331 | 0.98 | 1.00 | 1.00 | 1.00 | 1.00 | 0.99 | 1.00 | 0.98 | 0.00 | 0.00 | 0.00 | 0.00 | 0.00 | 0.00 | 0.00 |
| 240 | 31.3 | 14.364 | 0.97 | 0.99 | 1.00 | 0.99 | 1.00 | 0.98 | 1.00 | 0.98 | 0.00 | 0.00 | 0.00 | 0.00 | 0.00 | 0.00 | 0.00 |
| 280 | 40.1 | 14.405 | 0.97 | 0.99 | 1.00 | 0.99 | 1.00 | 0.98 | 1.00 | 0.97 | 0.00 | 0.00 | 0.00 | 0.00 | 0.00 | 0.00 | 0.00 |
| 320 | 50.0 | 14.427 | 0.95 | 0.99 | 1.00 | 0.99 | 1.00 | 0.98 | 1.00 | 0.97 | 0.00 | 0.00 | 0.00 | 0.00 | 0.00 | 0.00 | 0.00 |
| 360 | 62.0 | 14.467 | 0.95 | 0.99 | 1.00 | 0.99 | 1.00 | 0.97 | 1.00 | 0.96 | 0.00 | 0.00 | 0.00 | 0.00 | 0.00 | 0.00 | 0.00 |
| 400 | 71.8 | 14.473 | 0.95 | 0.99 | 0.99 | 0.99 | 1.00 | 0.97 | 1.00 | 0.96 | 0.00 | 0.00 | 0.00 | 0.00 | 0.00 | 0.00 | 0.00 |
| 440 | 81.6 | 14.491 | 0.94 | 0.99 | 0.99 | 0.98 | 0.99 | 0.97 | 1.00 | 0.95 | 0.00 | 0.00 | 0.00 | 0.00 | 0.00 | 0.00 | 0.00 |
| 480 | 92.1 | 14.495 | 0.93 | 0.99 | 0.99 | 0.98 | 0.99 | 0.96 | 1.00 | 0.95 | 0.00 | 0.00 | 0.00 | 0.00 | 0.00 | 0.00 | 0.00 |
| 520 | 105.7 | 14.552 | 0.93 | 0.99 | 0.99 | 0.98 | 0.99 | 0.96 | 1.00 | 0.95 | 0.00 | 0.00 | 0.00 | 0.00 | 0.00 | 0.00 | 0.00 |
| 560 | 118.4 | 14.576 | 0.92 | 0.99 | 0.99 | 0.98 | 0.99 | 0.96 | 1.00 | 0.94 | 0.00 | 0.00 | 0.00 | 0.00 | 0.00 | 0.00 | 0.00 |
| 600 | 118.4 | 14.613 | 0.92 | 0.99 | 0.99 | 0.99 | 0.99 | 0.96 | 1.00 | 0.94 | 0.00 | 0.00 | 0.00 | 0.00 | 0.00 | 0.00 | 0.00 |
| 640 | 137.4 | 14.619 | 0.91 | 0.99 | 0.99 | 0.98 | 0.99 | 0.96 | 0.99 | 0.93 | 0.00 | 0.00 | 0.00 | 0.00 | 0.00 | 0.00 | 0.00 |
| 680 | 147.8 | 14.648 | 0.91 | 0.98 | 0.99 | 0.98 | 0.99 | 0.95 | 0.99 | 0.93 | 0.00 | 0.00 | 0.00 | 0.00 | 0.00 | 0.00 | 0.00 |
| 720 | 160.9 | 14.674 | 0.91 | 0.98 | 0.99 | 0.98 | 0.99 | 0.95 | 0.99 | 0.93 | 0.00 | 0.00 | 0.00 | 0.00 | 0.00 | 0.00 | 0.00 |
| 760 | 166.1 | 14.713 | 0.90 | 0.98 | 0.99 | 0.98 | 0.99 | 0.94 | 0.99 | 0.92 | 0.00 | 0.00 | 0.00 | 0.00 | 0.00 | 0.00 | 0.00 |
| 800 | 178.8 | 14.754 | 0.89 | 0.98 | 0.99 | 0.97 | 0.99 | 0.94 | 0.99 | 0.92 | 0.00 | 0.00 | 0.00 | 0.00 | 0.00 | 0.00 | 0.00 |
| 840 | 195.8 | 14.826 | 0.88 | 0.98 | 0.99 | 0.97 | 0.99 | 0.93 | 0.99 | 0.91 | 0.00 | 0.00 | 0.00 | 0.00 | 0.00 | 0.00 | 0.00 |
| 880 | 207.0 | 14.813 | 0.87 | 0.98 | 0.99 | 0.97 | 0.99 | 0.93 | 0.99 | 0.91 | 0.00 | 0.00 | 0.00 | 0.00 | 0.00 | 0.00 | 0.00 |
| 920 | 212.2 | 14.803 | 0.88 | 0.98 | 0.99 | 0.97 | 0.99 | 0.93 | 0.99 | 0.91 | 0.00 | 0.00 | 0.00 | 0.00 | 0.00 | 0.00 | 0.00 |
| 960 | 217.6 | 14.863 | 0.86 | 0.98 | 0.98 | 0.97 | 0.99 | 0.93 | 0.99 | 0.90 | 0.00 | 0.00 | 0.00 | 0.00 | 0.00 | 0.00 | 0.00 |
| 1000 | 232.0 | 14.907 | 0.86 | 0.98 | 0.98 | 0.97 | 0.99 | 0.92 | 0.99 | 0.89 | 0.00 | 0.00 | 0.00 | 0.00 | 0.00 | 0.00 | 0.00 |
| 1040 | 248.4 | 14.940 | 0.84 | 0.97 | 0.98 | 0.97 | 0.99 | 0.92 | 0.99 | 0.88 | 0.00 | 0.00 | 0.00 | 0.00 | 0.00 | 0.00 | 0.00 |
| 1080 | 258.5 | 14.940 | 0.83 | 0.97 | 0.98 | 0.96 | 0.98 | 0.91 | 0.99 | 0.88 | 0.00 | 0.00 | 0.00 | 0.00 | 0.00 | 0.00 | 0.00 |
| 1120 | 256.2 | 14.946 | 0.85 | 0.98 | 0.98 | 0.97 | 0.99 | 0.91 | 0.99 | 0.89 | 0.00 | 0.00 | 0.00 | 0.00 | 0.00 | 0.00 | 0.00 |
| 1160 | 273.4 | 14.940 | 0.84 | 0.97 | 0.98 | 0.96 | 0.99 | 0.90 | 0.99 | 0.88 | 0.00 | 0.00 | 0.00 | 0.00 | 0.00 | 0.00 | 0.00 |
| 1200 | 286.3 | 15.001 | 0.83 | 0.97 | 0.97 | 0.96 | 0.99 | 0.90 | 0.99 | 0.87 | 0.00 | 0.00 | 0.00 | 0.00 | 0.00 | 0.00 | 0.00 |
| 1240 | 285.6 | 14.994 | 0.82 | 0.97 | 0.98 | 0.96 | 0.99 | 0.91 | 0.99 | 0.87 | 0.00 | 0.00 | 0.00 | 0.00 | 0.00 | 0.00 | 0.00 |
| 1280 | 308.3 | 15.049 | 0.82 | 0.97 | 0.98 | 0.96 | 0.98 | 0.89 | 0.99 | 0.86 | 0.00 | 0.00 | 0.00 | 0.00 | 0.00 | 0.00 | 0.00 |
| 1320 | 315.5 | 15.112 | 0.80 | 0.96 | 0.97 | 0.94 | 0.98 | 0.89 | 0.99 | 0.85 | 0.00 | 0.00 | 0.00 | 0.01 | 0.00 | 0.00 | 0.00 |
| 1360 | 332.5 | 15.109 | 0.80 | 0.97 | 0.98 | 0.95 | 0.98 | 0.89 | 0.99 | 0.85 | 0.00 | 0.00 | 0.00 | 0.00 | 0.00 | 0.00 | 0.00 |
| 1400 | 341.2 | 15.158 | 0.79 | 0.96 | 0.97 | 0.93 | 0.98 | 0.89 | 0.98 | 0.85 | 0.01 | 0.00 | 0.00 | 0.02 | 0.00 | 0.01 | 0.00 |
| 1440 | 354.9 | 15.118 | 0.79 | 0.97 | 0.97 | 0.95 | 0.98 | 0.89 | 0.98 | 0.85 | 0.00 | 0.00 | 0.00 | 0.00 | 0.00 | 0.00 | 0.00 |
| 1480 | 367.6 | 15.125 | 0.79 | 0.96 | 0.97 | 0.95 | 0.98 | 0.88 | 0.99 | 0.85 | 0.01 | 0.00 | 0.00 | 0.02 | 0.00 | 0.01 | 0.00 |
| 1520 | 381.5 | 15.196 | 0.77 | 0.96 | 0.97 | 0.93 | 0.98 | 0.87 | 0.98 | 0.83 | 0.01 | 0.00 | 0.01 | 0.01 | 0.00 | 0.01 | 0.00 |
| 1560 | 381.2 | 15.216 | 0.78 | 0.95 | 0.97 | 0.94 | 0.98 | 0.87 | 0.98 | 0.83 | 0.00 | 0.01 | 0.00 | 0.00 | 0.00 | 0.00 | 0.00 |
| 1600 | 396.2 | 15.213 | 0.77 | 0.95 | 0.97 | 0.93 | 0.98 | 0.87 | 0.98 | 0.83 | 0.01 | 0.01 | 0.01 | 0.01 | 0.00 | 0.01 | 0.00 |
| 1640 | 418.2 | 15.332 | 0.75 | 0.96 | 0.97 | 0.94 | 0.97 | 0.87 | 0.98 | 0.82 | 0.01 | 0.01 | 0.01 | 0.01 | 0.00 | 0.00 | 0.00 |
| 1680 | 426.9 | 15.303 | 0.74 | 0.96 | 0.97 | 0.91 | 0.98 | 0.86 | 0.98 | 0.81 | 0.01 | 0.01 | 0.01 | 0.05 | 0.00 | 0.01 | 0.00 |
| 1720 | 434.1 | 15.432 | 0.73 | 0.95 | 0.96 | 0.92 | 0.97 | 0.85 | 0.98 | 0.80 | 0.01 | 0.00 | 0.01 | 0.03 | 0.00 | 0.01 | 0.00 |
| 1760 | 450.5 | 15.602 | 0.71 | 0.95 | 0.96 | 0.92 | 0.97 | 0.84 | 0.97 | 0.79 | 0.02 | 0.01 | 0.01 | 0.07 | 0.01 | 0.01 | 0.00 |
| 1800 | 470.4 | 15.749 | 0.69 | 0.92 | 0.95 | 0.90 | 0.97 | 0.82 | 0.97 | 0.77 | 0.02 | 0.05 | 0.01 | 0.03 | 0.00 | 0.02 | 0.00 |
| 1840 | 484.1 | 15.678 | 0.67 | 0.92 | 0.95 | 0.91 | 0.97 | 0.82 | 0.97 | 0.76 | 0.02 | 0.06 | 0.01 | 0.03 | 0.01 | 0.02 | 0.00 |
| 1880 | 492.8 | 15.725 | 0.66 | 0.91 | 0.95 | 0.88 | 0.96 | 0.81 | 0.97 | 0.74 | 0.05 | 0.02 | 0.02 | 0.05 | 0.01 | 0.02 | 0.01 |
| 1920 | 506.3 | 15.749 | 0.65 | 0.90 | 0.94 | 0.87 | 0.96 | 0.79 | 0.97 | 0.73 | 0.03 | 0.01 | 0.02 | 0.06 | 0.01 | 0.02 | 0.01 |
| 1960 | 517.0 | 15.884 | 0.66 | 0.89 | 0.95 | 0.89 | 0.96 | 0.79 | 0.97 | 0.74 | 0.06 | 0.08 | 0.03 | 0.07 | 0.01 | 0.03 | 0.01 |
| 2000 | 537.4 | 15.882 | 0.64 | 0.89 | 0.94 | 0.89 | 0.96 | 0.81 | 0.97 | 0.73 | 0.04 | 0.06 | 0.03 | 0.08 | 0.01 | 0.03 | 0.01 |
| 2040 | 524.2 | 15.791 | 0.64 | 0.92 | 0.94 | 0.90 | 0.97 | 0.81 | 0.97 | 0.73 | 0.04 | 0.07 | 0.02 | 0.05 | 0.01 | 0.02 | 0.01 |
| 2080 | 561.3 | 15.993 | 0.62 | 0.90 | 0.93 | 0.88 | 0.96 | 0.79 | 0.96 | 0.71 | 0.04 | 0.07 | 0.03 | 0.08 | 0.01 | 0.03 | 0.01 |
| 2120 | 579.9 | 16.218 | 0.58 | 0.89 | 0.92 | 0.87 | 0.95 | 0.76 | 0.96 | 0.68 | 0.22 | 0.02 | 0.05 | 0.08 | 0.01 | 0.03 | 0.02 |
| 2160 | 606.0 | 16.532 | 0.52 | 0.88 | 0.90 | 0.84 | 0.95 | 0.72 | 0.94 | 0.63 | 0.41 | 0.05 | 0.10 | 0.05 | 0.01 | 0.03 | 0.02 |
| 2200 | 643.2 | 16.753 | 0.46 | 0.88 | 0.89 | 0.79 | 0.93 | 0.70 | 0.93 | 0.59 | 0.64 | 0.15 | 0.15 | 0.14 | 0.06 | 0.08 | 0.04 |
| 2240 | 666.1 | 17.175 | 0.37 | 0.81 | 0.88 | 0.72 | 0.91 | 0.63 | 0.90 | 0.52 | 1.10 | 0.23 | 0.24 | 0.29 | 0.08 | 0.16 | 0.08 |
| 2280 | 705.7 | 17.694 | 0.27 | 0.75 | 0.83 | 0.64 | 0.87 | 0.52 | 0.84 | 0.42 | 2.15 | 0.21 | 0.44 | 0.46 | 0.11 | 0.22 | 0.18 |
| 2320 | 734.7 | 18.102 | 0.21 | 0.69 | 0.79 | 0.56 | 0.83 | 0.44 | 0.81 | 0.36 | 2.85 | 0.37 | 0.54 | 0.66 | 0.21 | 0.38 | 0.40 |
| 2360 | 768.3 | 18.974 | 0.09 | 0.52 | 0.72 | 0.40 | 0.69 | 0.29 | 0.68 | 0.23 | 3.20 | 0.80 | 0.51 | 0.77 | 0.71 | 0.73 | 0.94 |
| 2400 | 787.3 | 19.189 | 0.05 | 0.38 | 0.64 | 0.23 | 0.49 | 0.17 | 0.48 | 0.15 | 4.70 | 1.57 | 1.18 | 1.90 | 2.00 | 1.86 | 2.88 |
| 2440 | 806.5 | 19.774 | 0.02 | 0.30 | 0.39 | 0.11 | 0.45 | 0.07 | 0.32 | 0.08 | 5.28 | 1.53 | 2.76 | 2.94 | 1.49 | 3.26 | 3.98 |
| 2480 | 826.4 | 20.033 | 0.02 | 0.21 | 0.35 | 0.05 | 0.29 | 0.04 | 0.28 | 0.06 | 7.14 | 2.86 | 4.25 | 3.54 | 2.75 | 5.72 | 4.18 |
| 2520 | 848.5 | 20.017 | 0.01 | 0.06 | 0.22 | 0.03 | 0.10 | 0.01 | 0.12 | 0.02 | 10.36 | 4.48 | 8.39 | 8.58 | 4.85 | 8.48 | 8.29 |
| 2560 | 879.3 | 20.587 | 0.00 | -0.01 | 0.11 | 0.03 | 0.10 | 0.00 | 0.09 | 0.01 | 9.23 | 3.92 | 8.50 | 5.12 | 4.87 | 6.62 | 5.63 |
| 2600 | 892.4 | 21.038 | 0.01 | 0.03 | 0.12 | 0.01 | 0.09 | 0.00 | 0.02 | 0.01 | 9.23 | 4.67 | 4.42 | 5.22 | 3.78 | 8.04 | 7.00 |
| 2640 | 918.4 | 21.020 | 0.00 | 0.01 | 0.04 | 0.00 | 0.03 | 0.01 | 0.07 | 0.01 | 10.61 | 7.18 | 6.48 | 6.15 | 4.54 | 11.20 | 12.67 |
| 2680 | 901.7 | 20.548 | 0.00 | 0.02 | 0.03 | 0.00 | 0.02 | 0.01 | 0.03 | 0.01 | 9.12 | 5.47 | 5.06 | 4.99 | 4.02 | 9.85 | 9.04 |

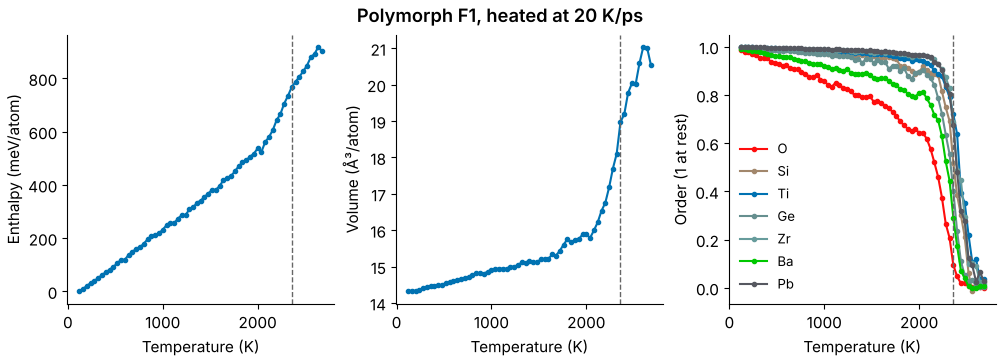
The enthalpy (from the first point), volume and each element's order as polymorph F1 is heated at 20 K/ps in the learned potential. The dashed line, at 2360 K, is where the order's mean over the atoms falls under 0.25 for good.

Heated at 20 K/ps, the crystal lost its order at about 2360 K, and all its atoms flowed from about 2480 K. A perfect crystal with no surface superheats at this rate, so it would melt below where it flowed.

Another run, with the order's mean over the atoms, and the least move among the elements:

| T (K) | Enthalpy (meV/atom) | V (Å³/atom) | Mean order | Move |
| --- | --- | --- | --- | --- |
| 120 | 0.0 | 14.312 | 0.99 | 0.00 |
| 160 | 9.4 | 14.355 | 0.98 | 0.00 |
| 200 | 21.1 | 14.373 | 0.98 | 0.00 |
| 240 | 30.3 | 14.376 | 0.98 | 0.00 |
| 280 | 39.8 | 14.425 | 0.97 | 0.00 |
| 320 | 50.4 | 14.416 | 0.97 | 0.00 |
| 360 | 65.2 | 14.477 | 0.96 | 0.00 |
| 400 | 70.1 | 14.484 | 0.96 | 0.00 |
| 440 | 82.5 | 14.480 | 0.96 | 0.00 |
| 480 | 97.2 | 14.524 | 0.95 | 0.00 |
| 520 | 104.7 | 14.583 | 0.95 | 0.00 |
| 560 | 117.3 | 14.597 | 0.94 | 0.00 |
| 600 | 125.8 | 14.641 | 0.94 | 0.00 |
| 640 | 133.9 | 14.642 | 0.93 | 0.00 |
| 680 | 143.1 | 14.608 | 0.93 | 0.00 |
| 720 | 157.7 | 14.667 | 0.93 | 0.00 |
| 760 | 170.4 | 14.675 | 0.92 | 0.00 |
| 800 | 180.8 | 14.699 | 0.92 | 0.00 |
| 840 | 193.4 | 14.825 | 0.90 | 0.00 |
| 880 | 204.1 | 14.812 | 0.90 | 0.00 |
| 920 | 209.1 | 14.738 | 0.91 | 0.00 |
| 960 | 228.5 | 14.904 | 0.89 | 0.00 |
| 1000 | 240.9 | 14.989 | 0.88 | 0.00 |
| 1040 | 240.1 | 14.882 | 0.89 | 0.00 |
| 1080 | 258.4 | 14.934 | 0.88 | 0.00 |
| 1120 | 265.4 | 15.001 | 0.88 | 0.00 |
| 1160 | 280.8 | 14.990 | 0.87 | 0.00 |
| 1200 | 287.5 | 14.963 | 0.87 | 0.00 |
| 1240 | 294.0 | 15.041 | 0.87 | 0.00 |
| 1280 | 313.4 | 15.013 | 0.87 | 0.00 |
| 1320 | 322.9 | 15.165 | 0.85 | 0.00 |
| 1360 | 345.2 | 15.203 | 0.84 | 0.00 |
| 1400 | 350.0 | 15.225 | 0.84 | 0.00 |
| 1440 | 360.1 | 15.162 | 0.84 | 0.00 |
| 1480 | 366.4 | 15.214 | 0.84 | 0.00 |
| 1520 | 384.7 | 15.329 | 0.81 | 0.00 |
| 1560 | 387.0 | 15.261 | 0.82 | 0.00 |
| 1600 | 406.0 | 15.440 | 0.80 | 0.00 |
| 1640 | 427.5 | 15.608 | 0.78 | 0.01 |
| 1680 | 422.5 | 15.384 | 0.80 | 0.00 |
| 1720 | 440.6 | 15.567 | 0.78 | 0.01 |
| 1760 | 452.3 | 15.540 | 0.79 | 0.00 |
| 1800 | 463.5 | 15.568 | 0.78 | 0.00 |
| 1840 | 462.2 | 15.484 | 0.79 | 0.00 |
| 1880 | 484.8 | 15.605 | 0.77 | 0.00 |
| 1920 | 499.9 | 15.697 | 0.76 | 0.00 |
| 1960 | 510.5 | 15.751 | 0.75 | 0.00 |
| 2000 | 522.3 | 15.847 | 0.74 | 0.00 |
| 2040 | 549.3 | 16.013 | 0.73 | 0.00 |
| 2080 | 586.3 | 16.293 | 0.65 | 0.02 |
| 2120 | 588.5 | 16.321 | 0.64 | 0.02 |
| 2160 | 632.2 | 16.594 | 0.61 | 0.02 |
| 2200 | 651.5 | 17.008 | 0.55 | 0.06 |
| 2240 | 665.3 | 17.160 | 0.50 | 0.10 |
| 2280 | 714.0 | 18.131 | 0.35 | 0.28 |
| 2320 | 744.0 | 18.683 | 0.30 | 0.25 |
| 2360 | 765.6 | 19.143 | 0.18 | 0.87 |
| 2400 | 789.4 | 19.809 | 0.12 | 1.78 |
| 2440 | 812.3 | 20.129 | 0.07 | 1.91 |
| 2480 | 832.9 | 20.362 | 0.05 | 2.16 |
| 2520 | 847.1 | 20.565 | 0.03 | 2.49 |
| 2560 | 892.1 | 20.635 | 0.03 | 2.88 |
| 2600 | 882.2 | 20.619 | 0.01 | 1.77 |
| 2640 | 878.3 | 20.663 | 0.01 | 2.67 |
| 2680 | 913.0 | 20.650 | 0.01 | 3.68 |

Another run, with the order's mean over the atoms, and the least move among the elements:

| T (K) | Enthalpy (meV/atom) | V (Å³/atom) | Mean order | Move |
| --- | --- | --- | --- | --- |
| 120 | 0.0 | 14.311 | 0.99 | 0.00 |
| 160 | 10.6 | 14.343 | 0.99 | 0.00 |
| 200 | 20.7 | 14.378 | 0.98 | 0.00 |
| 240 | 32.5 | 14.390 | 0.98 | 0.00 |
| 280 | 41.7 | 14.418 | 0.98 | 0.00 |
| 320 | 52.4 | 14.400 | 0.97 | 0.00 |
| 360 | 62.3 | 14.458 | 0.97 | 0.00 |
| 400 | 71.6 | 14.451 | 0.96 | 0.00 |
| 440 | 81.5 | 14.496 | 0.96 | 0.00 |
| 480 | 94.5 | 14.530 | 0.95 | 0.00 |
| 520 | 103.8 | 14.550 | 0.95 | 0.00 |
| 560 | 113.5 | 14.544 | 0.95 | 0.00 |
| 600 | 122.7 | 14.616 | 0.94 | 0.00 |
| 640 | 138.6 | 14.631 | 0.94 | 0.00 |
| 680 | 143.9 | 14.634 | 0.94 | 0.00 |
| 720 | 158.9 | 14.676 | 0.93 | 0.00 |
| 760 | 171.3 | 14.686 | 0.92 | 0.00 |
| 800 | 176.2 | 14.738 | 0.92 | 0.00 |
| 840 | 190.5 | 14.730 | 0.92 | 0.00 |
| 880 | 199.3 | 14.727 | 0.92 | 0.00 |
| 920 | 210.6 | 14.822 | 0.91 | 0.00 |
| 960 | 219.3 | 14.864 | 0.90 | 0.00 |
| 1000 | 227.1 | 14.811 | 0.90 | 0.00 |
| 1040 | 246.9 | 14.945 | 0.89 | 0.00 |
| 1080 | 258.5 | 14.949 | 0.88 | 0.00 |
| 1120 | 261.0 | 14.976 | 0.88 | 0.00 |
| 1160 | 271.0 | 14.940 | 0.87 | 0.00 |
| 1200 | 283.4 | 14.952 | 0.87 | 0.00 |
| 1240 | 303.5 | 14.982 | 0.86 | 0.00 |
| 1280 | 309.2 | 15.067 | 0.86 | 0.00 |
| 1320 | 312.5 | 15.076 | 0.86 | 0.00 |
| 1360 | 328.5 | 15.083 | 0.85 | 0.00 |
| 1400 | 347.4 | 15.145 | 0.84 | 0.00 |
| 1440 | 351.1 | 15.166 | 0.85 | 0.00 |
| 1480 | 376.8 | 15.217 | 0.84 | 0.00 |
| 1520 | 384.1 | 15.243 | 0.82 | 0.00 |
| 1560 | 385.8 | 15.280 | 0.82 | 0.00 |
| 1600 | 404.9 | 15.302 | 0.82 | 0.00 |
| 1640 | 406.4 | 15.316 | 0.82 | 0.00 |
| 1680 | 415.3 | 15.349 | 0.81 | 0.00 |
| 1720 | 422.9 | 15.403 | 0.80 | 0.00 |
| 1760 | 455.9 | 15.478 | 0.79 | 0.00 |
| 1800 | 458.0 | 15.528 | 0.79 | 0.00 |
| 1840 | 486.3 | 15.686 | 0.76 | 0.00 |
| 1880 | 507.7 | 15.899 | 0.74 | 0.00 |
| 1920 | 527.0 | 16.099 | 0.71 | 0.01 |
| 1960 | 516.8 | 15.933 | 0.72 | 0.01 |
| 2000 | 544.2 | 15.978 | 0.71 | 0.01 |
| 2040 | 560.2 | 15.998 | 0.71 | 0.01 |
| 2080 | 587.5 | 16.305 | 0.67 | 0.01 |
| 2120 | 600.7 | 16.394 | 0.64 | 0.02 |
| 2160 | 626.3 | 16.886 | 0.58 | 0.03 |
| 2200 | 665.5 | 17.176 | 0.53 | 0.05 |
| 2240 | 673.9 | 17.263 | 0.53 | 0.06 |
| 2280 | 707.1 | 17.501 | 0.46 | 0.06 |
| 2320 | 718.5 | 17.974 | 0.43 | 0.21 |
| 2360 | 761.5 | 18.439 | 0.31 | 0.56 |
| 2400 | 777.3 | 19.011 | 0.21 | 0.90 |
| 2440 | 800.1 | 19.563 | 0.13 | 1.39 |
| 2480 | 853.4 | 20.114 | 0.06 | 2.33 |
| 2520 | 851.6 | 20.481 | 0.03 | 2.75 |
| 2560 | 884.4 | 20.750 | 0.01 | 3.43 |
| 2600 | 907.9 | 20.909 | 0.00 | 2.96 |
| 2640 | 892.9 | 21.020 | 0.01 | 3.90 |
| 2680 | 894.6 | 20.773 | -0.01 | 4.09 |
| 2720 | 918.6 | 21.211 | 0.00 | 4.91 |

Read in the same way, the runs give:

| Run | Order lost (K) | Flows (K) |
| --- | --- | --- |
| 1 | 2360 | 2480 |
| 2 | 2360 | 2400 |
| 3 | 2400 | 2480 |

Over 3 independent heating runs the order was lost at 2373 ± 20 K. That error is the runs' scatter, and leaves out the potential's own. It is the standard error of the mean, or half the step between rows if that is larger.

### The crystal beside its own melt

A second copy of the box was melted, and cooled to 1760 K. That melt and the crystal were each followed there for 8 ps at zero pressure. The enthalpy is from the crystal at rest. Errors are from five blocks, and are doubled, since blocks so short are correlated.

|  | Enthalpy (meV/atom) | V (Å³/atom) |
| --- | --- | --- |
| Crystal | 483.3 ± 5.0 | 15.543 ± 0.105 |
| Melt | 632.8 ± 6.1 | 19.273 ± 0.223 |

So the heat of melting at that temperature is 632.8 − 483.3 = 149 ± 8 meV per atom, and the volume changes by 19.273/15.543 − 1 = 24%. A melt that is thick at that temperature may not have had time to settle, which those errors leave out.

A surface takes away the barrier to melting, so such a melt was stacked on a slab of the crystal 38.9 Å thick, cut across the a axis where that leaves the least dipole. That gave 1440 atoms, 63.5 Å long, with two interfaces of 385 Å². Copies settled for 4 ps at each temperature and then ran for 40 ps at zero pressure. Melting takes up heat and freezing gives it out, so the enthalpy shows which side grows. The table has it in meV per atom, from the mean of each run's first three values.

| Time (ps) | 1410 K | 1590 K | 1760 K | 1940 K | 2120 K | 2290 K |
| --- | --- | --- | --- | --- | --- | --- |
| 1 | -0.7 | -0.8 | 4.8 | -5.7 | 6.1 | -21.3 |
| 3 | 2.7 | 2.0 | -3.9 | -6.6 | -6.1 | 10.5 |
| 5 | -2.0 | -1.2 | -0.9 | 12.3 | 0.0 | 10.8 |
| 7 | -0.5 | -4.7 | 4.2 | 7.1 | 17.2 | 8.0 |
| 9 | -2.0 | -10.9 | 5.2 | 20.8 | 19.8 | 10.6 |
| 11 | -2.9 | -7.6 | -1.8 | 22.7 | 22.3 | 22.5 |
| 13 | 1.4 | -14.5 | 13.5 | 8.5 | 40.0 | 31.6 |
| 15 | 3.4 | -7.4 | 8.5 | 6.3 | 31.4 | 31.9 |
| 17 | -1.1 | -6.8 | 7.1 | 22.5 | 39.0 | 30.4 |
| 19 | -6.0 | 0.4 | -4.6 | 28.7 | 43.6 | 19.6 |
| 21 | -4.1 | -12.2 | 9.9 | 30.2 | 49.3 | 29.1 |
| 23 | -9.2 | -15.1 | 7.1 | 26.5 | 45.9 | 25.8 |
| 25 | 0.5 | -21.7 | 6.7 | 24.9 | 41.0 | 39.3 |
| 27 | 0.3 | -17.4 | 4.1 | 29.6 | 56.9 | 27.2 |
| 29 | -1.5 | -22.6 | -0.2 | 38.6 | 52.7 | 28.8 |
| 31 | -5.0 | -24.0 | 13.6 | 31.4 | 45.9 | 22.4 |
| 33 | 0.0 | -19.2 | 5.6 | 42.8 | 53.8 | 24.0 |
| 35 | -8.9 | -12.8 | 13.6 | 43.9 | 54.4 | 23.9 |
| 37 | -10.0 | -14.3 | 22.5 | 47.4 | 60.7 | 33.6 |
| 39 | -6.9 | -15.4 | 15.3 | 41.8 | 60.5 | 13.4 |

The mean of the last three values, over the heat of melting of 149 meV per atom, is the run's rise, which is about the share of the box that melted between those times. It misses what melted sooner, so it can be small in a hot run whose slab has gone. Its error is from the scatter between successive values, taken 1.6 times since they are correlated. The table also gives the share of each element's atoms in the slab that ended within 1.5 Å of where they began, and the share of the melt's atoms within 0.7 Å of the crystal's lattice, carried on beyond its faces, at the start and at the end. A run melts if its rise is over 6% and over twice its error. If instead no element kept 30% of its places, its slab counts as gone, by melting while it settled, provided that a colder run melted. Otherwise it has only left its places, as sliding would do too. It grows if half the melt ends on the lattice, or if the enthalpy fell by 6% and the share on the lattice rose by 10 points, since a cold melt also gives out heat by relaxing.

| T (K) | Rise (%) | O kept (%) | Si kept (%) | Ti kept (%) | Ge kept (%) | Zr kept (%) | Ba kept (%) | Pb kept (%) | Melt on the lattice (%) | Verdict |
| --- | --- | --- | --- | --- | --- | --- | --- | --- | --- | --- |
| 1410 | -6 ± 3 | 86 | 100 | 88 | 96 | 97 | 94 | 91 | 6 to 4 | steady |
| 1590 | -9 ± 3 | 84 | 98 | 94 | 92 | 100 | 96 | 100 | 5 to 7 | steady |
| 1760 | 11 ± 5 | 70 | 90 | 84 | 88 | 88 | 90 | 88 | 6 to 5 | melts |
| 1940 | 30 ± 5 | 30 | 67 | 56 | 50 | 62 | 65 | 59 | 7 to 3 | melts |
| 2120 | 39 ± 5 | 3 | 0 | 3 | 4 | 6 | 3 | 6 | 4 to 2 | melts |
| 2290 | 16 ± 7 | 2 | 2 | 3 | 2 | 3 | 2 | 0 | 5 to 4 | melts |

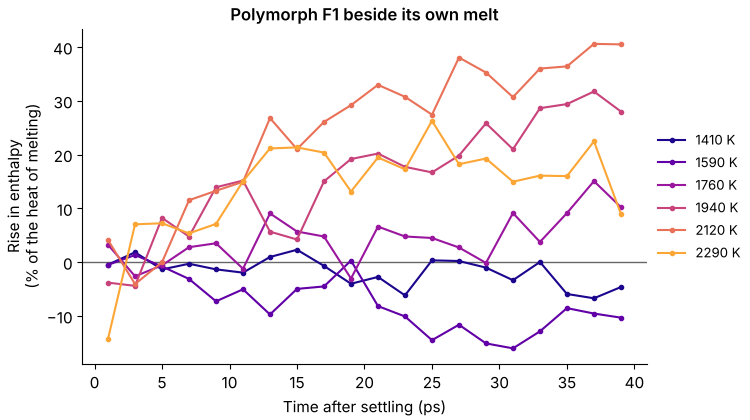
The enthalpy of a box of polymorph F1 and its melt against time, at 6 temperatures, from each run's start and as a share of the heat of melting. A rising line is melting, and a falling one is growth or a relaxing melt. A level line is a slab that neither melts nor grows, or one that has already gone.

Beside its own melt it melted from 1760 K, and at 1590 K did not clearly melt in 40 ps. It was never seen to grow, so the melting point may be well below 1760 K, and below runs in which the slab stood. A complex crystal grows far more slowly than it melts, and a slab this thin can melt a little below the bulk. This is melting to a liquid of the same composition, and a real sample may first split into other compounds, which takes longer than any of these runs.

### Runs at fixed temperatures

Independent runs began from the crystal at rest. Each settled for 10 ps and was measured for 20 ps at zero pressure, and then ran for 20 ps in its mean cell with a weak thermostat, so that the vibrations are undisturbed. The temperatures were chosen from the runs above. The enthalpy is measured from the crystal at rest, and errors are from five blocks.

| T set (K) | T found (K) | Enthalpy (meV/atom) | V (Å³/atom) | a (Å) | b (Å) | c (Å) | α (°) | β (°) | γ (°) |
| --- | --- | --- | --- | --- | --- | --- | --- | --- | --- |
| 300 | 300 | 78.4 ± 0.2 | 14.431 ± 0.005 | 10.025 ± 0.002 | 10.179 ± 0.005 | 10.291 ± 0.005 | 60.56 ± 0.05 | 80.77 ± 0.04 | 71.23 ± 0.04 |
| 625 | 626 | 164.4 ± 1.1 | 14.613 ± 0.006 | 10.066 ± 0.006 | 10.239 ± 0.007 | 10.330 ± 0.009 | 60.54 ± 0.01 | 80.70 ± 0.04 | 71.08 ± 0.06 |
| 950 | 957 | 253.9 ± 1.6 | 14.847 ± 0.023 | 10.102 ± 0.009 | 10.298 ± 0.012 | 10.384 ± 0.009 | 60.63 ± 0.08 | 80.80 ± 0.07 | 71.13 ± 0.10 |
| 1300 | 1284 | 344.9 ± 4.5 | 15.104 ± 0.009 | 10.164 ± 0.005 | 10.369 ± 0.013 | 10.451 ± 0.008 | 60.59 ± 0.13 | 80.58 ± 0.10 | 70.85 ± 0.12 |
| 1625 | 1633 | 447.4 ± 4.5 | 15.419 ± 0.019 | 10.225 ± 0.010 | 10.460 ± 0.017 | 10.551 ± 0.017 | 60.28 ± 0.15 | 80.56 ± 0.20 | 70.76 ± 0.11 |

A run that is still changing shows a drift. These are successive tenths of each measured stretch, as the enthalpy in meV per atom and V in Å³ per atom.

| Tenth | 300 K | 625 K | 950 K | 1300 K | 1625 K |
| --- | --- | --- | --- | --- | --- |
| 1 | 79.0, 14.418 | 164.8, 14.611 | 249.5, 14.800 | 366.6, 15.146 | 441.9, 15.450 |
| 2 | 76.6, 14.432 | 160.9, 14.591 | 251.8, 14.776 | 353.7, 15.098 | 434.9, 15.384 |
| 3 | 79.1, 14.452 | 161.0, 14.609 | 254.5, 14.794 | 353.2, 15.109 | 440.7, 15.446 |
| 4 | 78.1, 14.437 | 160.3, 14.612 | 250.0, 14.805 | 344.0, 15.074 | 442.9, 15.500 |
| 5 | 78.1, 14.438 | 167.3, 14.647 | 252.2, 14.864 | 332.6, 15.031 | 458.3, 15.420 |
| 6 | 79.1, 14.445 | 164.9, 14.606 | 255.5, 14.921 | 338.9, 15.121 | 463.6, 15.412 |
| 7 | 79.1, 14.428 | 163.2, 14.628 | 259.5, 14.911 | 346.0, 15.113 | 444.3, 15.291 |
| 8 | 77.2, 14.404 | 169.2, 14.630 | 260.0, 14.885 | 341.5, 15.135 | 436.8, 15.421 |
| 9 | 78.5, 14.442 | 165.5, 14.568 | 256.0, 14.876 | 334.4, 15.096 | 455.6, 15.440 |
| 10 | 79.0, 14.409 | 167.1, 14.630 | 250.2, 14.838 | 338.1, 15.116 | 455.1, 15.429 |

Straight lines were put through the runs at 300, 625, 950, 1300 and 1625 K. They take the two coldest runs, and further ones for as long as the framework stands, no element diffuses and the relaxed frame stays within 3 meV per atom of the coldest's (below). A line's slope is Σ (T − T̄) y / Σ (T − T̄)², where T is the temperature found and Σ (T − T̄)² = 1105070 K². With y = ln V, the volume's expansion is 55.087/1105070 = 50 ± 2 × 10⁻⁶/K. The same for a, b and c gives 15 ± 1, 20 ± 1 and 19 ± 2 × 10⁻⁶/K. With y the enthalpy in meV, the heat capacity is 305435/1105070 = 0.2764 meV/K per atom, or 3.21 ± 0.04 k. The errors are from the blocks' errors, or from the points' scatter about the line where that is larger. These are means over that range with classical nuclei, and a classical harmonic crystal has exactly 3 k.

### Whether it survives

The last frame of each run was relaxed at 0 K, cell and all. A crystal that only vibrated returns to its starting energy, one that gathered defects ends above it, and an end below it is a lower structure or distortion that this box can hold. The framework counts as standing if the order's mean over the atoms is over 0.2 and some element's is over 0.3.

| T (K) | O order | Si order | Ti order | Ge order | Zr order | Ba order | Pb order | Mean order | Relaxed energy (meV/atom) | Relaxed V (Å³/atom) | Atoms off their sites |
| --- | --- | --- | --- | --- | --- | --- | --- | --- | --- | --- | --- |
| 300 | 0.96 | 0.99 | 1.00 | 0.99 | 1.00 | 0.98 | 1.00 | 0.97 | 0.0 | 14.252 | 0 |
| 625 | 0.91 | 0.98 | 0.99 | 0.98 | 0.99 | 0.95 | 0.99 | 0.93 | 0.0 | 14.252 | 0 |
| 950 | 0.86 | 0.98 | 0.98 | 0.97 | 0.99 | 0.92 | 0.99 | 0.89 | 0.0 | 14.251 | 0 |
| 1300 | 0.80 | 0.96 | 0.97 | 0.95 | 0.98 | 0.89 | 0.98 | 0.85 | 0.0 | 14.252 | 0 |
| 1625 | 0.73 | 0.94 | 0.96 | 0.93 | 0.97 | 0.85 | 0.98 | 0.80 | 0.0 | 14.251 | 0 |

The framework stood for 50 ps at 300, 625, 950, 1300 and 1625 K. Relaxed at 0 K, the last frame from 300, 625, 950, 1300 and 1625 K returned to the starting structure. No element's own diffusion was resolved while the framework stood.

### Thermal motion

The atoms' paths were followed over the last 40 ps of each run.

The mean squared displacement of O, in Å²:

| Time (ps) | 300 K | 625 K | 950 K | 1300 K | 1625 K |
| --- | --- | --- | --- | --- | --- |
| 0.05 | 0.047 | 0.098 | 0.148 | 0.207 | 0.263 |
| 0.10 | 0.063 | 0.132 | 0.204 | 0.293 | 0.384 |
| 0.15 | 0.059 | 0.124 | 0.196 | 0.288 | 0.389 |
| 0.25 | 0.061 | 0.125 | 0.190 | 0.277 | 0.383 |
| 0.45 | 0.054 | 0.112 | 0.176 | 0.264 | 0.374 |
| 0.75 | 0.053 | 0.111 | 0.172 | 0.252 | 0.354 |
| 1.35 | 0.052 | 0.110 | 0.173 | 0.261 | 0.370 |
| 2.30 | 0.054 | 0.113 | 0.177 | 0.258 | 0.370 |
| 4.00 | 0.053 | 0.113 | 0.176 | 0.253 | 0.367 |
| 6.00 | 0.055 | 0.114 | 0.177 | 0.262 | 0.375 |
| 8.00 | 0.052 | 0.116 | 0.175 | 0.251 | 0.376 |
| 10.00 | 0.053 | 0.116 | 0.181 | 0.258 | 0.366 |
| 12.00 | 0.054 | 0.114 | 0.175 | 0.253 | 0.375 |
| 14.00 | 0.053 | 0.113 | 0.174 | 0.261 | 0.370 |
| 16.00 | 0.053 | 0.113 | 0.178 | 0.249 | 0.378 |

The mean squared displacement of Si, in Å²:

| Time (ps) | 300 K | 625 K | 950 K | 1300 K | 1625 K |
| --- | --- | --- | --- | --- | --- |
| 0.05 | 0.017 | 0.035 | 0.053 | 0.075 | 0.096 |
| 0.10 | 0.026 | 0.056 | 0.085 | 0.125 | 0.166 |
| 0.15 | 0.024 | 0.050 | 0.078 | 0.117 | 0.162 |
| 0.25 | 0.028 | 0.060 | 0.092 | 0.135 | 0.187 |
| 0.45 | 0.024 | 0.049 | 0.078 | 0.119 | 0.172 |
| 0.75 | 0.021 | 0.045 | 0.069 | 0.105 | 0.156 |
| 1.35 | 0.022 | 0.045 | 0.073 | 0.113 | 0.174 |
| 2.30 | 0.022 | 0.048 | 0.074 | 0.113 | 0.179 |
| 4.00 | 0.022 | 0.047 | 0.075 | 0.112 | 0.192 |
| 6.00 | 0.023 | 0.047 | 0.076 | 0.112 | 0.203 |
| 8.00 | 0.022 | 0.048 | 0.074 | 0.110 | 0.225 |
| 10.00 | 0.023 | 0.047 | 0.079 | 0.115 | 0.219 |
| 12.00 | 0.022 | 0.046 | 0.073 | 0.107 | 0.244 |
| 14.00 | 0.022 | 0.044 | 0.069 | 0.112 | 0.231 |
| 16.00 | 0.027 | 0.046 | 0.073 | 0.114 | 0.238 |

The mean squared displacement of Ti, in Å²:

| Time (ps) | 300 K | 625 K | 950 K | 1300 K | 1625 K |
| --- | --- | --- | --- | --- | --- |
| 0.05 | 0.020 | 0.043 | 0.065 | 0.090 | 0.115 |
| 0.10 | 0.032 | 0.069 | 0.108 | 0.156 | 0.208 |
| 0.15 | 0.034 | 0.075 | 0.116 | 0.170 | 0.238 |
| 0.25 | 0.042 | 0.091 | 0.137 | 0.205 | 0.291 |
| 0.45 | 0.029 | 0.064 | 0.102 | 0.161 | 0.242 |
| 0.75 | 0.029 | 0.063 | 0.099 | 0.150 | 0.226 |
| 1.35 | 0.030 | 0.066 | 0.104 | 0.163 | 0.243 |
| 2.30 | 0.030 | 0.068 | 0.105 | 0.161 | 0.239 |
| 4.00 | 0.029 | 0.068 | 0.106 | 0.149 | 0.235 |
| 6.00 | 0.031 | 0.068 | 0.104 | 0.162 | 0.234 |
| 8.00 | 0.027 | 0.074 | 0.106 | 0.150 | 0.254 |
| 10.00 | 0.030 | 0.071 | 0.111 | 0.166 | 0.246 |
| 12.00 | 0.029 | 0.067 | 0.105 | 0.152 | 0.240 |
| 14.00 | 0.028 | 0.069 | 0.111 | 0.152 | 0.223 |
| 16.00 | 0.030 | 0.074 | 0.106 | 0.141 | 0.256 |

The mean squared displacement of Ge, in Å²:

| Time (ps) | 300 K | 625 K | 950 K | 1300 K | 1625 K |
| --- | --- | --- | --- | --- | --- |
| 0.05 | 0.015 | 0.031 | 0.047 | 0.065 | 0.083 |
| 0.10 | 0.026 | 0.056 | 0.085 | 0.123 | 0.161 |
| 0.15 | 0.027 | 0.057 | 0.091 | 0.136 | 0.185 |
| 0.25 | 0.027 | 0.055 | 0.086 | 0.132 | 0.189 |
| 0.45 | 0.021 | 0.044 | 0.074 | 0.122 | 0.186 |
| 0.75 | 0.021 | 0.045 | 0.071 | 0.117 | 0.176 |
| 1.35 | 0.021 | 0.044 | 0.075 | 0.128 | 0.193 |
| 2.30 | 0.024 | 0.047 | 0.077 | 0.125 | 0.191 |
| 4.00 | 0.022 | 0.046 | 0.076 | 0.118 | 0.197 |
| 6.00 | 0.023 | 0.047 | 0.077 | 0.126 | 0.196 |
| 8.00 | 0.022 | 0.049 | 0.077 | 0.124 | 0.191 |
| 10.00 | 0.021 | 0.046 | 0.079 | 0.121 | 0.190 |
| 12.00 | 0.024 | 0.049 | 0.076 | 0.119 | 0.198 |
| 14.00 | 0.021 | 0.043 | 0.071 | 0.125 | 0.193 |
| 16.00 | 0.023 | 0.048 | 0.078 | 0.118 | 0.207 |

The mean squared displacement of Zr, in Å²:

| Time (ps) | 300 K | 625 K | 950 K | 1300 K | 1625 K |
| --- | --- | --- | --- | --- | --- |
| 0.05 | 0.013 | 0.028 | 0.042 | 0.060 | 0.076 |
| 0.10 | 0.020 | 0.042 | 0.068 | 0.100 | 0.134 |
| 0.15 | 0.022 | 0.045 | 0.071 | 0.105 | 0.142 |
| 0.25 | 0.019 | 0.038 | 0.063 | 0.097 | 0.140 |
| 0.45 | 0.019 | 0.040 | 0.065 | 0.099 | 0.145 |
| 0.75 | 0.017 | 0.036 | 0.057 | 0.084 | 0.121 |
| 1.35 | 0.016 | 0.034 | 0.057 | 0.092 | 0.132 |
| 2.30 | 0.018 | 0.037 | 0.059 | 0.091 | 0.132 |
| 4.00 | 0.018 | 0.038 | 0.062 | 0.091 | 0.135 |
| 6.00 | 0.020 | 0.037 | 0.060 | 0.090 | 0.132 |
| 8.00 | 0.018 | 0.036 | 0.059 | 0.095 | 0.131 |
| 10.00 | 0.018 | 0.036 | 0.065 | 0.092 | 0.136 |
| 12.00 | 0.020 | 0.041 | 0.060 | 0.090 | 0.134 |
| 14.00 | 0.018 | 0.038 | 0.055 | 0.092 | 0.127 |
| 16.00 | 0.019 | 0.038 | 0.065 | 0.093 | 0.127 |

The mean squared displacement of Ba, in Å²:

| Time (ps) | 300 K | 625 K | 950 K | 1300 K | 1625 K |
| --- | --- | --- | --- | --- | --- |
| 0.05 | 0.013 | 0.026 | 0.040 | 0.054 | 0.069 |
| 0.10 | 0.040 | 0.082 | 0.126 | 0.171 | 0.221 |
| 0.15 | 0.062 | 0.128 | 0.198 | 0.275 | 0.360 |
| 0.25 | 0.063 | 0.131 | 0.208 | 0.306 | 0.425 |
| 0.45 | 0.039 | 0.082 | 0.130 | 0.195 | 0.286 |
| 0.75 | 0.042 | 0.088 | 0.138 | 0.203 | 0.283 |
| 1.35 | 0.041 | 0.084 | 0.138 | 0.210 | 0.301 |
| 2.30 | 0.043 | 0.093 | 0.142 | 0.208 | 0.303 |
| 4.00 | 0.043 | 0.087 | 0.145 | 0.211 | 0.302 |
| 6.00 | 0.045 | 0.091 | 0.148 | 0.215 | 0.302 |
| 8.00 | 0.043 | 0.091 | 0.145 | 0.209 | 0.305 |
| 10.00 | 0.045 | 0.086 | 0.141 | 0.215 | 0.301 |
| 12.00 | 0.045 | 0.090 | 0.144 | 0.216 | 0.302 |
| 14.00 | 0.045 | 0.088 | 0.146 | 0.215 | 0.311 |
| 16.00 | 0.045 | 0.088 | 0.149 | 0.205 | 0.300 |

The mean squared displacement of Pb, in Å²:

| Time (ps) | 300 K | 625 K | 950 K | 1300 K | 1625 K |
| --- | --- | --- | --- | --- | --- |
| 0.05 | 0.008 | 0.016 | 0.024 | 0.034 | 0.043 |
| 0.10 | 0.020 | 0.042 | 0.066 | 0.095 | 0.123 |
| 0.15 | 0.025 | 0.054 | 0.087 | 0.132 | 0.177 |
| 0.25 | 0.020 | 0.044 | 0.073 | 0.119 | 0.176 |
| 0.45 | 0.020 | 0.044 | 0.069 | 0.107 | 0.156 |
| 0.75 | 0.016 | 0.034 | 0.053 | 0.084 | 0.129 |
| 1.35 | 0.017 | 0.036 | 0.061 | 0.099 | 0.147 |
| 2.30 | 0.018 | 0.039 | 0.064 | 0.098 | 0.143 |
| 4.00 | 0.017 | 0.040 | 0.061 | 0.093 | 0.141 |
| 6.00 | 0.018 | 0.038 | 0.060 | 0.101 | 0.139 |
| 8.00 | 0.017 | 0.038 | 0.063 | 0.094 | 0.139 |
| 10.00 | 0.017 | 0.036 | 0.062 | 0.095 | 0.153 |
| 12.00 | 0.018 | 0.040 | 0.058 | 0.100 | 0.135 |
| 14.00 | 0.018 | 0.040 | 0.060 | 0.098 | 0.132 |
| 16.00 | 0.019 | 0.035 | 0.058 | 0.087 | 0.134 |

U is the variance of an atom's position along one direction, for the atoms that kept to one site, with their mean position over each picosecond within 1 Å of it, and B = 8π²U is the thermal factor that diffraction would measure. Their errors are from the scatter among copies of one site, and from how far the run was off its temperature, and are doubled, since the copies don't move independently. The counts and the furthest move compare an atom's mean position in the last picosecond with that in the first, so they leave out vibration and fast turning. D is a sixth of the slope of the mean squared displacement, between a tenth and four tenths of the run. It is resolved if it's over three times its error, from resampling the atoms, and ten atoms went beyond 2 Å, or if it's over twice its error and five went beyond 6 Å. The element then diffuses if two went beyond 6 Å, and otherwise D is an upper limit. Short of that, it changes place if any atom went beyond 2 Å, and strays if over a quarter of its atoms didn't keep to one site. Otherwise it vibrates, off its site if half its atoms ended over 0.5 Å from any.

| T (K) | Element | Atoms | Kept one site | Median from a site (Å) | U (Å²) | B (Å²) | Over 2 Å | Over 6 Å | Furthest (Å) | D (cm²/s) | Verdict |
| --- | --- | --- | --- | --- | --- | --- | --- | --- | --- | --- | --- |
| 300 | O | 288 | 288 | 0.03 | 0.0089 ± 0.0001 | 0.70 ± 0.01 | 0 | 0 | 0.1 | not resolved | vibrates |
| 300 | Si | 24 | 24 | 0.02 | 0.0037 ± 0.0001 | 0.30 ± 0.01 | 0 | 0 | 0.0 | not resolved | vibrates |
| 300 | Ti | 16 | 16 | 0.02 | 0.0051 ± 0.0001 | 0.40 ± 0.01 | 0 | 0 | 0.0 | not resolved | vibrates |
| 300 | Ge | 24 | 24 | 0.02 | 0.0038 ± 0.0001 | 0.30 ± 0.01 | 0 | 0 | 0.0 | not resolved | vibrates |
| 300 | Zr | 16 | 16 | 0.01 | 0.0030 ± 0.0001 | 0.24 ± 0.01 | 0 | 0 | 0.0 | not resolved | vibrates |
| 300 | Ba | 96 | 96 | 0.02 | 0.0072 ± 0.0001 | 0.57 ± 0.01 | 0 | 0 | 0.1 | not resolved | vibrates |
| 300 | Pb | 16 | 16 | 0.01 | 0.0030 ± 0.0001 | 0.23 ± 0.01 | 0 | 0 | 0.0 | not resolved | vibrates |
| 625 | O | 288 | 288 | 0.06 | 0.0188 ± 0.0001 | 1.48 ± 0.01 | 0 | 0 | 0.1 | not resolved | vibrates |
| 625 | Si | 24 | 24 | 0.03 | 0.0080 ± 0.0001 | 0.63 ± 0.01 | 0 | 0 | 0.1 | not resolved | vibrates |
| 625 | Ti | 16 | 16 | 0.02 | 0.0112 ± 0.0002 | 0.88 ± 0.02 | 0 | 0 | 0.1 | not resolved | vibrates |
| 625 | Ge | 24 | 24 | 0.04 | 0.0079 ± 0.0001 | 0.62 ± 0.01 | 0 | 0 | 0.1 | not resolved | vibrates |
| 625 | Zr | 16 | 16 | 0.01 | 0.0062 ± 0.0001 | 0.49 ± 0.01 | 0 | 0 | 0.1 | not resolved | vibrates |
| 625 | Ba | 96 | 96 | 0.03 | 0.0151 ± 0.0002 | 1.19 ± 0.01 | 0 | 0 | 0.1 | not resolved | vibrates |
| 625 | Pb | 16 | 16 | 0.02 | 0.0064 ± 0.0001 | 0.51 ± 0.01 | 0 | 0 | 0.1 | not resolved | vibrates |
| 950 | O | 288 | 288 | 0.07 | 0.0293 ± 0.0004 | 2.32 ± 0.04 | 0 | 0 | 0.2 | not resolved | vibrates |
| 950 | Si | 24 | 24 | 0.05 | 0.0124 ± 0.0002 | 0.98 ± 0.02 | 0 | 0 | 0.1 | not resolved | vibrates |
| 950 | Ti | 16 | 16 | 0.04 | 0.0175 ± 0.0005 | 1.38 ± 0.04 | 0 | 0 | 0.1 | not resolved | vibrates |
| 950 | Ge | 24 | 24 | 0.05 | 0.0128 ± 0.0005 | 1.01 ± 0.04 | 0 | 0 | 0.2 | not resolved | vibrates |
| 950 | Zr | 16 | 16 | 0.02 | 0.0100 ± 0.0003 | 0.79 ± 0.02 | 0 | 0 | 0.1 | not resolved | vibrates |
| 950 | Ba | 96 | 96 | 0.04 | 0.0240 ± 0.0005 | 1.89 ± 0.04 | 0 | 0 | 0.1 | not resolved | vibrates |
| 950 | Pb | 16 | 16 | 0.03 | 0.0104 ± 0.0003 | 0.82 ± 0.02 | 0 | 0 | 0.1 | not resolved | vibrates |
| 1300 | O | 288 | 288 | 0.11 | 0.0434 ± 0.0011 | 3.43 ± 0.09 | 0 | 0 | 0.3 | not resolved | vibrates |
| 1300 | Si | 24 | 24 | 0.07 | 0.0188 ± 0.0005 | 1.49 ± 0.04 | 0 | 0 | 0.1 | not resolved | vibrates |
| 1300 | Ti | 16 | 16 | 0.05 | 0.0267 ± 0.0009 | 2.11 ± 0.07 | 0 | 0 | 0.1 | not resolved | vibrates |
| 1300 | Ge | 24 | 24 | 0.08 | 0.0210 ± 0.0011 | 1.66 ± 0.09 | 0 | 0 | 0.7 | not resolved | vibrates |
| 1300 | Zr | 16 | 16 | 0.02 | 0.0152 ± 0.0005 | 1.20 ± 0.04 | 0 | 0 | 0.1 | not resolved | vibrates |
| 1300 | Ba | 96 | 96 | 0.06 | 0.0352 ± 0.0010 | 2.78 ± 0.08 | 0 | 0 | 0.3 | not resolved | vibrates |
| 1300 | Pb | 16 | 16 | 0.03 | 0.0163 ± 0.0005 | 1.29 ± 0.04 | 0 | 0 | 0.1 | not resolved | vibrates |
| 1625 | O | 288 | 287 | 0.13 | 0.0614 ± 0.0008 | 4.85 ± 0.06 | 0 | 0 | 0.4 | not resolved | vibrates |
| 1625 | Si | 24 | 21 | 0.08 | 0.0269 ± 0.0007 | 2.13 ± 0.05 | 0 | 0 | 0.2 | not resolved | vibrates |
| 1625 | Ti | 16 | 16 | 0.09 | 0.0398 ± 0.0011 | 3.14 ± 0.09 | 0 | 0 | 0.3 | not resolved | vibrates |
| 1625 | Ge | 24 | 24 | 0.12 | 0.0317 ± 0.0023 | 2.50 ± 0.18 | 0 | 0 | 0.6 | not resolved | vibrates |
| 1625 | Zr | 16 | 16 | 0.04 | 0.0218 ± 0.0005 | 1.72 ± 0.04 | 0 | 0 | 0.1 | not resolved | vibrates |
| 1625 | Ba | 96 | 96 | 0.07 | 0.0504 ± 0.0008 | 3.98 ± 0.07 | 0 | 0 | 0.3 | not resolved | vibrates |
| 1625 | Pb | 16 | 16 | 0.05 | 0.0238 ± 0.0008 | 1.88 ± 0.06 | 0 | 0 | 0.1 | not resolved | vibrates |

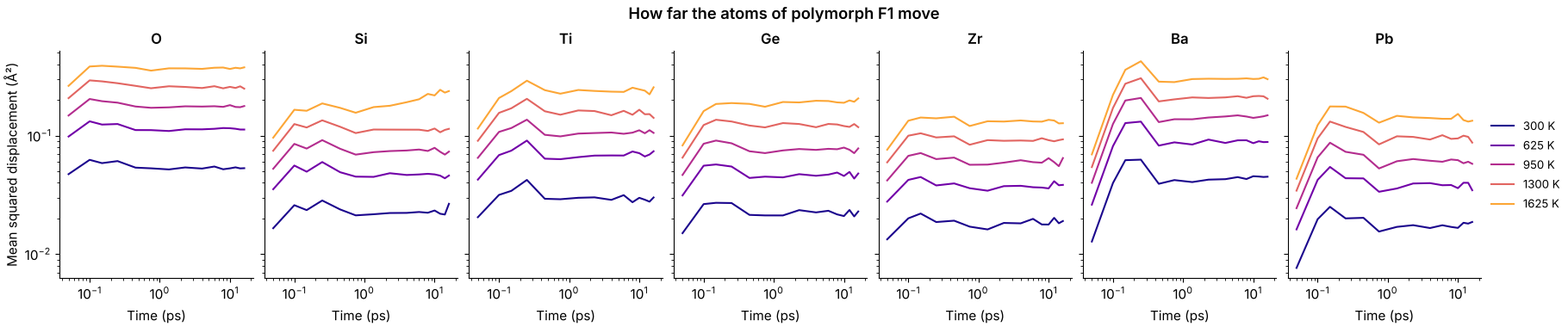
Each element's mean squared displacement against time in polymorph F1, with no defects put in. A level line is bounded motion, such as vibration or a group's turning, and one that keeps rising is hopping, diffusion or the sliding of layers or chains.

### Radial distributions

g(r) is the density of one element's atoms at a distance r from another's, over their mean density. It was gathered in the mean cell in steps of 0.05 Å, and is printed in steps of 0.1 Å from the first that isn't empty.

At 300 K:

| r (Å) | O–O | O–Si | O–Ti | O–Ge | O–Zr | O–Ba | O–Pb | Si–Si | Si–Ti | Si–Ge | Si–Zr | Si–Ba | Si–Pb | Ti–Ti | Ti–Ge | Ti–Zr | Ti–Ba | Ti–Pb | Ge–Ge | Ge–Zr | Ge–Ba | Ge–Pb | Zr–Zr | Zr–Ba | Zr–Pb | Ba–Ba | Ba–Pb | Pb–Pb |
| --- | --- | --- | --- | --- | --- | --- | --- | --- | --- | --- | --- | --- | --- | --- | --- | --- | --- | --- | --- | --- | --- | --- | --- | --- | --- | --- | --- | --- |
| 1.55 | 0 | 6.35 | 0 | 0 | 0 | 0 | 0 | 0 | 0 | 0 | 0 | 0 | 0 | 0 | 0 | 0 | 0 | 0 | 0 | 0 | 0 | 0 | 0 | 0 | 0 | 0 | 0 | 0 |
| 1.65 | 0 | 19.48 | 0.40 | 2.05 | 0 | 0 | 0 | 0 | 0 | 0 | 0 | 0 | 0 | 0 | 0 | 0 | 0 | 0 | 0 | 0 | 0 | 0 | 0 | 0 | 0 | 0 | 0 | 0 |
| 1.75 | 0 | 2.67 | 9.87 | 16.19 | 0 | 0 | 0 | 0 | 0 | 0 | 0 | 0 | 0 | 0 | 0 | 0 | 0 | 0 | 0 | 0 | 0 | 0 | 0 | 0 | 0 | 0 | 0 | 0 |
| 1.85 | 0 | 0 | 2.17 | 6.11 | 0 | 0 | 0 | 0 | 0 | 0 | 0 | 0 | 0 | 0 | 0 | 0 | 0 | 0 | 0 | 0 | 0 | 0 | 0 | 0 | 0 | 0 | 0 | 0 |
| 1.95 | 0 | 0 | 3.45 | 0.15 | 1.62 | 0 | 0.05 | 0 | 0 | 0 | 0 | 0 | 0 | 0 | 0 | 0 | 0 | 0 | 0 | 0 | 0 | 0 | 0 | 0 | 0 | 0 | 0 | 0 |
| 2.05 | 0 | 0 | 4.57 | 0 | 15.37 | 0 | 4.40 | 0 | 0 | 0 | 0 | 0 | 0 | 0 | 0 | 0 | 0 | 0 | 0 | 0 | 0 | 0 | 0 | 0 | 0 | 0 | 0 | 0 |
| 2.15 | 0 | 0 | 1.34 | 0 | 8.97 | 0 | 15.02 | 0 | 0 | 0 | 0 | 0 | 0 | 0 | 0 | 0 | 0 | 0 | 0 | 0 | 0 | 0 | 0 | 0 | 0 | 0 | 0 | 0 |
| 2.25 | 0 | 0 | 1.17 | 0 | 0.52 | 0 | 4.98 | 0 | 0 | 0 | 0 | 0 | 0 | 0 | 0 | 0 | 0 | 0 | 0 | 0 | 0 | 0 | 0 | 0 | 0 | 0 | 0 | 0 |
| 2.35 | 0 | 0 | 2.00 | 0 | 0 | 0 | 0.28 | 0 | 0 | 0 | 0 | 0 | 0 | 0 | 0 | 0 | 0 | 0 | 0 | 0 | 0 | 0 | 0 | 0 | 0 | 0 | 0 | 0 |
| 2.45 | 0.06 | 0 | 1.79 | 0.02 | 0 | 0.12 | 0.01 | 0 | 0 | 0 | 0 | 0 | 0 | 0 | 0 | 0 | 0 | 0 | 0 | 0 | 0 | 0 | 0 | 0 | 0 | 0 | 0 | 0 |
| 2.55 | 0.94 | 0 | 0.91 | 0.05 | 0 | 0.97 | 0 | 0 | 0 | 0 | 0 | 0 | 0 | 0 | 0 | 0 | 0 | 0 | 0 | 0 | 0 | 0 | 0 | 0 | 0 | 0 | 0 | 0 |
| 2.65 | 1.93 | 0 | 0.38 | 0.30 | 0 | 2.68 | 0 | 0 | 0 | 0 | 0 | 0 | 0 | 0 | 0 | 0 | 0 | 0 | 0 | 0 | 0 | 0 | 0 | 0 | 0 | 0 | 0 | 0 |
| 2.75 | 2.56 | 0.01 | 0.13 | 0.92 | 0 | 3.90 | 0 | 0 | 0 | 0 | 0 | 0 | 0 | 0 | 0 | 0 | 0 | 0 | 0 | 0 | 0 | 0 | 0 | 0 | 0 | 0 | 0 | 0 |
| 2.85 | 3.21 | 0.12 | 0.03 | 1.27 | 0 | 4.43 | 0 | 0 | 0 | 0 | 0 | 0 | 0 | 0 | 0 | 0 | 0 | 0 | 0 | 0 | 0 | 0 | 0 | 0 | 0 | 0 | 0 | 0 |
| 2.95 | 3.27 | 0.39 | 0 | 1.16 | 0 | 4.43 | 0 | 0 | 0 | 0 | 0 | 0 | 0 | 0 | 0 | 0 | 0 | 0 | 0 | 0 | 0 | 0 | 0 | 0 | 0 | 0 | 0 | 0 |
| 3.05 | 2.55 | 0.87 | 0 | 0.69 | 0 | 3.61 | 0 | 0 | 0 | 0 | 0 | 0.09 | 0 | 0 | 0 | 0 | 0 | 0 | 0 | 0 | 0 | 0 | 0 | 0 | 0 | 0 | 0 | 0 |
| 3.15 | 1.41 | 1.23 | 0 | 0.18 | 0 | 2.40 | 0 | 0 | 0 | 0 | 0 | 1.34 | 0 | 0 | 0 | 0 | 0 | 0 | 0 | 0 | 0.44 | 0 | 0 | 0 | 0 | 0 | 0 | 0 |
| 3.25 | 0.80 | 0.83 | 0 | 0.02 | 0 | 1.56 | 0 | 0 | 0 | 0 | 0 | 4.78 | 0 | 0 | 0 | 0 | 0.16 | 0 | 0 | 0 | 3.01 | 0 | 0 | 0 | 0 | 0 | 0 | 0 |
| 3.35 | 0.49 | 0.32 | 0 | 0 | 0 | 1.04 | 0 | 0 | 0 | 0 | 0 | 8.24 | 0 | 0 | 0 | 0 | 2.38 | 0 | 0 | 0 | 6.42 | 0 | 0 | 0 | 0 | 0 | 0.07 | 0 |
| 3.45 | 0.30 | 0.09 | 0 | 0 | 0 | 0.65 | 0 | 0 | 0 | 0 | 0 | 5.57 | 0 | 0 | 0 | 0 | 8.36 | 0 | 0 | 0 | 5.70 | 0 | 0 | 0.23 | 0 | 0.02 | 1.59 | 0 |
| 3.55 | 0.29 | 0.01 | 0 | 0 | 0 | 0.34 | 0 | 0 | 0 | 0 | 0.07 | 3.75 | 0 | 0 | 0 | 0 | 9.62 | 0 | 0 | 0 | 3.48 | 0 | 0 | 3.18 | 0 | 0.20 | 7.03 | 0 |
| 3.65 | 0.36 | 0 | 0 | 0 | 0 | 0.13 | 0 | 0 | 0 | 0 | 2.09 | 2.62 | 0.32 | 0 | 0 | 0 | 7.59 | 0 | 0 | 0.21 | 2.92 | 0 | 0 | 10.57 | 0 | 0.84 | 10.16 | 0 |
| 3.75 | 0.43 | 0.03 | 0 | 0.02 | 0 | 0.03 | 0 | 0 | 0.10 | 0 | 9.59 | 2.89 | 9.19 | 0 | 0.02 | 0 | 5.56 | 0 | 0 | 8.53 | 4.60 | 0 | 0 | 10.74 | 0 | 1.47 | 8.05 | 0 |
| 3.85 | 0.44 | 0.11 | 0 | 0.13 | 0 | 0.01 | 0 | 0 | 0.41 | 0 | 4.21 | 3.77 | 17.62 | 0 | 1.04 | 0 | 1.84 | 0.09 | 0 | 26.66 | 5.56 | 0 | 0 | 5.21 | 0 | 1.49 | 4.91 | 0 |
| 3.95 | 0.55 | 0.30 | 0 | 0.41 | 0 | 0.02 | 0 | 0 | 1.32 | 0 | 0.24 | 2.68 | 4.00 | 0 | 4.95 | 0 | 0.22 | 2.71 | 0 | 10.50 | 2.74 | 0 | 0 | 2.22 | 0.11 | 1.75 | 1.64 | 0 |
| 4.05 | 0.71 | 0.76 | 0.03 | 0.93 | 0.01 | 0.06 | 0.01 | 0 | 2.50 | 0 | 0 | 0.80 | 0.14 | 0 | 8.62 | 0 | 0.01 | 16.72 | 0 | 0.44 | 0.60 | 0 | 0 | 0.71 | 5.19 | 2.70 | 0.24 | 0 |
| 4.15 | 0.94 | 1.59 | 0.23 | 1.47 | 0.13 | 0.15 | 0.07 | 0 | 1.69 | 0.07 | 0 | 0.13 | 0 | 0 | 4.94 | 0 | 0 | 17.55 | 0 | 0 | 0.04 | 0 | 0 | 0.08 | 21.80 | 2.76 | 0.01 | 0 |
| 4.25 | 0.89 | 2.47 | 0.93 | 2.09 | 0.73 | 0.30 | 0.48 | 0 | 0.77 | 0.73 | 0 | 0.01 | 0 | 0 | 1.36 | 0 | 0 | 3.61 | 0 | 0 | 0 | 0 | 0 | 0 | 11.74 | 2.52 | 0 | 0 |
| 4.35 | 0.66 | 2.86 | 1.94 | 2.58 | 1.97 | 0.44 | 1.58 | 0.04 | 0.14 | 3.03 | 0 | 0 | 0 | 0 | 0.89 | 0 | 0 | 0.21 | 0 | 0 | 0 | 0 | 0 | 0 | 0.78 | 2.49 | 0 | 0 |
| 4.45 | 0.53 | 2.70 | 2.84 | 2.67 | 3.47 | 0.51 | 3.40 | 0.56 | 0.03 | 5.00 | 0 | 0 | 0 | 0 | 3.37 | 0 | 0 | 0 | 0 | 0 | 0 | 0 | 0 | 0 | 0 | 2.17 | 0 | 0 |
| 4.55 | 0.61 | 2.03 | 3.25 | 2.14 | 4.12 | 0.51 | 4.46 | 3.26 | 0.41 | 3.12 | 0 | 0 | 0 | 0 | 6.41 | 0 | 0 | 0 | 0 | 0 | 0 | 0 | 0 | 0 | 0 | 1.18 | 0 | 0 |
| 4.65 | 0.83 | 1.22 | 3.16 | 1.42 | 3.78 | 0.59 | 3.59 | 4.90 | 1.50 | 3.35 | 0 | 0 | 0 | 0 | 4.65 | 0 | 0 | 0 | 0 | 0 | 0 | 0 | 0 | 0 | 0 | 0.35 | 0 | 0 |
| 4.75 | 1.20 | 0.87 | 2.64 | 1.00 | 2.82 | 1.06 | 2.54 | 3.79 | 2.25 | 5.14 | 0 | 0 | 0 | 0 | 1.16 | 0 | 0 | 0 | 0.05 | 0 | 0 | 0 | 0 | 0 | 0 | 0.05 | 0 | 0 |
| 4.85 | 1.50 | 0.80 | 1.92 | 0.90 | 2.08 | 1.66 | 1.82 | 1.32 | 0.87 | 3.26 | 0 | 0 | 0 | 0 | 0.11 | 0 | 0 | 0 | 0.81 | 0 | 0 | 0 | 0 | 0 | 0 | 0 | 0 | 0 |
| 4.95 | 1.63 | 0.78 | 1.30 | 1.03 | 1.45 | 1.87 | 1.29 | 0.17 | 0.09 | 1.47 | 0 | 0 | 0 | 0 | 0 | 0 | 0 | 0 | 2.29 | 0 | 0 | 0 | 0 | 0 | 0 | 0 | 0 | 0 |
| 5.05 | 1.62 | 0.81 | 1.21 | 1.29 | 0.66 | 2.03 | 0.81 | 0 | 0 | 1.27 | 0 | 0 | 0 | 0 | 0 | 0 | 0 | 0 | 3.16 | 0 | 0 | 0 | 0 | 0 | 0 | 0.01 | 0 | 0 |
| 5.15 | 1.42 | 1.17 | 0.91 | 1.40 | 0.19 | 2.22 | 0.56 | 0 | 0 | 1.26 | 0.05 | 0 | 0 | 0 | 0 | 0 | 0 | 0 | 3.06 | 0 | 0 | 0 | 0 | 0 | 0 | 0.08 | 0 | 0 |
| 5.25 | 1.24 | 1.07 | 0.52 | 1.16 | 0.02 | 2.02 | 0.37 | 0 | 0 | 0.36 | 0.52 | 0 | 0.01 | 0 | 0 | 0 | 0 | 0 | 2.03 | 0 | 0 | 0 | 0 | 0 | 0 | 0.33 | 0 | 0 |
| 5.35 | 1.11 | 0.71 | 0.21 | 0.62 | 0 | 1.57 | 0.13 | 0 | 0.36 | 0.02 | 2.88 | 0 | 0.21 | 0 | 0 | 0 | 0 | 0 | 0.39 | 0 | 0 | 0.04 | 0 | 0 | 0 | 0.72 | 0 | 0 |
| 5.45 | 1.15 | 0.52 | 0.20 | 0.25 | 0 | 1.08 | 0.02 | 0 | 2.83 | 0.17 | 3.30 | 0 | 1.07 | 0.03 | 0 | 0 | 0 | 0 | 0.08 | 0 | 0 | 0.67 | 0 | 0 | 0 | 1.06 | 0 | 0 |
| 5.55 | 1.29 | 0.70 | 0.33 | 0.27 | 0 | 0.71 | 0.01 | 0 | 9.56 | 1.04 | 1.04 | 0 | 1.71 | 0.17 | 0 | 0.13 | 0 | 0 | 0.95 | 0 | 0 | 3.85 | 0 | 0 | 0 | 1.33 | 0 | 0 |
| 5.65 | 1.37 | 0.97 | 0.39 | 0.76 | 0.01 | 0.41 | 0.02 | 0 | 10.90 | 2.30 | 0.07 | 0 | 1.13 | 1.02 | 0 | 2.04 | 0 | 0 | 4.06 | 0 | 0 | 5.25 | 0.11 | 0 | 0 | 1.86 | 0 | 0.13 |
| 5.75 | 1.23 | 1.09 | 0.33 | 1.41 | 0.08 | 0.26 | 0.14 | 0 | 4.86 | 1.13 | 1.13 | 0 | 1.79 | 3.61 | 0 | 10.02 | 0 | 0 | 3.67 | 0 | 0 | 4.88 | 3.58 | 0 | 0 | 2.48 | 0 | 2.13 |
| 5.85 | 0.99 | 1.18 | 0.52 | 1.79 | 0.54 | 0.21 | 0.54 | 0 | 0.61 | 0.14 | 5.19 | 0 | 2.31 | 6.46 | 0 | 17.34 | 0 | 0 | 0.71 | 0 | 0 | 10.72 | 9.60 | 0 | 0 | 2.98 | 0 | 9.92 |
| 5.95 | 0.87 | 1.33 | 1.08 | 1.59 | 1.41 | 0.20 | 1.26 | 0 | 0.01 | 0 | 5.60 | 0 | 2.81 | 5.79 | 0 | 13.54 | 0 | 0 | 0.02 | 0 | 0 | 11.45 | 6.15 | 0 | 0 | 2.71 | 0 | 6.71 |

At 625 K:

| r (Å) | O–O | O–Si | O–Ti | O–Ge | O–Zr | O–Ba | O–Pb | Si–Si | Si–Ti | Si–Ge | Si–Zr | Si–Ba | Si–Pb | Ti–Ti | Ti–Ge | Ti–Zr | Ti–Ba | Ti–Pb | Ge–Ge | Ge–Zr | Ge–Ba | Ge–Pb | Zr–Zr | Zr–Ba | Zr–Pb | Ba–Ba | Ba–Pb | Pb–Pb |
| --- | --- | --- | --- | --- | --- | --- | --- | --- | --- | --- | --- | --- | --- | --- | --- | --- | --- | --- | --- | --- | --- | --- | --- | --- | --- | --- | --- | --- |
| 1.45 | 0 | 0.06 | 0 | 0 | 0 | 0 | 0 | 0 | 0 | 0 | 0 | 0 | 0 | 0 | 0 | 0 | 0 | 0 | 0 | 0 | 0 | 0 | 0 | 0 | 0 | 0 | 0 | 0 |
| 1.55 | 0 | 7.17 | 0 | 0.01 | 0 | 0 | 0 | 0 | 0 | 0 | 0 | 0 | 0 | 0 | 0 | 0 | 0 | 0 | 0 | 0 | 0 | 0 | 0 | 0 | 0 | 0 | 0 | 0 |
| 1.65 | 0 | 16.92 | 1.34 | 3.19 | 0 | 0 | 0 | 0 | 0 | 0 | 0 | 0 | 0 | 0 | 0 | 0 | 0 | 0 | 0 | 0 | 0 | 0 | 0 | 0 | 0 | 0 | 0 | 0 |
| 1.75 | 0 | 4.38 | 8.33 | 14.03 | 0 | 0 | 0 | 0 | 0 | 0 | 0 | 0 | 0 | 0 | 0 | 0 | 0 | 0 | 0 | 0 | 0 | 0 | 0 | 0 | 0 | 0 | 0 | 0 |
| 1.85 | 0 | 0.19 | 3.36 | 6.63 | 0.08 | 0 | 0 | 0 | 0 | 0 | 0 | 0 | 0 | 0 | 0 | 0 | 0 | 0 | 0 | 0 | 0 | 0 | 0 | 0 | 0 | 0 | 0 | 0 |
| 1.95 | 0 | 0.01 | 3.05 | 0.78 | 3.26 | 0 | 0.40 | 0 | 0 | 0 | 0 | 0 | 0 | 0 | 0 | 0 | 0 | 0 | 0 | 0 | 0 | 0 | 0 | 0 | 0 | 0 | 0 | 0 |
| 2.05 | 0 | 0 | 3.38 | 0.05 | 12.12 | 0 | 5.32 | 0 | 0 | 0 | 0 | 0 | 0 | 0 | 0 | 0 | 0 | 0 | 0 | 0 | 0 | 0 | 0 | 0 | 0 | 0 | 0 | 0 |
| 2.15 | 0 | 0 | 2.19 | 0 | 8.90 | 0 | 11.29 | 0 | 0 | 0 | 0 | 0 | 0 | 0 | 0 | 0 | 0 | 0 | 0 | 0 | 0 | 0 | 0 | 0 | 0 | 0 | 0 | 0 |
| 2.25 | 0 | 0 | 1.71 | 0.01 | 1.94 | 0 | 6.30 | 0 | 0 | 0 | 0 | 0 | 0 | 0 | 0 | 0 | 0 | 0 | 0 | 0 | 0 | 0 | 0 | 0 | 0 | 0 | 0 | 0 |
| 2.35 | 0.01 | 0 | 1.66 | 0 | 0.28 | 0.06 | 1.28 | 0 | 0 | 0 | 0 | 0 | 0 | 0 | 0 | 0 | 0 | 0 | 0 | 0 | 0 | 0 | 0 | 0 | 0 | 0 | 0 | 0 |
| 2.45 | 0.20 | 0 | 1.53 | 0.04 | 0.02 | 0.38 | 0.20 | 0 | 0 | 0 | 0 | 0 | 0 | 0 | 0 | 0 | 0 | 0 | 0 | 0 | 0 | 0 | 0 | 0 | 0 | 0 | 0 | 0 |
| 2.55 | 0.95 | 0 | 0.96 | 0.13 | 0 | 1.37 | 0 | 0 | 0 | 0 | 0 | 0 | 0 | 0 | 0 | 0 | 0 | 0 | 0 | 0 | 0 | 0 | 0 | 0 | 0 | 0 | 0 | 0 |
| 2.65 | 2.01 | 0.01 | 0.47 | 0.33 | 0 | 2.59 | 0 | 0 | 0 | 0 | 0 | 0 | 0 | 0 | 0 | 0 | 0 | 0 | 0 | 0 | 0 | 0 | 0 | 0 | 0 | 0 | 0 | 0 |
| 2.75 | 2.59 | 0.03 | 0.27 | 0.58 | 0 | 3.68 | 0 | 0 | 0 | 0 | 0 | 0 | 0 | 0 | 0 | 0 | 0 | 0 | 0 | 0 | 0 | 0 | 0 | 0 | 0 | 0 | 0 | 0 |
| 2.85 | 2.92 | 0.14 | 0.09 | 0.91 | 0 | 4.06 | 0 | 0 | 0 | 0 | 0 | 0 | 0 | 0 | 0 | 0 | 0 | 0 | 0 | 0 | 0 | 0 | 0 | 0 | 0 | 0 | 0 | 0 |
| 2.95 | 2.86 | 0.33 | 0.02 | 1.05 | 0 | 3.95 | 0 | 0 | 0 | 0 | 0 | 0.04 | 0 | 0 | 0 | 0 | 0 | 0 | 0 | 0 | 0.01 | 0 | 0 | 0 | 0 | 0 | 0 | 0 |
| 3.05 | 2.33 | 0.64 | 0.01 | 0.81 | 0 | 3.26 | 0 | 0 | 0 | 0 | 0 | 0.41 | 0 | 0 | 0 | 0 | 0 | 0 | 0 | 0 | 0.20 | 0 | 0 | 0 | 0 | 0 | 0 | 0 |
| 3.15 | 1.64 | 0.96 | 0 | 0.45 | 0 | 2.44 | 0 | 0 | 0 | 0 | 0 | 1.97 | 0 | 0 | 0 | 0 | 0.08 | 0 | 0 | 0 | 0.93 | 0 | 0 | 0 | 0 | 0 | 0 | 0 |
| 3.25 | 1.02 | 0.85 | 0 | 0.17 | 0 | 1.76 | 0 | 0 | 0 | 0 | 0 | 4.57 | 0 | 0 | 0 | 0 | 0.66 | 0 | 0 | 0 | 2.95 | 0 | 0 | 0.01 | 0 | 0 | 0.06 | 0 |
| 3.35 | 0.61 | 0.52 | 0 | 0.04 | 0 | 1.23 | 0 | 0 | 0 | 0 | 0 | 6.45 | 0 | 0 | 0 | 0 | 3.07 | 0 | 0 | 0 | 5.11 | 0 | 0 | 0.09 | 0 | 0.01 | 0.45 | 0 |
| 3.45 | 0.41 | 0.24 | 0 | 0.01 | 0 | 0.78 | 0 | 0 | 0 | 0 | 0 | 5.53 | 0.02 | 0 | 0 | 0 | 7.09 | 0 | 0 | 0 | 5.26 | 0 | 0 | 0.90 | 0 | 0.07 | 2.49 | 0 |
| 3.55 | 0.33 | 0.08 | 0 | 0.01 | 0 | 0.47 | 0 | 0 | 0 | 0 | 0.21 | 3.91 | 0.09 | 0 | 0 | 0 | 8.40 | 0 | 0 | 0 | 4.27 | 0 | 0 | 3.98 | 0 | 0.34 | 6.10 | 0 |
| 3.65 | 0.36 | 0.03 | 0 | 0.02 | 0 | 0.25 | 0 | 0 | 0.11 | 0 | 2.97 | 3.08 | 1.69 | 0 | 0.02 | 0 | 7.37 | 0 | 0 | 1.10 | 3.63 | 0 | 0 | 7.99 | 0 | 0.74 | 8.40 | 0 |
| 3.75 | 0.41 | 0.06 | 0 | 0.09 | 0 | 0.12 | 0 | 0 | 0.25 | 0 | 6.48 | 3.04 | 9.10 | 0 | 0.33 | 0 | 5.07 | 0.09 | 0 | 10.14 | 3.90 | 0 | 0 | 8.88 | 0 | 1.29 | 7.41 | 0 |
| 3.85 | 0.47 | 0.19 | 0.01 | 0.22 | 0 | 0.05 | 0 | 0 | 0.72 | 0 | 5.12 | 3.12 | 13.43 | 0 | 1.91 | 0 | 2.84 | 0.64 | 0 | 20.58 | 4.17 | 0 | 0 | 6.21 | 0 | 1.64 | 4.91 | 0 |
| 3.95 | 0.56 | 0.41 | 0.03 | 0.49 | 0.02 | 0.05 | 0.02 | 0 | 1.47 | 0 | 1.31 | 2.50 | 6.04 | 0 | 4.98 | 0 | 1.07 | 4.81 | 0 | 12.05 | 3.20 | 0 | 0 | 3.24 | 1.08 | 1.96 | 2.75 | 0 |
| 4.05 | 0.70 | 0.85 | 0.11 | 0.85 | 0.06 | 0.09 | 0.09 | 0 | 1.69 | 0.04 | 0.18 | 1.45 | 1.07 | 0 | 5.89 | 0 | 0.23 | 11.01 | 0 | 2.66 | 1.48 | 0 | 0 | 1.33 | 6.64 | 2.36 | 0.96 | 0 |
| 4.15 | 0.84 | 1.51 | 0.43 | 1.44 | 0.32 | 0.18 | 0.26 | 0 | 1.45 | 0.19 | 0 | 0.54 | 0.14 | 0 | 4.63 | 0 | 0.02 | 13.99 | 0 | 0.20 | 0.45 | 0 | 0 | 0.32 | 15.88 | 2.46 | 0.23 | 0 |
| 4.25 | 0.82 | 2.18 | 1.03 | 1.96 | 0.88 | 0.28 | 0.67 | 0 | 0.80 | 0.70 | 0 | 0.16 | 0 | 0 | 2.88 | 0 | 0.01 | 7.32 | 0 | 0 | 0.10 | 0 | 0 | 0.11 | 12.08 | 2.47 | 0.06 | 0 |
| 4.35 | 0.72 | 2.59 | 1.71 | 2.37 | 1.87 | 0.38 | 1.62 | 0.10 | 0.45 | 2.09 | 0 | 0.03 | 0 | 0 | 2.09 | 0 | 0 | 2.54 | 0 | 0 | 0.01 | 0 | 0 | 0 | 3.75 | 2.27 | 0.02 | 0 |
| 4.45 | 0.66 | 2.44 | 2.41 | 2.43 | 3.12 | 0.46 | 2.95 | 0.84 | 0.28 | 3.77 | 0 | 0.01 | 0 | 0 | 3.19 | 0 | 0 | 0.42 | 0 | 0 | 0 | 0 | 0 | 0 | 0.47 | 2.02 | 0 | 0 |
| 4.55 | 0.69 | 2.08 | 2.98 | 2.10 | 3.74 | 0.54 | 3.67 | 2.17 | 0.46 | 3.77 | 0 | 0 | 0 | 0 | 4.10 | 0 | 0 | 0.08 | 0.04 | 0 | 0 | 0 | 0 | 0 | 0 | 1.32 | 0 | 0 |
| 4.65 | 0.88 | 1.39 | 2.91 | 1.58 | 3.46 | 0.69 | 3.40 | 3.77 | 1.23 | 4.08 | 0 | 0 | 0 | 0 | 4.00 | 0 | 0 | 0 | 0.05 | 0 | 0 | 0 | 0 | 0 | 0 | 0.74 | 0 | 0 |
| 4.75 | 1.14 | 1.04 | 2.65 | 1.17 | 2.79 | 1.08 | 2.87 | 3.73 | 1.31 | 4.27 | 0 | 0 | 0 | 0 | 2.50 | 0 | 0 | 0 | 0.29 | 0 | 0 | 0 | 0 | 0 | 0 | 0.26 | 0 | 0 |
| 4.85 | 1.37 | 0.85 | 2.06 | 0.94 | 2.24 | 1.46 | 2.03 | 2.45 | 1.36 | 3.85 | 0 | 0 | 0 | 0 | 0.88 | 0 | 0 | 0 | 1.12 | 0 | 0 | 0 | 0 | 0 | 0 | 0.10 | 0 | 0 |
| 4.95 | 1.49 | 0.83 | 1.58 | 0.98 | 1.58 | 1.79 | 1.42 | 0.91 | 0.43 | 2.20 | 0 | 0 | 0 | 0 | 0.24 | 0 | 0 | 0 | 2.12 | 0 | 0 | 0 | 0 | 0 | 0 | 0.02 | 0 | 0 |
| 5.05 | 1.51 | 0.85 | 1.17 | 1.14 | 0.89 | 1.98 | 0.93 | 0.06 | 0.15 | 1.33 | 0.02 | 0 | 0 | 0 | 0.03 | 0 | 0 | 0 | 2.81 | 0 | 0 | 0 | 0 | 0 | 0 | 0.05 | 0 | 0 |
| 5.15 | 1.43 | 0.97 | 0.92 | 1.20 | 0.41 | 2.02 | 0.61 | 0 | 0.03 | 1.10 | 0.18 | 0 | 0 | 0 | 0 | 0 | 0 | 0 | 2.54 | 0 | 0 | 0 | 0 | 0 | 0 | 0.14 | 0 | 0 |
| 5.25 | 1.30 | 0.97 | 0.61 | 1.13 | 0.15 | 1.90 | 0.36 | 0 | 0.26 | 0.54 | 0.99 | 0 | 0.04 | 0 | 0 | 0 | 0 | 0 | 1.99 | 0 | 0 | 0.04 | 0 | 0 | 0 | 0.38 | 0 | 0 |
| 5.35 | 1.20 | 0.84 | 0.44 | 0.83 | 0.03 | 1.57 | 0.24 | 0 | 1.02 | 0.16 | 2.45 | 0 | 0.35 | 0 | 0 | 0 | 0 | 0 | 0.84 | 0 | 0 | 0.21 | 0 | 0 | 0 | 0.64 | 0 | 0 |
| 5.45 | 1.21 | 0.72 | 0.34 | 0.55 | 0.01 | 1.21 | 0.10 | 0 | 3.49 | 0.33 | 2.36 | 0 | 1.03 | 0.06 | 0 | 0.15 | 0 | 0 | 0.44 | 0 | 0 | 1.03 | 0 | 0 | 0 | 1.04 | 0 | 0 |
| 5.55 | 1.26 | 0.79 | 0.33 | 0.49 | 0.01 | 0.81 | 0.06 | 0 | 6.70 | 0.92 | 1.51 | 0 | 1.25 | 0.53 | 0 | 0.65 | 0 | 0 | 1.44 | 0 | 0 | 2.85 | 0.03 | 0 | 0 | 1.35 | 0 | 0 |
| 5.65 | 1.28 | 0.92 | 0.36 | 0.79 | 0.06 | 0.54 | 0.07 | 0 | 8.52 | 1.80 | 0.72 | 0 | 1.30 | 1.39 | 0 | 3.12 | 0 | 0 | 2.71 | 0 | 0 | 4.80 | 0.54 | 0 | 0 | 1.81 | 0 | 0.60 |
| 5.75 | 1.20 | 1.07 | 0.44 | 1.26 | 0.24 | 0.37 | 0.24 | 0 | 6.01 | 1.17 | 1.39 | 0 | 1.73 | 3.26 | 0 | 8.65 | 0 | 0 | 3.16 | 0 | 0 | 5.92 | 2.97 | 0 | 0 | 2.23 | 0 | 2.81 |
| 5.85 | 1.07 | 1.18 | 0.65 | 1.57 | 0.63 | 0.28 | 0.55 | 0 | 2.46 | 0.51 | 3.83 | 0 | 2.19 | 5.17 | 0 | 12.68 | 0 | 0 | 1.48 | 0 | 0 | 8.73 | 7.43 | 0 | 0 | 2.60 | 0 | 6.63 |
| 5.95 | 0.93 | 1.27 | 1.03 | 1.54 | 1.21 | 0.26 | 1.15 | 0 | 0.70 | 0.07 | 4.90 | 0 | 2.50 | 4.71 | 0 | 12.54 | 0 | 0 | 0.45 | 0 | 0 | 9.23 | 6.31 | 0 | 0 | 2.50 | 0 | 6.51 |

At 950 K:

| r (Å) | O–O | O–Si | O–Ti | O–Ge | O–Zr | O–Ba | O–Pb | Si–Si | Si–Ti | Si–Ge | Si–Zr | Si–Ba | Si–Pb | Ti–Ti | Ti–Ge | Ti–Zr | Ti–Ba | Ti–Pb | Ge–Ge | Ge–Zr | Ge–Ba | Ge–Pb | Zr–Zr | Zr–Ba | Zr–Pb | Ba–Ba | Ba–Pb | Pb–Pb |
| --- | --- | --- | --- | --- | --- | --- | --- | --- | --- | --- | --- | --- | --- | --- | --- | --- | --- | --- | --- | --- | --- | --- | --- | --- | --- | --- | --- | --- |
| 1.45 | 0 | 0.15 | 0 | 0 | 0 | 0 | 0 | 0 | 0 | 0 | 0 | 0 | 0 | 0 | 0 | 0 | 0 | 0 | 0 | 0 | 0 | 0 | 0 | 0 | 0 | 0 | 0 | 0 |
| 1.55 | 0 | 7.46 | 0.03 | 0.04 | 0 | 0 | 0 | 0 | 0 | 0 | 0 | 0 | 0 | 0 | 0 | 0 | 0 | 0 | 0 | 0 | 0 | 0 | 0 | 0 | 0 | 0 | 0 | 0 |
| 1.65 | 0 | 15.81 | 1.90 | 4.10 | 0 | 0 | 0 | 0 | 0 | 0 | 0 | 0 | 0 | 0 | 0 | 0 | 0 | 0 | 0 | 0 | 0 | 0 | 0 | 0 | 0 | 0 | 0 | 0 |
| 1.75 | 0 | 5.13 | 7.16 | 12.26 | 0 | 0 | 0 | 0 | 0 | 0 | 0 | 0 | 0 | 0 | 0 | 0 | 0 | 0 | 0 | 0 | 0 | 0 | 0 | 0 | 0 | 0 | 0 | 0 |
| 1.85 | 0 | 0.50 | 4.36 | 7.12 | 0.28 | 0 | 0.03 | 0 | 0 | 0 | 0 | 0 | 0 | 0 | 0 | 0 | 0 | 0 | 0 | 0 | 0 | 0 | 0 | 0 | 0 | 0 | 0 | 0 |
| 1.95 | 0 | 0.03 | 2.87 | 1.25 | 4.07 | 0 | 0.69 | 0 | 0 | 0 | 0 | 0 | 0 | 0 | 0 | 0 | 0 | 0 | 0 | 0 | 0 | 0 | 0 | 0 | 0 | 0 | 0 | 0 |
| 2.05 | 0 | 0 | 2.79 | 0.18 | 10.25 | 0 | 5.51 | 0 | 0 | 0 | 0 | 0 | 0 | 0 | 0 | 0 | 0 | 0 | 0 | 0 | 0 | 0 | 0 | 0 | 0 | 0 | 0 | 0 |
| 2.15 | 0 | 0 | 2.32 | 0.01 | 8.27 | 0 | 9.45 | 0 | 0 | 0 | 0 | 0 | 0 | 0 | 0 | 0 | 0 | 0 | 0 | 0 | 0 | 0 | 0 | 0 | 0 | 0 | 0 | 0 |
| 2.25 | 0 | 0 | 1.96 | 0.01 | 3.09 | 0.01 | 6.31 | 0 | 0 | 0 | 0 | 0 | 0 | 0 | 0 | 0 | 0 | 0 | 0 | 0 | 0 | 0 | 0 | 0 | 0 | 0 | 0 | 0 |
| 2.35 | 0.03 | 0 | 1.69 | 0.02 | 0.73 | 0.12 | 2.20 | 0 | 0 | 0 | 0 | 0 | 0 | 0 | 0 | 0 | 0 | 0 | 0 | 0 | 0 | 0 | 0 | 0 | 0 | 0 | 0 | 0 |
| 2.45 | 0.29 | 0 | 1.37 | 0.06 | 0.12 | 0.60 | 0.59 | 0 | 0 | 0 | 0 | 0 | 0 | 0 | 0 | 0 | 0 | 0 | 0 | 0 | 0 | 0 | 0 | 0 | 0 | 0 | 0 | 0 |
| 2.55 | 1.04 | 0 | 0.94 | 0.13 | 0.01 | 1.58 | 0.13 | 0 | 0 | 0 | 0 | 0 | 0 | 0 | 0 | 0 | 0 | 0 | 0 | 0 | 0 | 0 | 0 | 0 | 0 | 0 | 0 | 0 |
| 2.65 | 1.95 | 0 | 0.59 | 0.24 | 0 | 2.70 | 0.02 | 0 | 0 | 0 | 0 | 0 | 0 | 0 | 0 | 0 | 0 | 0 | 0 | 0 | 0 | 0 | 0 | 0 | 0 | 0 | 0 | 0 |
| 2.75 | 2.55 | 0.03 | 0.30 | 0.53 | 0 | 3.35 | 0 | 0 | 0 | 0 | 0 | 0 | 0 | 0 | 0 | 0 | 0 | 0 | 0 | 0 | 0 | 0 | 0 | 0 | 0 | 0 | 0 | 0 |
| 2.85 | 2.74 | 0.12 | 0.18 | 0.69 | 0 | 3.65 | 0 | 0 | 0 | 0 | 0 | 0 | 0 | 0 | 0 | 0 | 0 | 0 | 0 | 0 | 0 | 0 | 0 | 0 | 0 | 0 | 0 | 0 |
| 2.95 | 2.54 | 0.27 | 0.09 | 0.88 | 0 | 3.56 | 0 | 0 | 0 | 0 | 0 | 0.13 | 0 | 0 | 0 | 0 | 0 | 0 | 0 | 0 | 0.03 | 0 | 0 | 0 | 0 | 0 | 0 | 0 |
| 3.05 | 2.21 | 0.46 | 0.02 | 0.75 | 0 | 3.03 | 0 | 0 | 0 | 0 | 0 | 0.69 | 0 | 0 | 0 | 0 | 0.01 | 0 | 0 | 0 | 0.32 | 0 | 0 | 0 | 0 | 0 | 0 | 0 |
| 3.15 | 1.67 | 0.71 | 0.02 | 0.62 | 0 | 2.47 | 0 | 0 | 0 | 0 | 0 | 2.00 | 0 | 0 | 0 | 0 | 0.24 | 0 | 0 | 0 | 1.18 | 0 | 0 | 0 | 0 | 0 | 0.01 | 0 |
| 3.25 | 1.22 | 0.77 | 0 | 0.35 | 0 | 1.87 | 0 | 0 | 0 | 0 | 0 | 4.23 | 0 | 0 | 0 | 0 | 1.31 | 0 | 0 | 0 | 2.74 | 0 | 0 | 0.02 | 0 | 0.01 | 0.13 | 0 |
| 3.35 | 0.77 | 0.60 | 0 | 0.15 | 0 | 1.38 | 0 | 0 | 0 | 0 | 0 | 5.69 | 0 | 0 | 0 | 0 | 3.21 | 0 | 0 | 0 | 4.48 | 0 | 0 | 0.26 | 0 | 0.04 | 0.76 | 0 |
| 3.45 | 0.48 | 0.43 | 0 | 0.06 | 0 | 0.92 | 0 | 0 | 0 | 0 | 0.02 | 5.50 | 0 | 0 | 0 | 0 | 5.75 | 0 | 0 | 0.02 | 5.27 | 0 | 0 | 1.35 | 0 | 0.13 | 2.76 | 0 |
| 3.55 | 0.39 | 0.22 | 0 | 0.03 | 0 | 0.61 | 0 | 0 | 0 | 0 | 0.63 | 4.29 | 0.33 | 0 | 0.07 | 0 | 7.16 | 0 | 0 | 0.23 | 4.16 | 0 | 0 | 3.95 | 0 | 0.40 | 5.56 | 0 |
| 3.65 | 0.39 | 0.15 | 0 | 0.06 | 0 | 0.37 | 0 | 0 | 0.11 | 0 | 3.31 | 3.16 | 2.60 | 0 | 0.20 | 0 | 6.91 | 0.03 | 0 | 2.49 | 3.63 | 0 | 0 | 6.66 | 0 | 0.79 | 7.12 | 0 |
| 3.75 | 0.43 | 0.13 | 0 | 0.11 | 0 | 0.21 | 0.01 | 0 | 0.29 | 0 | 6.13 | 2.82 | 8.09 | 0 | 0.98 | 0 | 5.39 | 0.19 | 0 | 9.90 | 3.55 | 0 | 0 | 7.58 | 0 | 1.14 | 6.79 | 0 |
| 3.85 | 0.48 | 0.24 | 0.03 | 0.26 | 0.01 | 0.11 | 0.01 | 0 | 0.74 | 0 | 4.58 | 2.81 | 10.97 | 0 | 2.32 | 0 | 3.40 | 1.04 | 0 | 16.87 | 3.82 | 0 | 0 | 6.16 | 0.03 | 1.52 | 5.30 | 0 |
| 3.95 | 0.54 | 0.47 | 0.08 | 0.52 | 0.04 | 0.10 | 0.03 | 0 | 1.42 | 0.03 | 1.43 | 2.39 | 6.88 | 0 | 4.05 | 0 | 1.66 | 5.01 | 0 | 12.23 | 2.90 | 0 | 0 | 3.89 | 1.02 | 1.89 | 3.19 | 0 |
| 4.05 | 0.66 | 0.88 | 0.21 | 0.94 | 0.17 | 0.13 | 0.15 | 0 | 1.57 | 0.07 | 0.40 | 1.72 | 2.48 | 0 | 4.56 | 0 | 0.76 | 9.71 | 0 | 4.36 | 2.04 | 0 | 0 | 2.05 | 6.37 | 2.22 | 1.51 | 0 |
| 4.15 | 0.79 | 1.47 | 0.49 | 1.35 | 0.45 | 0.18 | 0.39 | 0 | 1.10 | 0.27 | 0.07 | 0.94 | 0.48 | 0 | 4.91 | 0 | 0.19 | 11.30 | 0 | 1.07 | 1.06 | 0 | 0 | 0.83 | 12.10 | 2.33 | 0.61 | 0 |
| 4.25 | 0.79 | 1.99 | 0.99 | 1.79 | 1.03 | 0.28 | 0.83 | 0.02 | 1.00 | 0.68 | 0 | 0.41 | 0.08 | 0 | 3.24 | 0 | 0.07 | 8.16 | 0 | 0.08 | 0.43 | 0 | 0 | 0.30 | 11.61 | 2.41 | 0.24 | 0 |
| 4.35 | 0.73 | 2.32 | 1.53 | 2.22 | 1.71 | 0.37 | 1.59 | 0.16 | 0.61 | 1.67 | 0 | 0.18 | 0 | 0 | 2.17 | 0 | 0.01 | 4.04 | 0 | 0.02 | 0.15 | 0 | 0 | 0.12 | 6.32 | 2.26 | 0.05 | 0 |
| 4.45 | 0.72 | 2.31 | 2.14 | 2.27 | 2.69 | 0.44 | 2.58 | 0.77 | 0.36 | 2.64 | 0 | 0.04 | 0 | 0 | 2.59 | 0 | 0 | 1.39 | 0.02 | 0.03 | 0.03 | 0 | 0 | 0.03 | 2.15 | 1.82 | 0.02 | 0 |
| 4.55 | 0.75 | 2.02 | 2.66 | 2.07 | 3.31 | 0.55 | 3.10 | 1.78 | 0.40 | 3.66 | 0 | 0.01 | 0 | 0 | 3.56 | 0 | 0 | 0.24 | 0.02 | 0.01 | 0.02 | 0 | 0 | 0.01 | 0.37 | 1.46 | 0 | 0 |
| 4.65 | 0.90 | 1.53 | 2.82 | 1.60 | 3.31 | 0.73 | 3.15 | 2.66 | 0.82 | 4.06 | 0 | 0 | 0 | 0 | 3.37 | 0 | 0 | 0.08 | 0.22 | 0 | 0 | 0 | 0 | 0 | 0 | 0.92 | 0 | 0 |
| 4.75 | 1.10 | 1.14 | 2.59 | 1.25 | 2.83 | 1.01 | 2.87 | 3.66 | 1.15 | 4.28 | 0 | 0 | 0 | 0 | 2.98 | 0 | 0 | 0.02 | 0.54 | 0 | 0 | 0 | 0 | 0 | 0 | 0.48 | 0 | 0 |
| 4.85 | 1.27 | 0.94 | 2.13 | 1.04 | 2.19 | 1.37 | 2.20 | 2.65 | 1.31 | 3.79 | 0 | 0 | 0 | 0 | 1.66 | 0 | 0 | 0 | 1.31 | 0 | 0 | 0 | 0 | 0 | 0 | 0.25 | 0 | 0 |
| 4.95 | 1.39 | 0.83 | 1.70 | 0.97 | 1.62 | 1.66 | 1.65 | 1.53 | 0.84 | 2.92 | 0 | 0 | 0 | 0 | 0.87 | 0 | 0 | 0 | 1.86 | 0 | 0 | 0 | 0 | 0 | 0 | 0.10 | 0 | 0 |
| 5.05 | 1.44 | 0.83 | 1.33 | 0.99 | 1.15 | 1.86 | 1.08 | 0.53 | 0.35 | 1.99 | 0.03 | 0 | 0 | 0 | 0.29 | 0 | 0 | 0 | 2.70 | 0 | 0 | 0 | 0 | 0 | 0 | 0.11 | 0 | 0 |
| 5.15 | 1.40 | 0.88 | 0.98 | 1.10 | 0.68 | 1.93 | 0.70 | 0.21 | 0.27 | 1.12 | 0.19 | 0 | 0 | 0.03 | 0.06 | 0 | 0 | 0 | 2.30 | 0 | 0 | 0.01 | 0 | 0 | 0 | 0.23 | 0 | 0 |
| 5.25 | 1.32 | 0.90 | 0.75 | 1.04 | 0.34 | 1.83 | 0.46 | 0.01 | 0.41 | 0.55 | 1.04 | 0 | 0.07 | 0.03 | 0.02 | 0 | 0 | 0 | 1.69 | 0 | 0 | 0.07 | 0 | 0 | 0 | 0.40 | 0 | 0 |
| 5.35 | 1.26 | 0.83 | 0.57 | 0.95 | 0.13 | 1.57 | 0.30 | 0 | 1.21 | 0.32 | 2.02 | 0 | 0.31 | 0.03 | 0 | 0.02 | 0 | 0 | 0.99 | 0 | 0 | 0.30 | 0 | 0 | 0 | 0.67 | 0 | 0 |
| 5.45 | 1.24 | 0.85 | 0.44 | 0.76 | 0.06 | 1.25 | 0.20 | 0 | 3.32 | 0.37 | 2.15 | 0 | 0.81 | 0.21 | 0 | 0.28 | 0 | 0 | 0.73 | 0 | 0 | 1.22 | 0.03 | 0 | 0 | 0.97 | 0 | 0 |
| 5.55 | 1.25 | 0.84 | 0.39 | 0.74 | 0.03 | 0.93 | 0.12 | 0 | 5.56 | 0.94 | 1.58 | 0 | 1.27 | 0.60 | 0 | 0.99 | 0 | 0 | 1.20 | 0 | 0 | 2.66 | 0.12 | 0 | 0 | 1.23 | 0 | 0.11 |
| 5.65 | 1.28 | 0.97 | 0.38 | 0.86 | 0.11 | 0.67 | 0.17 | 0 | 7.36 | 1.44 | 1.17 | 0 | 1.35 | 1.75 | 0 | 3.40 | 0 | 0 | 2.59 | 0 | 0 | 4.07 | 0.89 | 0 | 0 | 1.68 | 0 | 0.61 |
| 5.75 | 1.20 | 1.06 | 0.48 | 1.16 | 0.27 | 0.47 | 0.30 | 0 | 6.03 | 1.29 | 1.46 | 0 | 1.64 | 2.51 | 0 | 7.00 | 0 | 0 | 2.56 | 0 | 0 | 5.77 | 2.89 | 0 | 0 | 2.01 | 0 | 2.43 |
| 5.85 | 1.09 | 1.17 | 0.68 | 1.43 | 0.61 | 0.37 | 0.59 | 0 | 3.65 | 0.62 | 3.10 | 0 | 2.04 | 3.70 | 0 | 10.19 | 0 | 0 | 2.01 | 0 | 0 | 7.32 | 5.51 | 0 | 0 | 2.36 | 0 | 5.33 |
| 5.95 | 0.98 | 1.23 | 0.99 | 1.46 | 1.12 | 0.33 | 1.05 | 0 | 1.39 | 0.21 | 3.93 | 0 | 2.16 | 3.88 | 0 | 10.88 | 0 | 0 | 0.70 | 0 | 0 | 8.22 | 6.11 | 0 | 0 | 2.28 | 0 | 5.78 |

At 1300 K:

| r (Å) | O–O | O–Si | O–Ti | O–Ge | O–Zr | O–Ba | O–Pb | Si–Si | Si–Ti | Si–Ge | Si–Zr | Si–Ba | Si–Pb | Ti–Ti | Ti–Ge | Ti–Zr | Ti–Ba | Ti–Pb | Ge–Ge | Ge–Zr | Ge–Ba | Ge–Pb | Zr–Zr | Zr–Ba | Zr–Pb | Ba–Ba | Ba–Pb | Pb–Pb |
| --- | --- | --- | --- | --- | --- | --- | --- | --- | --- | --- | --- | --- | --- | --- | --- | --- | --- | --- | --- | --- | --- | --- | --- | --- | --- | --- | --- | --- |
| 1.45 | 0 | 0.35 | 0 | 0 | 0 | 0 | 0 | 0 | 0 | 0 | 0 | 0 | 0 | 0 | 0 | 0 | 0 | 0 | 0 | 0 | 0 | 0 | 0 | 0 | 0 | 0 | 0 | 0 |
| 1.55 | 0 | 8.17 | 0.04 | 0.15 | 0 | 0 | 0 | 0 | 0 | 0 | 0 | 0 | 0 | 0 | 0 | 0 | 0 | 0 | 0 | 0 | 0 | 0 | 0 | 0 | 0 | 0 | 0 | 0 |
| 1.65 | 0 | 14.28 | 2.52 | 4.47 | 0 | 0 | 0 | 0 | 0 | 0 | 0 | 0 | 0 | 0 | 0 | 0 | 0 | 0 | 0 | 0 | 0 | 0 | 0 | 0 | 0 | 0 | 0 | 0 |
| 1.75 | 0 | 5.52 | 6.66 | 11.46 | 0.03 | 0 | 0 | 0 | 0 | 0 | 0 | 0 | 0 | 0 | 0 | 0 | 0 | 0 | 0 | 0 | 0 | 0 | 0 | 0 | 0 | 0 | 0 | 0 |
| 1.85 | 0 | 1.02 | 4.31 | 7.09 | 0.57 | 0 | 0.04 | 0 | 0 | 0 | 0 | 0 | 0 | 0 | 0 | 0 | 0 | 0 | 0 | 0 | 0 | 0 | 0 | 0 | 0 | 0 | 0 | 0 |
| 1.95 | 0 | 0.10 | 2.80 | 1.70 | 4.32 | 0 | 1.33 | 0 | 0 | 0 | 0 | 0 | 0 | 0 | 0 | 0 | 0 | 0 | 0 | 0 | 0 | 0 | 0 | 0 | 0 | 0 | 0 | 0 |
| 2.05 | 0 | 0 | 2.77 | 0.35 | 8.83 | 0 | 5.17 | 0 | 0 | 0 | 0 | 0 | 0 | 0 | 0 | 0 | 0 | 0 | 0 | 0 | 0 | 0 | 0 | 0 | 0 | 0 | 0 | 0 |
| 2.15 | 0 | 0.01 | 2.09 | 0.07 | 7.66 | 0 | 7.89 | 0 | 0 | 0 | 0 | 0 | 0 | 0 | 0 | 0 | 0 | 0 | 0 | 0 | 0 | 0 | 0 | 0 | 0 | 0 | 0 | 0 |
| 2.25 | 0.01 | 0 | 1.94 | 0.02 | 3.90 | 0.05 | 5.85 | 0 | 0 | 0 | 0 | 0 | 0 | 0 | 0 | 0 | 0 | 0 | 0 | 0 | 0 | 0 | 0 | 0 | 0 | 0 | 0 | 0 |
| 2.35 | 0.09 | 0 | 1.76 | 0.05 | 1.20 | 0.25 | 3.02 | 0 | 0 | 0 | 0 | 0 | 0 | 0 | 0 | 0 | 0 | 0 | 0 | 0 | 0 | 0 | 0 | 0 | 0 | 0 | 0 | 0 |
| 2.45 | 0.40 | 0 | 1.42 | 0.06 | 0.35 | 0.82 | 1.14 | 0 | 0 | 0 | 0 | 0 | 0 | 0 | 0 | 0 | 0 | 0 | 0 | 0 | 0 | 0 | 0 | 0 | 0 | 0 | 0 | 0 |
| 2.55 | 1.11 | 0 | 1.08 | 0.13 | 0.09 | 1.69 | 0.37 | 0 | 0 | 0 | 0 | 0 | 0 | 0 | 0 | 0 | 0 | 0 | 0 | 0 | 0 | 0 | 0 | 0 | 0 | 0 | 0 | 0 |
| 2.65 | 1.92 | 0.01 | 0.63 | 0.20 | 0.02 | 2.70 | 0.13 | 0 | 0 | 0 | 0 | 0 | 0 | 0 | 0 | 0 | 0 | 0 | 0 | 0 | 0 | 0 | 0 | 0 | 0 | 0 | 0 | 0 |
| 2.75 | 2.43 | 0.04 | 0.37 | 0.39 | 0.01 | 3.20 | 0.04 | 0 | 0 | 0 | 0 | 0.01 | 0 | 0 | 0 | 0 | 0 | 0 | 0 | 0 | 0 | 0 | 0 | 0 | 0 | 0 | 0 | 0 |
| 2.85 | 2.53 | 0.10 | 0.24 | 0.55 | 0 | 3.37 | 0.01 | 0 | 0 | 0 | 0 | 0.03 | 0 | 0 | 0 | 0 | 0 | 0 | 0 | 0 | 0.02 | 0 | 0 | 0 | 0 | 0 | 0 | 0 |
| 2.95 | 2.36 | 0.19 | 0.11 | 0.66 | 0 | 3.13 | 0 | 0 | 0 | 0 | 0 | 0.21 | 0 | 0 | 0 | 0 | 0 | 0 | 0 | 0 | 0.13 | 0 | 0 | 0 | 0 | 0 | 0 | 0 |
| 3.05 | 2.04 | 0.42 | 0.04 | 0.74 | 0 | 2.87 | 0.01 | 0 | 0 | 0 | 0 | 0.94 | 0 | 0 | 0 | 0 | 0.07 | 0 | 0 | 0 | 0.46 | 0 | 0 | 0 | 0 | 0 | 0 | 0 |
| 3.15 | 1.70 | 0.55 | 0.03 | 0.61 | 0 | 2.36 | 0 | 0 | 0 | 0 | 0 | 2.28 | 0 | 0 | 0 | 0 | 0.41 | 0 | 0 | 0 | 1.37 | 0 | 0 | 0 | 0 | 0 | 0.04 | 0 |
| 3.25 | 1.25 | 0.64 | 0.01 | 0.49 | 0 | 1.93 | 0 | 0 | 0 | 0 | 0 | 3.85 | 0 | 0 | 0 | 0 | 1.33 | 0 | 0 | 0 | 2.87 | 0 | 0 | 0.06 | 0 | 0.01 | 0.26 | 0 |
| 3.35 | 0.91 | 0.59 | 0 | 0.24 | 0 | 1.43 | 0 | 0 | 0 | 0 | 0 | 5.03 | 0.03 | 0 | 0 | 0 | 3.09 | 0 | 0 | 0 | 4.01 | 0 | 0 | 0.51 | 0 | 0.06 | 1.00 | 0 |
| 3.45 | 0.64 | 0.48 | 0 | 0.16 | 0 | 1.05 | 0 | 0 | 0.03 | 0 | 0.15 | 5.21 | 0.20 | 0 | 0.02 | 0 | 5.48 | 0 | 0 | 0 | 4.47 | 0 | 0 | 1.70 | 0 | 0.19 | 2.67 | 0 |
| 3.55 | 0.48 | 0.36 | 0 | 0.12 | 0 | 0.76 | 0 | 0 | 0.05 | 0 | 1.04 | 4.36 | 0.83 | 0 | 0.09 | 0 | 6.77 | 0 | 0 | 0.66 | 4.06 | 0 | 0 | 3.61 | 0 | 0.40 | 4.88 | 0 |
| 3.65 | 0.45 | 0.24 | 0 | 0.13 | 0 | 0.52 | 0.01 | 0 | 0.25 | 0 | 2.61 | 3.28 | 3.30 | 0 | 0.36 | 0 | 6.25 | 0 | 0 | 3.23 | 3.89 | 0 | 0 | 5.75 | 0 | 0.76 | 6.72 | 0 |
| 3.75 | 0.46 | 0.23 | 0.02 | 0.22 | 0.02 | 0.34 | 0.01 | 0 | 0.55 | 0 | 5.25 | 2.79 | 6.70 | 0 | 0.96 | 0 | 5.38 | 0.22 | 0 | 9.45 | 3.50 | 0 | 0 | 6.61 | 0.03 | 1.07 | 6.17 | 0 |
| 3.85 | 0.47 | 0.33 | 0.06 | 0.35 | 0.03 | 0.24 | 0.04 | 0 | 0.79 | 0.01 | 4.20 | 2.68 | 9.72 | 0 | 2.59 | 0 | 3.56 | 1.91 | 0 | 15.05 | 3.30 | 0 | 0 | 5.78 | 0.24 | 1.50 | 5.25 | 0 |
| 3.95 | 0.56 | 0.56 | 0.15 | 0.59 | 0.09 | 0.16 | 0.11 | 0 | 1.29 | 0.03 | 2.47 | 2.24 | 6.44 | 0 | 3.32 | 0 | 2.16 | 4.56 | 0 | 10.99 | 2.94 | 0 | 0 | 4.30 | 1.61 | 1.79 | 3.58 | 0 |
| 4.05 | 0.66 | 0.89 | 0.29 | 0.90 | 0.25 | 0.16 | 0.23 | 0 | 1.24 | 0.15 | 0.72 | 1.73 | 3.31 | 0 | 4.68 | 0 | 1.11 | 8.13 | 0 | 5.88 | 2.18 | 0 | 0 | 2.58 | 5.49 | 2.10 | 1.94 | 0 |
| 4.15 | 0.73 | 1.38 | 0.62 | 1.34 | 0.51 | 0.20 | 0.46 | 0 | 1.19 | 0.17 | 0.17 | 1.22 | 1.17 | 0 | 4.15 | 0 | 0.46 | 8.80 | 0 | 1.77 | 1.34 | 0 | 0 | 1.36 | 9.85 | 2.30 | 1.04 | 0 |
| 4.25 | 0.77 | 1.83 | 1.03 | 1.63 | 1.01 | 0.28 | 0.90 | 0.09 | 0.73 | 0.53 | 0.05 | 0.69 | 0.45 | 0 | 3.12 | 0 | 0.17 | 7.90 | 0 | 0.49 | 0.84 | 0 | 0 | 0.61 | 11.28 | 2.29 | 0.50 | 0 |
| 4.35 | 0.77 | 2.09 | 1.42 | 2.00 | 1.73 | 0.35 | 1.48 | 0.23 | 0.49 | 1.29 | 0 | 0.41 | 0.10 | 0 | 3.04 | 0 | 0.07 | 5.01 | 0 | 0.14 | 0.39 | 0 | 0 | 0.32 | 6.97 | 2.11 | 0.16 | 0 |
| 4.45 | 0.76 | 2.11 | 1.93 | 2.04 | 2.43 | 0.42 | 2.17 | 0.89 | 0.58 | 2.24 | 0.02 | 0.16 | 0.02 | 0 | 2.46 | 0 | 0.03 | 2.62 | 0 | 0.02 | 0.14 | 0 | 0 | 0.11 | 3.24 | 1.73 | 0.07 | 0 |
| 4.55 | 0.81 | 1.94 | 2.26 | 1.90 | 2.85 | 0.55 | 2.70 | 1.45 | 0.56 | 3.03 | 0 | 0.08 | 0.01 | 0 | 2.96 | 0 | 0.01 | 1.46 | 0.08 | 0.06 | 0.06 | 0 | 0 | 0.04 | 1.10 | 1.46 | 0.01 | 0 |
| 4.65 | 0.92 | 1.63 | 2.49 | 1.76 | 3.04 | 0.74 | 2.90 | 2.31 | 0.67 | 3.71 | 0 | 0.04 | 0 | 0 | 3.25 | 0 | 0 | 0.52 | 0.39 | 0.07 | 0.02 | 0 | 0 | 0.02 | 0.36 | 1.09 | 0 | 0 |
| 4.75 | 1.04 | 1.25 | 2.46 | 1.33 | 2.78 | 1.01 | 2.81 | 2.68 | 1.06 | 4.39 | 0 | 0.01 | 0 | 0 | 2.75 | 0 | 0 | 0.08 | 1.03 | 0.03 | 0.01 | 0 | 0 | 0 | 0.08 | 0.71 | 0 | 0 |
| 4.85 | 1.19 | 1.02 | 2.18 | 1.09 | 2.26 | 1.29 | 2.41 | 2.68 | 1.15 | 4.39 | 0 | 0 | 0 | 0 | 2.16 | 0 | 0 | 0.06 | 1.19 | 0.01 | 0 | 0 | 0 | 0 | 0 | 0.40 | 0 | 0 |
| 4.95 | 1.31 | 0.87 | 1.78 | 0.97 | 1.76 | 1.52 | 1.75 | 1.90 | 0.87 | 3.18 | 0.04 | 0 | 0 | 0 | 1.45 | 0 | 0 | 0 | 1.96 | 0 | 0 | 0.01 | 0 | 0 | 0.02 | 0.27 | 0 | 0 |
| 5.05 | 1.35 | 0.85 | 1.49 | 0.98 | 1.24 | 1.75 | 1.28 | 0.97 | 0.53 | 2.20 | 0.13 | 0 | 0 | 0 | 0.57 | 0 | 0 | 0 | 2.10 | 0 | 0 | 0 | 0 | 0 | 0 | 0.20 | 0 | 0 |
| 5.15 | 1.33 | 0.87 | 1.11 | 1.00 | 0.88 | 1.80 | 0.82 | 0.56 | 0.48 | 1.54 | 0.33 | 0 | 0.02 | 0 | 0.14 | 0.02 | 0 | 0 | 1.99 | 0 | 0 | 0.03 | 0 | 0 | 0 | 0.29 | 0 | 0 |
| 5.25 | 1.35 | 0.90 | 0.94 | 0.98 | 0.49 | 1.72 | 0.57 | 0.16 | 0.75 | 0.68 | 0.84 | 0 | 0.14 | 0.03 | 0.08 | 0 | 0 | 0 | 1.61 | 0 | 0 | 0.09 | 0 | 0 | 0 | 0.42 | 0 | 0 |
| 5.35 | 1.29 | 0.85 | 0.64 | 0.97 | 0.29 | 1.53 | 0.39 | 0.07 | 1.50 | 0.39 | 1.42 | 0 | 0.33 | 0.16 | 0.02 | 0.11 | 0 | 0 | 1.26 | 0 | 0 | 0.50 | 0 | 0 | 0 | 0.67 | 0 | 0 |
| 5.45 | 1.30 | 0.86 | 0.56 | 0.93 | 0.17 | 1.28 | 0.28 | 0.01 | 3.11 | 0.49 | 1.87 | 0 | 0.77 | 0.36 | 0 | 0.39 | 0 | 0 | 0.96 | 0 | 0 | 1.27 | 0.06 | 0 | 0 | 0.87 | 0 | 0.06 |
| 5.55 | 1.27 | 0.91 | 0.49 | 0.87 | 0.13 | 1.02 | 0.20 | 0.01 | 4.59 | 0.83 | 1.70 | 0 | 1.00 | 0.70 | 0 | 1.11 | 0 | 0 | 1.48 | 0 | 0 | 2.45 | 0.12 | 0 | 0 | 1.22 | 0 | 0.29 |
| 5.65 | 1.22 | 0.97 | 0.45 | 0.98 | 0.19 | 0.78 | 0.24 | 0 | 5.65 | 0.95 | 1.80 | 0 | 1.29 | 1.61 | 0 | 3.17 | 0 | 0 | 1.71 | 0 | 0 | 3.64 | 0.76 | 0 | 0 | 1.54 | 0 | 0.87 |
| 5.75 | 1.18 | 1.03 | 0.54 | 1.11 | 0.33 | 0.59 | 0.34 | 0 | 5.33 | 1.18 | 1.83 | 0 | 1.56 | 2.67 | 0 | 5.94 | 0 | 0 | 2.40 | 0 | 0 | 4.94 | 2.97 | 0 | 0 | 1.82 | 0 | 2.56 |
| 5.85 | 1.09 | 1.13 | 0.71 | 1.32 | 0.61 | 0.48 | 0.61 | 0 | 4.42 | 0.97 | 2.81 | 0.01 | 1.76 | 3.06 | 0 | 8.57 | 0 | 0 | 2.06 | 0 | 0 | 6.53 | 4.16 | 0 | 0 | 2.04 | 0 | 4.00 |
| 5.95 | 1.00 | 1.20 | 0.93 | 1.37 | 0.95 | 0.43 | 0.94 | 0 | 2.40 | 0.44 | 3.37 | 0.01 | 2.00 | 3.43 | 0 | 10.07 | 0 | 0 | 1.08 | 0 | 0 | 7.37 | 5.81 | 0 | 0 | 2.13 | 0 | 5.17 |

At 1625 K:

| r (Å) | O–O | O–Si | O–Ti | O–Ge | O–Zr | O–Ba | O–Pb | Si–Si | Si–Ti | Si–Ge | Si–Zr | Si–Ba | Si–Pb | Ti–Ti | Ti–Ge | Ti–Zr | Ti–Ba | Ti–Pb | Ge–Ge | Ge–Zr | Ge–Ba | Ge–Pb | Zr–Zr | Zr–Ba | Zr–Pb | Ba–Ba | Ba–Pb | Pb–Pb |
| --- | --- | --- | --- | --- | --- | --- | --- | --- | --- | --- | --- | --- | --- | --- | --- | --- | --- | --- | --- | --- | --- | --- | --- | --- | --- | --- | --- | --- |
| 1.45 | 0 | 0.63 | 0 | 0 | 0 | 0 | 0 | 0 | 0 | 0 | 0 | 0 | 0 | 0 | 0 | 0 | 0 | 0 | 0 | 0 | 0 | 0 | 0 | 0 | 0 | 0 | 0 | 0 |
| 1.55 | 0 | 8.44 | 0.05 | 0.23 | 0 | 0 | 0 | 0 | 0 | 0 | 0 | 0 | 0 | 0 | 0 | 0 | 0 | 0 | 0 | 0 | 0 | 0 | 0 | 0 | 0 | 0 | 0 | 0 |
| 1.65 | 0 | 13.06 | 2.62 | 4.84 | 0 | 0 | 0 | 0 | 0 | 0 | 0 | 0 | 0 | 0 | 0 | 0 | 0 | 0 | 0 | 0 | 0 | 0 | 0 | 0 | 0 | 0 | 0 | 0 |
| 1.75 | 0 | 6.06 | 6.52 | 10.85 | 0.10 | 0 | 0 | 0 | 0 | 0 | 0 | 0 | 0 | 0 | 0 | 0 | 0 | 0 | 0 | 0 | 0 | 0 | 0 | 0 | 0 | 0 | 0 | 0 |
| 1.85 | 0 | 1.40 | 4.51 | 6.86 | 1.07 | 0 | 0.14 | 0 | 0 | 0 | 0 | 0 | 0 | 0 | 0 | 0 | 0 | 0 | 0 | 0 | 0 | 0 | 0 | 0 | 0 | 0 | 0 | 0 |
| 1.95 | 0 | 0.24 | 2.99 | 2.22 | 4.68 | 0 | 1.77 | 0 | 0 | 0 | 0 | 0 | 0 | 0 | 0 | 0 | 0 | 0 | 0 | 0 | 0 | 0 | 0 | 0 | 0 | 0 | 0 | 0 |
| 2.05 | 0 | 0.07 | 2.54 | 0.53 | 7.53 | 0 | 5.07 | 0 | 0 | 0 | 0 | 0 | 0 | 0 | 0 | 0 | 0 | 0 | 0 | 0 | 0 | 0 | 0 | 0 | 0 | 0 | 0 | 0 |
| 2.15 | 0 | 0.01 | 2.24 | 0.13 | 6.80 | 0.01 | 6.83 | 0 | 0 | 0 | 0 | 0 | 0 | 0 | 0 | 0 | 0 | 0 | 0 | 0 | 0 | 0 | 0 | 0 | 0 | 0 | 0 | 0 |
| 2.25 | 0.02 | 0 | 2.09 | 0.05 | 4.24 | 0.09 | 5.15 | 0 | 0 | 0 | 0 | 0 | 0 | 0 | 0 | 0 | 0 | 0 | 0 | 0 | 0 | 0 | 0 | 0 | 0 | 0 | 0 | 0 |
| 2.35 | 0.13 | 0 | 1.51 | 0.06 | 1.89 | 0.37 | 3.23 | 0 | 0 | 0 | 0 | 0 | 0 | 0 | 0 | 0 | 0 | 0 | 0 | 0 | 0 | 0 | 0 | 0 | 0 | 0 | 0 | 0 |
| 2.45 | 0.46 | 0 | 1.37 | 0.07 | 0.63 | 0.99 | 1.66 | 0 | 0 | 0 | 0 | 0 | 0 | 0 | 0 | 0 | 0 | 0 | 0 | 0 | 0 | 0 | 0 | 0 | 0 | 0 | 0 | 0 |
| 2.55 | 1.14 | 0 | 0.94 | 0.10 | 0.19 | 1.79 | 0.71 | 0 | 0 | 0 | 0 | 0 | 0 | 0 | 0 | 0 | 0 | 0 | 0 | 0 | 0 | 0 | 0 | 0 | 0 | 0 | 0 | 0 |
| 2.65 | 1.86 | 0.02 | 0.62 | 0.18 | 0.08 | 2.58 | 0.35 | 0 | 0 | 0 | 0 | 0 | 0 | 0 | 0 | 0 | 0 | 0 | 0 | 0 | 0 | 0 | 0 | 0 | 0 | 0 | 0 | 0 |
| 2.75 | 2.33 | 0.03 | 0.44 | 0.31 | 0.03 | 3.04 | 0.12 | 0 | 0 | 0 | 0 | 0 | 0 | 0 | 0 | 0 | 0 | 0 | 0 | 0 | 0.01 | 0 | 0 | 0 | 0 | 0 | 0 | 0 |
| 2.85 | 2.38 | 0.10 | 0.32 | 0.36 | 0.01 | 3.08 | 0.03 | 0 | 0 | 0 | 0 | 0.11 | 0 | 0 | 0 | 0 | 0 | 0 | 0 | 0 | 0 | 0 | 0 | 0 | 0 | 0 | 0 | 0 |
| 2.95 | 2.20 | 0.17 | 0.18 | 0.51 | 0.01 | 2.95 | 0.03 | 0 | 0 | 0 | 0 | 0.31 | 0 | 0 | 0 | 0 | 0.02 | 0 | 0 | 0 | 0.20 | 0 | 0 | 0 | 0 | 0 | 0 | 0 |
| 3.05 | 2.02 | 0.30 | 0.12 | 0.62 | 0 | 2.68 | 0.01 | 0 | 0 | 0 | 0 | 1.05 | 0 | 0 | 0 | 0 | 0.15 | 0 | 0 | 0 | 0.60 | 0 | 0 | 0 | 0 | 0 | 0 | 0 |
| 3.15 | 1.66 | 0.38 | 0.09 | 0.60 | 0 | 2.29 | 0.01 | 0 | 0 | 0 | 0 | 2.13 | 0 | 0 | 0 | 0 | 0.46 | 0 | 0 | 0 | 1.51 | 0 | 0 | 0.02 | 0 | 0.03 | 0.08 | 0 |
| 3.25 | 1.30 | 0.47 | 0.03 | 0.53 | 0 | 1.88 | 0 | 0 | 0 | 0 | 0 | 3.44 | 0 | 0 | 0 | 0 | 1.59 | 0 | 0 | 0 | 2.75 | 0 | 0 | 0.14 | 0 | 0.02 | 0.44 | 0 |
| 3.35 | 1.00 | 0.56 | 0.01 | 0.38 | 0 | 1.51 | 0 | 0 | 0.03 | 0 | 0 | 4.49 | 0.08 | 0 | 0 | 0 | 3.09 | 0 | 0 | 0 | 3.59 | 0 | 0 | 0.62 | 0 | 0.12 | 1.30 | 0 |
| 3.45 | 0.73 | 0.55 | 0.01 | 0.28 | 0 | 1.17 | 0 | 0 | 0.05 | 0.02 | 0.20 | 4.92 | 0.23 | 0 | 0.05 | 0 | 5.04 | 0 | 0 | 0.13 | 4.09 | 0 | 0 | 1.75 | 0 | 0.21 | 2.72 | 0 |
| 3.55 | 0.57 | 0.45 | 0.01 | 0.20 | 0 | 0.89 | 0.01 | 0 | 0.17 | 0.03 | 1.06 | 4.20 | 0.97 | 0 | 0.22 | 0 | 5.90 | 0 | 0 | 1.19 | 4.33 | 0 | 0 | 3.32 | 0 | 0.42 | 4.20 | 0 |
| 3.65 | 0.51 | 0.37 | 0.02 | 0.25 | 0.01 | 0.62 | 0.01 | 0 | 0.37 | 0 | 3.03 | 3.72 | 3.70 | 0 | 0.67 | 0 | 6.09 | 0.27 | 0 | 4.03 | 3.66 | 0 | 0 | 5.39 | 0 | 0.76 | 5.58 | 0 |
| 3.75 | 0.48 | 0.36 | 0.04 | 0.26 | 0.02 | 0.46 | 0.05 | 0 | 0.59 | 0.04 | 4.60 | 3.07 | 6.58 | 0 | 1.72 | 0 | 4.61 | 0.79 | 0 | 9.23 | 3.25 | 0 | 0 | 5.63 | 0.06 | 1.01 | 5.69 | 0 |
| 3.85 | 0.49 | 0.42 | 0.09 | 0.41 | 0.06 | 0.35 | 0.08 | 0 | 0.87 | 0.01 | 3.62 | 2.59 | 8.13 | 0 | 3.28 | 0 | 3.68 | 2.01 | 0 | 12.54 | 3.05 | 0 | 0 | 5.48 | 0.31 | 1.36 | 5.08 | 0 |
| 3.95 | 0.59 | 0.62 | 0.21 | 0.61 | 0.14 | 0.26 | 0.18 | 0 | 1.00 | 0.04 | 2.48 | 2.19 | 5.98 | 0 | 3.34 | 0 | 2.73 | 4.79 | 0 | 10.51 | 2.76 | 0 | 0 | 4.39 | 1.94 | 1.81 | 3.77 | 0 |
| 4.05 | 0.62 | 0.94 | 0.39 | 0.94 | 0.35 | 0.23 | 0.28 | 0 | 0.88 | 0.14 | 1.10 | 1.73 | 4.05 | 0 | 3.96 | 0 | 1.43 | 6.45 | 0 | 6.23 | 2.26 | 0 | 0 | 2.88 | 5.23 | 2.01 | 2.57 | 0 |
| 4.15 | 0.70 | 1.32 | 0.58 | 1.28 | 0.56 | 0.24 | 0.59 | 0.02 | 0.94 | 0.26 | 0.34 | 1.37 | 1.58 | 0 | 3.57 | 0 | 0.96 | 7.26 | 0 | 2.89 | 1.62 | 0 | 0 | 2.06 | 8.06 | 2.08 | 1.63 | 0 |
| 4.25 | 0.76 | 1.62 | 0.95 | 1.54 | 1.04 | 0.28 | 0.93 | 0.04 | 0.75 | 0.47 | 0.15 | 0.90 | 0.80 | 0 | 3.01 | 0 | 0.42 | 6.40 | 0 | 1.05 | 1.13 | 0 | 0 | 0.99 | 8.88 | 2.04 | 0.78 | 0 |
| 4.35 | 0.77 | 1.90 | 1.43 | 1.85 | 1.59 | 0.35 | 1.35 | 0.28 | 0.76 | 1.10 | 0.07 | 0.58 | 0.45 | 0 | 2.38 | 0 | 0.21 | 5.92 | 0 | 0.41 | 0.68 | 0 | 0 | 0.46 | 7.01 | 1.99 | 0.35 | 0 |
| 4.45 | 0.79 | 1.96 | 1.66 | 1.92 | 2.17 | 0.44 | 1.93 | 0.70 | 0.54 | 1.66 | 0 | 0.29 | 0.03 | 0 | 2.23 | 0 | 0.11 | 3.74 | 0 | 0.03 | 0.38 | 0 | 0 | 0.25 | 5.30 | 1.75 | 0.16 | 0 |
| 4.55 | 0.84 | 1.86 | 2.08 | 1.87 | 2.56 | 0.57 | 2.39 | 1.14 | 0.70 | 2.50 | 0.03 | 0.20 | 0.09 | 0 | 2.50 | 0 | 0.06 | 1.94 | 0.22 | 0.07 | 0.18 | 0 | 0 | 0.14 | 2.13 | 1.50 | 0.08 | 0 |
| 4.65 | 0.92 | 1.62 | 2.26 | 1.66 | 2.82 | 0.72 | 2.56 | 1.97 | 0.85 | 3.40 | 0.01 | 0.10 | 0 | 0 | 2.74 | 0 | 0.03 | 1.19 | 0.34 | 0.08 | 0.08 | 0 | 0 | 0.05 | 0.81 | 1.21 | 0.04 | 0 |
| 4.75 | 1.02 | 1.30 | 2.21 | 1.40 | 2.59 | 0.96 | 2.69 | 1.99 | 0.71 | 4.31 | 0.03 | 0.05 | 0 | 0 | 2.59 | 0 | 0 | 0.45 | 1.03 | 0.03 | 0.04 | 0 | 0 | 0.02 | 0.43 | 0.87 | 0.01 | 0 |
| 4.85 | 1.13 | 1.13 | 2.09 | 1.17 | 2.27 | 1.21 | 2.32 | 2.61 | 0.70 | 3.88 | 0.07 | 0.02 | 0 | 0 | 2.36 | 0 | 0 | 0.16 | 1.25 | 0.05 | 0.02 | 0 | 0 | 0.01 | 0.22 | 0.64 | 0 | 0 |
| 4.95 | 1.22 | 0.95 | 1.90 | 0.97 | 1.85 | 1.42 | 1.85 | 2.29 | 0.99 | 3.53 | 0.03 | 0.01 | 0 | 0 | 1.94 | 0 | 0 | 0.09 | 1.79 | 0.05 | 0.01 | 0.01 | 0 | 0 | 0.04 | 0.40 | 0 | 0 |
| 5.05 | 1.29 | 0.89 | 1.56 | 0.94 | 1.46 | 1.58 | 1.43 | 1.38 | 0.95 | 2.65 | 0.18 | 0 | 0.02 | 0.04 | 1.08 | 0 | 0 | 0.07 | 1.94 | 0 | 0 | 0.04 | 0 | 0 | 0 | 0.32 | 0 | 0 |
| 5.15 | 1.32 | 0.87 | 1.27 | 0.94 | 0.99 | 1.65 | 1.08 | 0.70 | 0.81 | 1.85 | 0.35 | 0 | 0.08 | 0 | 0.57 | 0.03 | 0 | 0 | 2.18 | 0 | 0 | 0.10 | 0 | 0 | 0.02 | 0.40 | 0 | 0 |
| 5.25 | 1.30 | 0.86 | 1.04 | 0.92 | 0.71 | 1.65 | 0.76 | 0.42 | 0.96 | 1.14 | 0.72 | 0 | 0.19 | 0.17 | 0.29 | 0.08 | 0 | 0.02 | 1.44 | 0.01 | 0 | 0.21 | 0 | 0 | 0 | 0.45 | 0 | 0 |
| 5.35 | 1.32 | 0.86 | 0.82 | 0.97 | 0.44 | 1.50 | 0.48 | 0.29 | 1.66 | 0.76 | 1.46 | 0 | 0.36 | 0.32 | 0.16 | 0.21 | 0 | 0 | 1.14 | 0.01 | 0 | 0.62 | 0 | 0 | 0 | 0.67 | 0 | 0.06 |
| 5.45 | 1.30 | 0.91 | 0.74 | 1.00 | 0.29 | 1.32 | 0.36 | 0.07 | 2.68 | 0.55 | 1.40 | 0 | 0.61 | 0.28 | 0.02 | 0.51 | 0 | 0 | 0.96 | 0 | 0 | 1.29 | 0.12 | 0 | 0 | 0.86 | 0 | 0.12 |
| 5.55 | 1.27 | 0.91 | 0.61 | 1.01 | 0.20 | 1.08 | 0.29 | 0.05 | 3.81 | 0.68 | 1.78 | 0 | 0.88 | 0.78 | 0 | 1.61 | 0 | 0 | 1.41 | 0 | 0 | 2.12 | 0.18 | 0 | 0 | 1.10 | 0 | 0.48 |
| 5.65 | 1.26 | 0.94 | 0.53 | 1.05 | 0.26 | 0.90 | 0.32 | 0.01 | 4.79 | 1.03 | 1.80 | 0 | 1.11 | 1.36 | 0.01 | 2.92 | 0 | 0 | 1.89 | 0 | 0 | 3.31 | 0.72 | 0 | 0 | 1.37 | 0 | 0.89 |
| 5.75 | 1.18 | 1.09 | 0.62 | 1.17 | 0.39 | 0.71 | 0.40 | 0.02 | 4.77 | 1.13 | 1.97 | 0.01 | 1.56 | 2.06 | 0 | 5.22 | 0 | 0 | 1.92 | 0 | 0 | 4.52 | 2.53 | 0 | 0 | 1.64 | 0 | 1.86 |
| 5.85 | 1.11 | 1.18 | 0.72 | 1.29 | 0.56 | 0.59 | 0.62 | 0 | 4.10 | 0.94 | 2.29 | 0.01 | 1.64 | 2.55 | 0 | 6.77 | 0 | 0 | 1.83 | 0 | 0.01 | 5.84 | 4.19 | 0 | 0 | 1.88 | 0 | 3.01 |
| 5.95 | 1.04 | 1.16 | 0.91 | 1.31 | 0.83 | 0.52 | 0.90 | 0.03 | 3.34 | 0.57 | 3.21 | 0.03 | 1.94 | 3.38 | 0 | 8.03 | 0 | 0 | 1.50 | 0 | 0.02 | 6.12 | 4.21 | 0.01 | 0 | 1.97 | 0.01 | 4.60 |

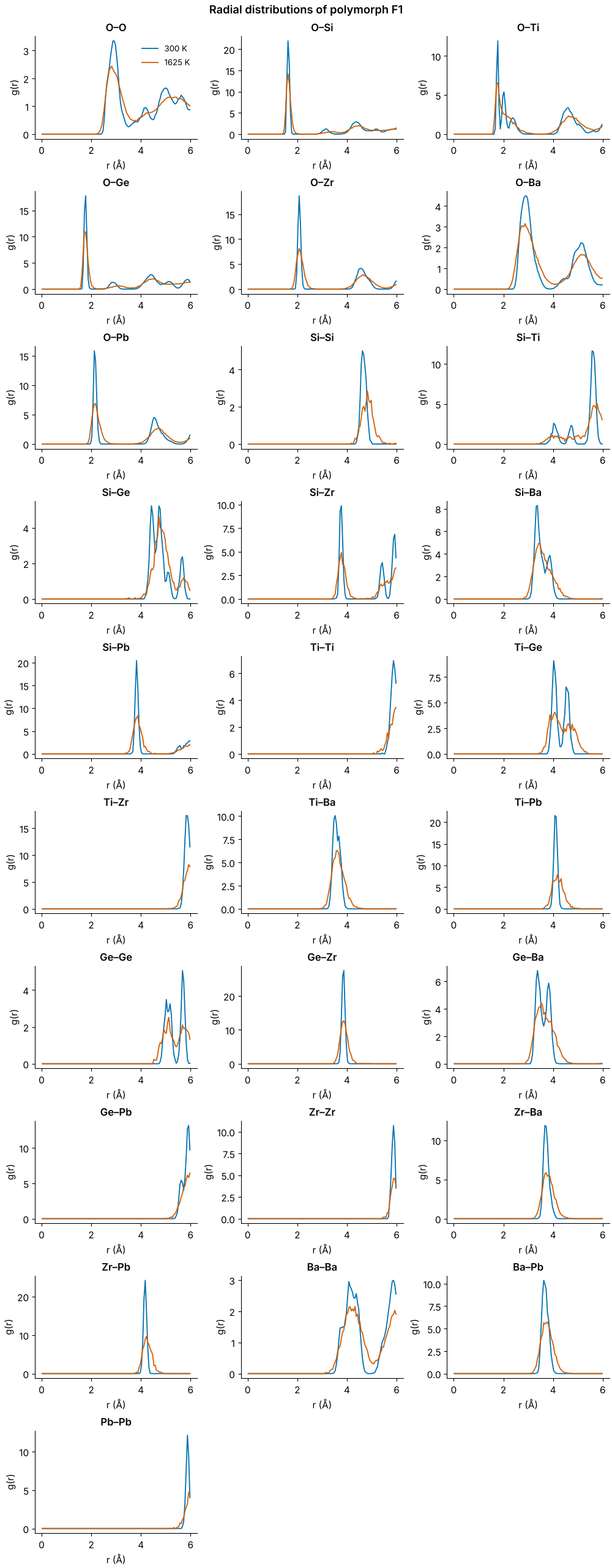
The radial distribution of each pair of elements in polymorph F1, at 300 and 1625 K.

The number of neighbours is the integral of 4πr²ρ g(r) out to the minimum after the first peak, on the finer steps. A peak under 0.8 doesn't count, and a pair is left out unless g(r), smoothed, then falls to under 1 and under 0.6 of the peak within the range gathered.

| T (K) | Pair | Peak (Å) | Height | Minimum (Å) | Of the second round the first | Of the first round the second |
| --- | --- | --- | --- | --- | --- | --- |
| 300 | O–O | 2.93 | 3.3 | 3.55 | 7.88 | 7.88 |
| 625 | O–O | 2.88 | 3.0 | 3.60 | 7.96 | 7.96 |
| 950 | O–O | 2.88 | 2.7 | 3.65 | 8.02 | 8.02 |
| 1300 | O–O | 2.83 | 2.5 | 3.70 | 8.08 | 8.08 |
| 1625 | O–O | 2.83 | 2.4 | 3.75 | 8.13 | 8.13 |
| 300 | O–Si | 1.62 | 22.0 | 2.00 | 0.33 | 4.00 |
| 625 | O–Si | 1.62 | 19.3 | 2.10 | 0.33 | 4.00 |
| 950 | O–Si | 1.62 | 17.5 | 2.15 | 0.33 | 4.00 |
| 1300 | O–Si | 1.62 | 15.4 | 2.30 | 0.33 | 4.00 |
| 1625 | O–Si | 1.62 | 14.2 | 2.50 | 0.33 | 4.00 |
| 625 | O–Ti | 1.78 | 9.0 | 3.20 | 0.33 | 6.00 |
| 950 | O–Ti | 1.78 | 7.7 | 3.20 | 0.33 | 6.00 |
| 1300 | O–Ti | 1.78 | 7.1 | 3.20 | 0.33 | 5.99 |
| 1625 | O–Ti | 1.78 | 6.6 | 3.20 | 0.33 | 5.97 |
| 300 | O–Ge | 1.78 | 17.8 | 2.15 | 0.33 | 4.00 |
| 625 | O–Ge | 1.78 | 15.1 | 2.20 | 0.33 | 4.00 |
| 950 | O–Ge | 1.78 | 12.7 | 2.25 | 0.33 | 4.00 |
| 1300 | O–Ge | 1.78 | 11.6 | 2.30 | 0.33 | 4.00 |
| 1625 | O–Ge | 1.78 | 10.9 | 2.35 | 0.33 | 4.02 |
| 300 | O–Zr | 2.08 | 18.7 | 2.50 | 0.33 | 6.00 |
| 625 | O–Zr | 2.08 | 13.5 | 2.60 | 0.33 | 6.00 |
| 950 | O–Zr | 2.08 | 10.8 | 2.70 | 0.33 | 6.00 |
| 1300 | O–Zr | 2.08 | 9.2 | 3.05 | 0.33 | 6.00 |
| 1625 | O–Zr | 2.08 | 8.1 | 3.40 | 0.33 | 6.00 |
| 300 | O–Ba | 2.93 | 4.5 | 3.90 | 4.00 | 12.00 |
| 625 | O–Ba | 2.93 | 4.1 | 3.95 | 4.01 | 12.03 |
| 950 | O–Ba | 2.88 | 3.7 | 3.95 | 4.01 | 12.02 |
| 1300 | O–Ba | 2.83 | 3.4 | 4.05 | 4.04 | 12.13 |
| 1625 | O–Ba | 2.88 | 3.2 | 4.10 | 4.06 | 12.19 |
| 300 | O–Pb | 2.12 | 15.9 | 2.65 | 0.33 | 6.00 |
| 625 | O–Pb | 2.12 | 11.5 | 2.70 | 0.33 | 6.00 |
| 950 | O–Pb | 2.12 | 9.5 | 2.85 | 0.33 | 6.00 |
| 1300 | O–Pb | 2.12 | 8.0 | 3.25 | 0.33 | 6.00 |
| 1625 | O–Pb | 2.18 | 6.9 | 3.35 | 0.33 | 6.00 |
| 300 | Si–Si | 4.62 | 5.0 | 5.15 | 1.33 | 1.33 |
| 625 | Si–Si | 4.73 | 4.0 | 5.20 | 1.33 | 1.33 |
| 950 | Si–Si | 4.78 | 3.9 | 5.40 | 1.33 | 1.33 |
| 1300 | Si–Si | 4.73 | 3.0 | 5.70 | 1.33 | 1.33 |
| 1625 | Si–Si | 4.83 | 2.8 | 5.85 | 1.33 | 1.33 |
| 300 | Si–Ti | 4.03 | 2.6 | 4.45 | 0.33 | 0.50 |
| 625 | Si–Ti | 4.03 | 1.8 | 4.50 | 0.34 | 0.51 |
| 950 | Si–Ti | 4.03 | 1.9 | 4.50 | 0.34 | 0.51 |
| 1300 | Si–Ti | 4.08 | 1.4 | 4.50 | 0.33 | 0.49 |
| 625 | Si–Ge | 4.67 | 4.3 | 5.40 | 2.67 | 2.67 |
| 950 | Si–Ge | 4.78 | 4.4 | 5.40 | 2.66 | 2.66 |
| 1300 | Si–Ge | 4.73 | 4.4 | 5.40 | 2.64 | 2.64 |
| 1625 | Si–Ge | 4.73 | 4.6 | 5.50 | 2.68 | 2.68 |
| 300 | Si–Zr | 3.78 | 9.9 | 4.15 | 0.67 | 1.00 |
| 625 | Si–Zr | 3.78 | 7.0 | 4.25 | 0.67 | 1.00 |
| 950 | Si–Zr | 3.78 | 6.6 | 4.30 | 0.67 | 1.00 |
| 1300 | Si–Zr | 3.78 | 5.9 | 4.65 | 0.67 | 1.00 |
| 1625 | Si–Zr | 3.78 | 4.9 | 4.50 | 0.66 | 0.98 |
| 300 | Si–Ba | 3.38 | 8.3 | 4.40 | 8.00 | 2.00 |
| 625 | Si–Ba | 3.38 | 6.7 | 4.65 | 8.00 | 2.00 |
| 950 | Si–Ba | 3.38 | 6.0 | 4.85 | 8.00 | 2.00 |
| 1300 | Si–Ba | 3.43 | 5.3 | 4.95 | 8.00 | 2.00 |
| 1625 | Si–Ba | 3.43 | 4.9 | 5.35 | 8.00 | 2.00 |
| 300 | Si–Pb | 3.83 | 20.4 | 4.20 | 1.33 | 2.00 |
| 625 | Si–Pb | 3.83 | 14.2 | 4.30 | 1.33 | 2.00 |
| 950 | Si–Pb | 3.83 | 11.4 | 4.45 | 1.33 | 2.00 |
| 1300 | Si–Pb | 3.83 | 10.8 | 4.75 | 1.33 | 2.00 |
| 1625 | Si–Pb | 3.88 | 8.3 | 4.75 | 1.33 | 2.00 |
| 300 | Ti–Ba | 3.53 | 10.1 | 4.20 | 8.00 | 1.33 |
| 625 | Ti–Ba | 3.53 | 8.4 | 4.50 | 8.00 | 1.33 |
| 950 | Ti–Ba | 3.58 | 7.3 | 4.65 | 8.00 | 1.33 |
| 1300 | Ti–Ba | 3.58 | 6.8 | 4.80 | 8.00 | 1.33 |
| 1625 | Ti–Ba | 3.58 | 6.3 | 4.85 | 8.00 | 1.33 |
| 300 | Ti–Pb | 4.08 | 21.5 | 4.55 | 2.00 | 2.00 |
| 625 | Ti–Pb | 4.12 | 15.1 | 4.75 | 2.00 | 2.00 |
| 950 | Ti–Pb | 4.12 | 11.7 | 4.95 | 2.00 | 2.00 |
| 1300 | Ti–Pb | 4.23 | 9.2 | 5.05 | 2.00 | 2.00 |
| 1625 | Ti–Pb | 4.17 | 7.9 | 5.45 | 2.00 | 2.00 |
| 300 | Ge–Ge | 5.03 | 3.5 | 5.45 | 1.33 | 1.33 |
| 625 | Ge–Ge | 5.03 | 2.9 | 5.45 | 1.34 | 1.34 |
| 950 | Ge–Ge | 5.08 | 2.8 | 5.45 | 1.31 | 1.31 |
| 300 | Ge–Zr | 3.88 | 27.5 | 4.25 | 2.00 | 3.00 |
| 625 | Ge–Zr | 3.88 | 21.7 | 4.35 | 2.00 | 3.00 |
| 950 | Ge–Zr | 3.88 | 17.4 | 4.70 | 2.00 | 3.00 |
| 1300 | Ge–Zr | 3.88 | 16.0 | 5.05 | 2.00 | 3.00 |
| 1625 | Ge–Zr | 3.88 | 12.6 | 5.15 | 2.00 | 3.00 |
| 625 | Ge–Ba | 3.38 | 5.5 | 4.65 | 8.00 | 2.00 |
| 950 | Ge–Ba | 3.43 | 5.3 | 4.80 | 8.00 | 2.00 |
| 1300 | Ge–Ba | 3.48 | 4.5 | 5.00 | 8.00 | 2.00 |
| 1625 | Ge–Ba | 3.53 | 4.4 | 5.30 | 8.00 | 2.00 |
| 300 | Zr–Ba | 3.68 | 11.9 | 4.35 | 8.00 | 1.33 |
| 625 | Zr–Ba | 3.73 | 9.2 | 4.45 | 8.00 | 1.33 |
| 950 | Zr–Ba | 3.73 | 7.7 | 4.70 | 8.00 | 1.33 |
| 1300 | Zr–Ba | 3.73 | 6.7 | 4.90 | 8.00 | 1.33 |
| 1625 | Zr–Ba | 3.73 | 5.9 | 5.10 | 8.00 | 1.33 |
| 300 | Zr–Pb | 4.17 | 24.2 | 4.55 | 2.00 | 2.00 |
| 625 | Zr–Pb | 4.17 | 17.8 | 4.65 | 2.00 | 2.00 |
| 950 | Zr–Pb | 4.17 | 13.1 | 4.75 | 2.00 | 2.00 |
| 1300 | Zr–Pb | 4.23 | 11.3 | 5.10 | 2.00 | 2.00 |
| 1625 | Zr–Pb | 4.23 | 9.7 | 5.30 | 2.00 | 2.00 |
| 300 | Ba–Ba | 4.08 | 3.0 | 4.95 | 6.00 | 6.00 |
| 625 | Ba–Ba | 4.28 | 2.5 | 5.00 | 6.00 | 6.00 |
| 950 | Ba–Ba | 4.23 | 2.4 | 5.00 | 5.99 | 5.99 |
| 1300 | Ba–Ba | 4.12 | 2.4 | 5.10 | 6.06 | 6.06 |
| 1625 | Ba–Ba | 4.12 | 2.2 | 5.10 | 6.04 | 6.04 |
| 300 | Ba–Pb | 3.62 | 10.4 | 4.40 | 1.33 | 8.00 |
| 625 | Ba–Pb | 3.68 | 8.7 | 4.55 | 1.33 | 8.00 |
| 950 | Ba–Pb | 3.68 | 7.2 | 4.70 | 1.33 | 8.00 |
| 1300 | Ba–Pb | 3.68 | 7.1 | 4.80 | 1.33 | 8.00 |
| 1625 | Ba–Pb | 3.78 | 5.7 | 4.90 | 1.33 | 8.00 |

### Vibrational spectra

Each element's spectrum is the power of the Fourier transform of its velocities, in overlapping windows of 4 ps, with the frequencies corrected for the time step. For comparison the 1440 harmonic modes of the same box were found at 0 K by finite displacements, up to 31.1 THz, and none is imaginary beyond 0.3i THz. The difference between the two is from expansion and anharmonic motion.

The spectrum of O in 1/THz, smoothed by a Gaussian of σ = 0.30 THz, up to 35.8 THz and without the empty rows:

| THz | Harmonic | 300 K | 625 K | 950 K | 1300 K | 1625 K |
| --- | --- | --- | --- | --- | --- | --- |
| 0.25 | 0.001 | 0.000 | 0.000 | 0.000 | 0.000 | 0.000 |
| 0.75 | 0.000 | 0.001 | 0.001 | 0.001 | 0.002 | 0.003 |
| 1.25 | 0.006 | 0.006 | 0.006 | 0.006 | 0.007 | 0.009 |
| 1.75 | 0.013 | 0.014 | 0.013 | 0.012 | 0.013 | 0.015 |
| 2.25 | 0.016 | 0.018 | 0.017 | 0.018 | 0.019 | 0.022 |
| 2.75 | 0.021 | 0.022 | 0.020 | 0.023 | 0.025 | 0.029 |
| 3.25 | 0.027 | 0.028 | 0.027 | 0.032 | 0.035 | 0.039 |
| 3.75 | 0.035 | 0.036 | 0.040 | 0.045 | 0.050 | 0.052 |
| 4.25 | 0.047 | 0.047 | 0.053 | 0.059 | 0.064 | 0.064 |
| 4.75 | 0.064 | 0.067 | 0.068 | 0.071 | 0.073 | 0.075 |
| 5.25 | 0.077 | 0.082 | 0.078 | 0.078 | 0.079 | 0.078 |
| 5.75 | 0.084 | 0.087 | 0.084 | 0.081 | 0.078 | 0.075 |
| 6.25 | 0.082 | 0.078 | 0.079 | 0.076 | 0.074 | 0.071 |
| 6.75 | 0.074 | 0.073 | 0.072 | 0.071 | 0.069 | 0.069 |
| 7.25 | 0.075 | 0.076 | 0.071 | 0.068 | 0.067 | 0.069 |
| 7.75 | 0.073 | 0.075 | 0.072 | 0.069 | 0.070 | 0.070 |
| 8.25 | 0.075 | 0.075 | 0.072 | 0.069 | 0.070 | 0.069 |
| 8.75 | 0.064 | 0.068 | 0.067 | 0.066 | 0.066 | 0.066 |
| 9.25 | 0.061 | 0.064 | 0.064 | 0.064 | 0.065 | 0.063 |
| 9.75 | 0.073 | 0.068 | 0.067 | 0.063 | 0.066 | 0.062 |
| 10.25 | 0.065 | 0.063 | 0.061 | 0.059 | 0.063 | 0.062 |
| 10.75 | 0.050 | 0.057 | 0.058 | 0.057 | 0.060 | 0.060 |
| 11.25 | 0.060 | 0.063 | 0.060 | 0.059 | 0.060 | 0.059 |
| 11.75 | 0.050 | 0.056 | 0.056 | 0.058 | 0.056 | 0.057 |
| 12.25 | 0.052 | 0.052 | 0.053 | 0.054 | 0.050 | 0.050 |
| 12.75 | 0.051 | 0.046 | 0.045 | 0.045 | 0.041 | 0.041 |
| 13.25 | 0.034 | 0.032 | 0.032 | 0.032 | 0.032 | 0.034 |
| 13.75 | 0.021 | 0.026 | 0.030 | 0.032 | 0.032 | 0.036 |
| 14.25 | 0.045 | 0.039 | 0.039 | 0.038 | 0.038 | 0.038 |
| 14.75 | 0.029 | 0.029 | 0.030 | 0.031 | 0.033 | 0.033 |
| 15.25 | 0.018 | 0.019 | 0.022 | 0.027 | 0.029 | 0.031 |
| 15.75 | 0.019 | 0.020 | 0.025 | 0.029 | 0.029 | 0.028 |
| 16.25 | 0.023 | 0.024 | 0.026 | 0.025 | 0.024 | 0.022 |
| 16.75 | 0.022 | 0.022 | 0.020 | 0.019 | 0.018 | 0.018 |
| 17.25 | 0.021 | 0.018 | 0.016 | 0.016 | 0.015 | 0.016 |
| 17.75 | 0.018 | 0.014 | 0.015 | 0.014 | 0.014 | 0.016 |
| 18.25 | 0.010 | 0.013 | 0.013 | 0.014 | 0.015 | 0.016 |
| 18.75 | 0.011 | 0.012 | 0.014 | 0.015 | 0.016 | 0.017 |
| 19.25 | 0.015 | 0.013 | 0.017 | 0.018 | 0.018 | 0.017 |
| 19.75 | 0.019 | 0.020 | 0.021 | 0.019 | 0.017 | 0.017 |
| 20.25 | 0.025 | 0.023 | 0.020 | 0.017 | 0.016 | 0.017 |
| 20.75 | 0.026 | 0.020 | 0.017 | 0.017 | 0.017 | 0.017 |
| 21.25 | 0.015 | 0.015 | 0.017 | 0.018 | 0.018 | 0.019 |
| 21.75 | 0.015 | 0.016 | 0.018 | 0.018 | 0.020 | 0.020 |
| 22.25 | 0.015 | 0.016 | 0.018 | 0.020 | 0.022 | 0.022 |
| 22.75 | 0.014 | 0.018 | 0.021 | 0.023 | 0.024 | 0.023 |
| 23.25 | 0.021 | 0.023 | 0.025 | 0.027 | 0.027 | 0.026 |
| 23.75 | 0.028 | 0.027 | 0.031 | 0.031 | 0.030 | 0.028 |
| 24.25 | 0.035 | 0.036 | 0.036 | 0.031 | 0.028 | 0.026 |
| 24.75 | 0.039 | 0.033 | 0.029 | 0.029 | 0.025 | 0.023 |
| 25.25 | 0.023 | 0.028 | 0.028 | 0.025 | 0.022 | 0.019 |
| 25.75 | 0.027 | 0.029 | 0.025 | 0.019 | 0.018 | 0.016 |
| 26.25 | 0.031 | 0.026 | 0.022 | 0.018 | 0.015 | 0.013 |
| 26.75 | 0.036 | 0.025 | 0.018 | 0.014 | 0.011 | 0.010 |
| 27.25 | 0.019 | 0.011 | 0.009 | 0.007 | 0.007 | 0.007 |
| 27.75 | 0.002 | 0.003 | 0.004 | 0.004 | 0.005 | 0.006 |
| 28.25 | 0.000 | 0.002 | 0.003 | 0.004 | 0.005 | 0.006 |
| 28.75 | 0.000 | 0.001 | 0.002 | 0.004 | 0.005 | 0.006 |
| 29.25 | 0.000 | 0.002 | 0.004 | 0.005 | 0.006 | 0.006 |
| 29.75 | 0.004 | 0.006 | 0.006 | 0.007 | 0.006 | 0.006 |
| 30.25 | 0.008 | 0.007 | 0.008 | 0.007 | 0.005 | 0.005 |
| 30.75 | 0.010 | 0.007 | 0.006 | 0.005 | 0.003 | 0.003 |
| 31.25 | 0.006 | 0.003 | 0.002 | 0.002 | 0.002 | 0.002 |
| 31.75 | 0.001 | 0.001 | 0.001 | 0.001 | 0.001 | 0.001 |
| 32.25 | 0.000 | 0.000 | 0.001 | 0.001 | 0.001 | 0.001 |
| 32.75 | 0.000 | 0.000 | 0.000 | 0.001 | 0.001 | 0.001 |
| 33.25 | 0.000 | 0.000 | 0.000 | 0.001 | 0.001 | 0.001 |
| 33.75 | 0.000 | 0.000 | 0.000 | 0.000 | 0.001 | 0.001 |
| 34.25 | 0.000 | 0.000 | 0.000 | 0.000 | 0.000 | 0.001 |
| 34.75 | 0.000 | 0.000 | 0.000 | 0.000 | 0.000 | 0.001 |

The spectrum of Si in 1/THz, smoothed by a Gaussian of σ = 0.30 THz, up to 35.8 THz and without the empty rows:

| THz | Harmonic | 300 K | 625 K | 950 K | 1300 K | 1625 K |
| --- | --- | --- | --- | --- | --- | --- |
| 0.25 | 0.001 | 0.000 | 0.000 | 0.000 | 0.000 | 0.000 |
| 0.75 | 0.000 | 0.001 | 0.001 | 0.001 | 0.002 | 0.003 |
| 1.25 | 0.006 | 0.008 | 0.007 | 0.008 | 0.008 | 0.009 |
| 1.75 | 0.013 | 0.015 | 0.013 | 0.013 | 0.014 | 0.014 |
| 2.25 | 0.014 | 0.017 | 0.016 | 0.017 | 0.017 | 0.019 |
| 2.75 | 0.015 | 0.018 | 0.016 | 0.018 | 0.020 | 0.022 |
| 3.25 | 0.017 | 0.021 | 0.018 | 0.020 | 0.024 | 0.026 |
| 3.75 | 0.021 | 0.023 | 0.023 | 0.025 | 0.031 | 0.030 |
| 4.25 | 0.023 | 0.025 | 0.028 | 0.030 | 0.036 | 0.037 |
| 4.75 | 0.026 | 0.032 | 0.040 | 0.041 | 0.047 | 0.050 |
| 5.25 | 0.043 | 0.054 | 0.053 | 0.057 | 0.057 | 0.058 |
| 5.75 | 0.056 | 0.066 | 0.060 | 0.062 | 0.061 | 0.058 |
| 6.25 | 0.057 | 0.058 | 0.058 | 0.058 | 0.057 | 0.054 |
| 6.75 | 0.054 | 0.054 | 0.055 | 0.050 | 0.048 | 0.043 |
| 7.25 | 0.062 | 0.057 | 0.050 | 0.041 | 0.038 | 0.035 |
| 7.75 | 0.048 | 0.044 | 0.037 | 0.030 | 0.030 | 0.030 |
| 8.25 | 0.028 | 0.030 | 0.027 | 0.025 | 0.025 | 0.025 |
| 8.75 | 0.022 | 0.024 | 0.022 | 0.021 | 0.022 | 0.021 |
| 9.25 | 0.016 | 0.018 | 0.018 | 0.017 | 0.018 | 0.018 |
| 9.75 | 0.014 | 0.015 | 0.015 | 0.014 | 0.016 | 0.015 |
| 10.25 | 0.011 | 0.012 | 0.013 | 0.013 | 0.015 | 0.014 |
| 10.75 | 0.009 | 0.012 | 0.013 | 0.014 | 0.015 | 0.014 |
| 11.25 | 0.012 | 0.015 | 0.015 | 0.016 | 0.016 | 0.016 |
| 11.75 | 0.014 | 0.018 | 0.018 | 0.019 | 0.019 | 0.020 |
| 12.25 | 0.021 | 0.022 | 0.021 | 0.022 | 0.020 | 0.021 |
| 12.75 | 0.020 | 0.021 | 0.020 | 0.021 | 0.021 | 0.023 |
| 13.25 | 0.015 | 0.018 | 0.022 | 0.025 | 0.029 | 0.035 |
| 13.75 | 0.042 | 0.057 | 0.061 | 0.068 | 0.062 | 0.070 |
| 14.25 | 0.141 | 0.133 | 0.116 | 0.109 | 0.096 | 0.091 |
| 14.75 | 0.093 | 0.086 | 0.079 | 0.076 | 0.078 | 0.080 |
| 15.25 | 0.035 | 0.044 | 0.053 | 0.067 | 0.077 | 0.084 |
| 15.75 | 0.060 | 0.075 | 0.090 | 0.093 | 0.088 | 0.075 |
| 16.25 | 0.135 | 0.097 | 0.092 | 0.073 | 0.058 | 0.045 |
| 16.75 | 0.065 | 0.044 | 0.041 | 0.031 | 0.028 | 0.025 |
| 17.25 | 0.010 | 0.012 | 0.014 | 0.014 | 0.015 | 0.015 |
| 17.75 | 0.002 | 0.006 | 0.009 | 0.010 | 0.011 | 0.013 |
| 18.25 | 0.003 | 0.006 | 0.007 | 0.008 | 0.010 | 0.012 |
| 18.75 | 0.006 | 0.006 | 0.007 | 0.007 | 0.010 | 0.012 |
| 19.25 | 0.007 | 0.004 | 0.006 | 0.007 | 0.009 | 0.012 |
| 19.75 | 0.003 | 0.004 | 0.005 | 0.007 | 0.010 | 0.014 |
| 20.25 | 0.002 | 0.003 | 0.006 | 0.008 | 0.012 | 0.015 |
| 20.75 | 0.001 | 0.003 | 0.007 | 0.010 | 0.015 | 0.018 |
| 21.25 | 0.002 | 0.005 | 0.011 | 0.013 | 0.018 | 0.021 |
| 21.75 | 0.004 | 0.008 | 0.014 | 0.016 | 0.022 | 0.025 |
| 22.25 | 0.008 | 0.012 | 0.016 | 0.020 | 0.026 | 0.027 |
| 22.75 | 0.015 | 0.015 | 0.020 | 0.025 | 0.030 | 0.030 |
| 23.25 | 0.013 | 0.018 | 0.029 | 0.033 | 0.033 | 0.031 |
| 23.75 | 0.015 | 0.029 | 0.037 | 0.036 | 0.035 | 0.033 |
| 24.25 | 0.035 | 0.043 | 0.040 | 0.038 | 0.037 | 0.032 |
| 24.75 | 0.047 | 0.045 | 0.045 | 0.042 | 0.035 | 0.030 |
| 25.25 | 0.041 | 0.053 | 0.050 | 0.037 | 0.032 | 0.028 |
| 25.75 | 0.058 | 0.052 | 0.039 | 0.030 | 0.031 | 0.031 |
| 26.25 | 0.055 | 0.046 | 0.042 | 0.039 | 0.034 | 0.034 |
| 26.75 | 0.077 | 0.064 | 0.047 | 0.038 | 0.030 | 0.030 |
| 27.25 | 0.059 | 0.034 | 0.024 | 0.021 | 0.022 | 0.026 |
| 27.75 | 0.008 | 0.009 | 0.011 | 0.015 | 0.020 | 0.027 |
| 28.25 | 0.000 | 0.005 | 0.009 | 0.016 | 0.027 | 0.033 |
| 28.75 | 0.000 | 0.005 | 0.013 | 0.026 | 0.039 | 0.042 |
| 29.25 | 0.002 | 0.018 | 0.033 | 0.046 | 0.051 | 0.051 |
| 29.75 | 0.040 | 0.059 | 0.063 | 0.070 | 0.059 | 0.051 |
| 30.25 | 0.087 | 0.076 | 0.079 | 0.075 | 0.049 | 0.039 |
| 30.75 | 0.114 | 0.076 | 0.063 | 0.046 | 0.028 | 0.021 |
| 31.25 | 0.070 | 0.034 | 0.022 | 0.016 | 0.013 | 0.011 |
| 31.75 | 0.006 | 0.005 | 0.006 | 0.006 | 0.007 | 0.007 |
| 32.25 | 0.000 | 0.002 | 0.003 | 0.004 | 0.004 | 0.005 |
| 32.75 | 0.000 | 0.001 | 0.002 | 0.002 | 0.003 | 0.004 |
| 33.25 | 0.000 | 0.001 | 0.001 | 0.002 | 0.003 | 0.003 |
| 33.75 | 0.000 | 0.001 | 0.001 | 0.002 | 0.002 | 0.002 |
| 34.25 | 0.000 | 0.000 | 0.001 | 0.001 | 0.002 | 0.002 |
| 34.75 | 0.000 | 0.000 | 0.001 | 0.001 | 0.001 | 0.002 |
| 35.25 | 0.000 | 0.000 | 0.001 | 0.001 | 0.001 | 0.001 |
| 35.75 | 0.000 | 0.000 | 0.001 | 0.001 | 0.001 | 0.001 |

The spectrum of Ti in 1/THz, smoothed by a Gaussian of σ = 0.30 THz, up to 35.8 THz and without the empty rows:

| THz | Harmonic | 300 K | 625 K | 950 K | 1300 K | 1625 K |
| --- | --- | --- | --- | --- | --- | --- |
| 0.25 | 0.002 | 0.000 | 0.000 | 0.000 | 0.001 | 0.001 |
| 0.75 | 0.001 | 0.003 | 0.003 | 0.004 | 0.006 | 0.008 |
| 1.25 | 0.013 | 0.018 | 0.021 | 0.019 | 0.022 | 0.029 |
| 1.75 | 0.032 | 0.038 | 0.041 | 0.039 | 0.044 | 0.053 |
| 2.25 | 0.047 | 0.049 | 0.052 | 0.056 | 0.059 | 0.064 |
| 2.75 | 0.047 | 0.047 | 0.049 | 0.053 | 0.054 | 0.058 |
| 3.25 | 0.037 | 0.036 | 0.038 | 0.043 | 0.045 | 0.054 |
| 3.75 | 0.032 | 0.034 | 0.040 | 0.047 | 0.052 | 0.062 |
| 4.25 | 0.049 | 0.051 | 0.059 | 0.067 | 0.074 | 0.079 |
| 4.75 | 0.083 | 0.088 | 0.090 | 0.102 | 0.103 | 0.114 |
| 5.25 | 0.120 | 0.129 | 0.126 | 0.136 | 0.134 | 0.136 |
| 5.75 | 0.148 | 0.157 | 0.144 | 0.134 | 0.133 | 0.121 |
| 6.25 | 0.126 | 0.119 | 0.112 | 0.106 | 0.104 | 0.097 |
| 6.75 | 0.068 | 0.073 | 0.078 | 0.081 | 0.080 | 0.083 |
| 7.25 | 0.059 | 0.064 | 0.067 | 0.065 | 0.069 | 0.077 |
| 7.75 | 0.049 | 0.054 | 0.064 | 0.067 | 0.076 | 0.077 |
| 8.25 | 0.042 | 0.057 | 0.073 | 0.081 | 0.084 | 0.077 |
| 8.75 | 0.066 | 0.098 | 0.096 | 0.092 | 0.079 | 0.069 |
| 9.25 | 0.135 | 0.119 | 0.091 | 0.080 | 0.070 | 0.057 |
| 9.75 | 0.118 | 0.087 | 0.074 | 0.066 | 0.060 | 0.049 |
| 10.25 | 0.072 | 0.063 | 0.058 | 0.049 | 0.049 | 0.043 |
| 10.75 | 0.051 | 0.053 | 0.049 | 0.041 | 0.041 | 0.037 |
| 11.25 | 0.057 | 0.050 | 0.042 | 0.039 | 0.036 | 0.035 |
| 11.75 | 0.039 | 0.038 | 0.036 | 0.038 | 0.034 | 0.034 |
| 12.25 | 0.044 | 0.039 | 0.038 | 0.039 | 0.035 | 0.033 |
| 12.75 | 0.050 | 0.038 | 0.035 | 0.033 | 0.031 | 0.030 |
| 13.25 | 0.029 | 0.025 | 0.025 | 0.023 | 0.023 | 0.024 |
| 13.75 | 0.009 | 0.013 | 0.017 | 0.016 | 0.017 | 0.017 |
| 14.25 | 0.011 | 0.012 | 0.013 | 0.013 | 0.015 | 0.015 |
| 14.75 | 0.007 | 0.009 | 0.011 | 0.011 | 0.012 | 0.013 |
| 15.25 | 0.007 | 0.007 | 0.010 | 0.010 | 0.011 | 0.012 |
| 15.75 | 0.006 | 0.007 | 0.010 | 0.009 | 0.010 | 0.011 |
| 16.25 | 0.006 | 0.010 | 0.010 | 0.009 | 0.010 | 0.010 |
| 16.75 | 0.013 | 0.011 | 0.009 | 0.009 | 0.009 | 0.010 |
| 17.25 | 0.013 | 0.009 | 0.008 | 0.008 | 0.008 | 0.009 |
| 17.75 | 0.005 | 0.006 | 0.007 | 0.007 | 0.008 | 0.009 |
| 18.25 | 0.002 | 0.005 | 0.006 | 0.007 | 0.008 | 0.010 |
| 18.75 | 0.004 | 0.005 | 0.007 | 0.008 | 0.009 | 0.011 |
| 19.25 | 0.006 | 0.006 | 0.008 | 0.010 | 0.011 | 0.013 |
| 19.75 | 0.009 | 0.010 | 0.012 | 0.012 | 0.014 | 0.015 |
| 20.25 | 0.013 | 0.014 | 0.016 | 0.017 | 0.018 | 0.018 |
| 20.75 | 0.019 | 0.022 | 0.024 | 0.025 | 0.023 | 0.022 |
| 21.25 | 0.034 | 0.033 | 0.033 | 0.032 | 0.028 | 0.025 |
| 21.75 | 0.056 | 0.041 | 0.037 | 0.033 | 0.030 | 0.025 |
| 22.25 | 0.038 | 0.030 | 0.030 | 0.027 | 0.027 | 0.023 |
| 22.75 | 0.013 | 0.019 | 0.021 | 0.022 | 0.022 | 0.021 |
| 23.25 | 0.018 | 0.018 | 0.017 | 0.020 | 0.020 | 0.018 |
| 23.75 | 0.021 | 0.018 | 0.021 | 0.019 | 0.021 | 0.018 |
| 24.25 | 0.024 | 0.021 | 0.023 | 0.021 | 0.019 | 0.017 |
| 24.75 | 0.025 | 0.020 | 0.017 | 0.018 | 0.016 | 0.014 |
| 25.25 | 0.012 | 0.012 | 0.010 | 0.011 | 0.010 | 0.010 |
| 25.75 | 0.005 | 0.006 | 0.006 | 0.006 | 0.006 | 0.006 |
| 26.25 | 0.003 | 0.003 | 0.003 | 0.003 | 0.004 | 0.004 |
| 26.75 | 0.001 | 0.002 | 0.002 | 0.002 | 0.003 | 0.003 |
| 27.25 | 0.001 | 0.001 | 0.001 | 0.001 | 0.002 | 0.002 |
| 27.75 | 0.000 | 0.000 | 0.001 | 0.001 | 0.001 | 0.002 |
| 28.25 | 0.000 | 0.000 | 0.001 | 0.001 | 0.001 | 0.001 |
| 28.75 | 0.000 | 0.000 | 0.001 | 0.001 | 0.001 | 0.001 |
| 29.25 | 0.000 | 0.000 | 0.001 | 0.001 | 0.001 | 0.001 |
| 29.75 | 0.000 | 0.000 | 0.001 | 0.001 | 0.001 | 0.001 |
| 30.25 | 0.000 | 0.000 | 0.001 | 0.001 | 0.001 | 0.001 |
| 30.75 | 0.000 | 0.000 | 0.000 | 0.000 | 0.001 | 0.001 |
| 31.25 | 0.000 | 0.000 | 0.000 | 0.000 | 0.001 | 0.001 |
| 31.75 | 0.000 | 0.000 | 0.000 | 0.000 | 0.000 | 0.001 |

The spectrum of Ge in 1/THz, smoothed by a Gaussian of σ = 0.30 THz, up to 35.8 THz and without the empty rows:

| THz | Harmonic | 300 K | 625 K | 950 K | 1300 K | 1625 K |
| --- | --- | --- | --- | --- | --- | --- |
| 0.25 | 0.003 | 0.000 | 0.000 | 0.001 | 0.001 | 0.002 |
| 0.75 | 0.001 | 0.002 | 0.002 | 0.004 | 0.007 | 0.011 |
| 1.25 | 0.014 | 0.016 | 0.015 | 0.019 | 0.022 | 0.029 |
| 1.75 | 0.032 | 0.037 | 0.034 | 0.036 | 0.039 | 0.047 |
| 2.25 | 0.044 | 0.049 | 0.048 | 0.053 | 0.054 | 0.061 |
| 2.75 | 0.058 | 0.061 | 0.057 | 0.067 | 0.064 | 0.069 |
| 3.25 | 0.062 | 0.064 | 0.063 | 0.071 | 0.074 | 0.082 |
| 3.75 | 0.082 | 0.081 | 0.090 | 0.097 | 0.113 | 0.119 |
| 4.25 | 0.119 | 0.117 | 0.126 | 0.134 | 0.146 | 0.145 |
| 4.75 | 0.147 | 0.148 | 0.148 | 0.146 | 0.146 | 0.143 |
| 5.25 | 0.136 | 0.140 | 0.136 | 0.134 | 0.126 | 0.121 |
| 5.75 | 0.115 | 0.116 | 0.122 | 0.116 | 0.109 | 0.103 |
| 6.25 | 0.110 | 0.099 | 0.109 | 0.099 | 0.091 | 0.086 |
| 6.75 | 0.103 | 0.091 | 0.087 | 0.078 | 0.073 | 0.072 |
| 7.25 | 0.079 | 0.076 | 0.068 | 0.063 | 0.064 | 0.063 |
| 7.75 | 0.062 | 0.064 | 0.060 | 0.058 | 0.058 | 0.056 |
| 8.25 | 0.051 | 0.051 | 0.053 | 0.052 | 0.056 | 0.051 |
| 8.75 | 0.035 | 0.046 | 0.049 | 0.051 | 0.052 | 0.050 |
| 9.25 | 0.048 | 0.052 | 0.049 | 0.052 | 0.053 | 0.051 |
| 9.75 | 0.053 | 0.051 | 0.052 | 0.052 | 0.055 | 0.053 |
| 10.25 | 0.052 | 0.052 | 0.054 | 0.052 | 0.053 | 0.054 |
| 10.75 | 0.061 | 0.063 | 0.062 | 0.054 | 0.056 | 0.056 |
| 11.25 | 0.070 | 0.071 | 0.065 | 0.058 | 0.060 | 0.055 |
| 11.75 | 0.057 | 0.062 | 0.058 | 0.060 | 0.053 | 0.050 |
| 12.25 | 0.057 | 0.054 | 0.050 | 0.054 | 0.043 | 0.040 |
| 12.75 | 0.046 | 0.041 | 0.037 | 0.039 | 0.031 | 0.030 |
| 13.25 | 0.029 | 0.023 | 0.021 | 0.021 | 0.019 | 0.018 |
| 13.75 | 0.008 | 0.009 | 0.009 | 0.010 | 0.010 | 0.011 |
| 14.25 | 0.003 | 0.005 | 0.005 | 0.006 | 0.007 | 0.007 |
| 14.75 | 0.002 | 0.003 | 0.004 | 0.005 | 0.005 | 0.006 |
| 15.25 | 0.001 | 0.002 | 0.003 | 0.004 | 0.005 | 0.006 |
| 15.75 | 0.001 | 0.002 | 0.003 | 0.003 | 0.004 | 0.005 |
| 16.25 | 0.001 | 0.002 | 0.003 | 0.003 | 0.004 | 0.005 |
| 16.75 | 0.001 | 0.002 | 0.003 | 0.003 | 0.004 | 0.005 |
| 17.25 | 0.002 | 0.002 | 0.003 | 0.004 | 0.005 | 0.006 |
| 17.75 | 0.001 | 0.002 | 0.003 | 0.004 | 0.006 | 0.008 |
| 18.25 | 0.001 | 0.002 | 0.004 | 0.006 | 0.008 | 0.009 |
| 18.75 | 0.001 | 0.003 | 0.006 | 0.009 | 0.011 | 0.011 |
| 19.25 | 0.003 | 0.008 | 0.012 | 0.013 | 0.012 | 0.012 |
| 19.75 | 0.014 | 0.016 | 0.016 | 0.014 | 0.012 | 0.012 |
| 20.25 | 0.022 | 0.018 | 0.015 | 0.012 | 0.011 | 0.012 |
| 20.75 | 0.019 | 0.014 | 0.011 | 0.011 | 0.011 | 0.012 |
| 21.25 | 0.009 | 0.008 | 0.011 | 0.011 | 0.012 | 0.013 |
| 21.75 | 0.007 | 0.008 | 0.011 | 0.012 | 0.014 | 0.015 |
| 22.25 | 0.008 | 0.010 | 0.014 | 0.016 | 0.018 | 0.016 |
| 22.75 | 0.012 | 0.018 | 0.022 | 0.022 | 0.021 | 0.018 |
| 23.25 | 0.029 | 0.030 | 0.026 | 0.025 | 0.022 | 0.021 |
| 23.75 | 0.040 | 0.030 | 0.027 | 0.026 | 0.023 | 0.020 |
| 24.25 | 0.029 | 0.029 | 0.027 | 0.020 | 0.016 | 0.014 |
| 24.75 | 0.027 | 0.021 | 0.016 | 0.013 | 0.010 | 0.008 |
| 25.25 | 0.013 | 0.010 | 0.008 | 0.007 | 0.006 | 0.005 |
| 25.75 | 0.005 | 0.005 | 0.005 | 0.004 | 0.004 | 0.004 |
| 26.25 | 0.003 | 0.004 | 0.003 | 0.003 | 0.003 | 0.003 |
| 26.75 | 0.004 | 0.003 | 0.002 | 0.002 | 0.002 | 0.002 |
| 27.25 | 0.002 | 0.001 | 0.002 | 0.001 | 0.002 | 0.002 |
| 27.75 | 0.000 | 0.001 | 0.001 | 0.001 | 0.001 | 0.001 |
| 28.25 | 0.000 | 0.000 | 0.001 | 0.001 | 0.001 | 0.001 |
| 28.75 | 0.000 | 0.000 | 0.001 | 0.001 | 0.001 | 0.001 |
| 29.25 | 0.000 | 0.000 | 0.001 | 0.001 | 0.001 | 0.001 |
| 29.75 | 0.000 | 0.000 | 0.000 | 0.001 | 0.001 | 0.001 |
| 30.25 | 0.000 | 0.000 | 0.000 | 0.001 | 0.001 | 0.001 |
| 30.75 | 0.000 | 0.000 | 0.000 | 0.000 | 0.001 | 0.001 |
| 31.25 | 0.000 | 0.000 | 0.000 | 0.000 | 0.000 | 0.001 |

The spectrum of Zr in 1/THz, smoothed by a Gaussian of σ = 0.30 THz, up to 35.8 THz and without the empty rows:

| THz | Harmonic | 300 K | 625 K | 950 K | 1300 K | 1625 K |
| --- | --- | --- | --- | --- | --- | --- |
| 0.25 | 0.003 | 0.000 | 0.000 | 0.000 | 0.000 | 0.001 |
| 0.75 | 0.001 | 0.002 | 0.002 | 0.004 | 0.005 | 0.008 |
| 1.25 | 0.014 | 0.017 | 0.016 | 0.019 | 0.021 | 0.025 |
| 1.75 | 0.029 | 0.032 | 0.030 | 0.031 | 0.034 | 0.036 |
| 2.25 | 0.033 | 0.037 | 0.037 | 0.040 | 0.045 | 0.049 |
| 2.75 | 0.048 | 0.056 | 0.052 | 0.063 | 0.067 | 0.078 |
| 3.25 | 0.083 | 0.089 | 0.090 | 0.093 | 0.097 | 0.105 |
| 3.75 | 0.118 | 0.107 | 0.119 | 0.109 | 0.124 | 0.121 |
| 4.25 | 0.113 | 0.104 | 0.111 | 0.107 | 0.121 | 0.112 |
| 4.75 | 0.095 | 0.092 | 0.096 | 0.097 | 0.103 | 0.108 |
| 5.25 | 0.078 | 0.080 | 0.084 | 0.091 | 0.101 | 0.113 |
| 5.75 | 0.074 | 0.081 | 0.084 | 0.101 | 0.114 | 0.121 |
| 6.25 | 0.070 | 0.078 | 0.088 | 0.116 | 0.132 | 0.134 |
| 6.75 | 0.083 | 0.097 | 0.116 | 0.137 | 0.150 | 0.155 |
| 7.25 | 0.119 | 0.154 | 0.166 | 0.171 | 0.167 | 0.170 |
| 7.75 | 0.209 | 0.205 | 0.205 | 0.185 | 0.158 | 0.149 |
| 8.25 | 0.228 | 0.202 | 0.185 | 0.160 | 0.123 | 0.105 |
| 8.75 | 0.179 | 0.164 | 0.131 | 0.110 | 0.090 | 0.074 |
| 9.25 | 0.105 | 0.093 | 0.078 | 0.066 | 0.062 | 0.051 |
| 9.75 | 0.050 | 0.045 | 0.045 | 0.042 | 0.042 | 0.037 |
| 10.25 | 0.030 | 0.029 | 0.031 | 0.031 | 0.030 | 0.031 |
| 10.75 | 0.027 | 0.031 | 0.033 | 0.029 | 0.029 | 0.028 |
| 11.25 | 0.036 | 0.038 | 0.035 | 0.030 | 0.029 | 0.026 |
| 11.75 | 0.031 | 0.034 | 0.030 | 0.029 | 0.025 | 0.024 |
| 12.25 | 0.028 | 0.029 | 0.025 | 0.026 | 0.021 | 0.021 |
| 12.75 | 0.025 | 0.022 | 0.020 | 0.020 | 0.016 | 0.015 |
| 13.25 | 0.016 | 0.013 | 0.012 | 0.011 | 0.011 | 0.011 |
| 13.75 | 0.005 | 0.006 | 0.007 | 0.007 | 0.008 | 0.009 |
| 14.25 | 0.006 | 0.007 | 0.007 | 0.007 | 0.007 | 0.008 |
| 14.75 | 0.007 | 0.006 | 0.006 | 0.006 | 0.006 | 0.007 |
| 15.25 | 0.002 | 0.003 | 0.004 | 0.005 | 0.005 | 0.007 |
| 15.75 | 0.002 | 0.003 | 0.005 | 0.006 | 0.006 | 0.007 |
| 16.25 | 0.005 | 0.006 | 0.007 | 0.007 | 0.006 | 0.006 |
| 16.75 | 0.007 | 0.006 | 0.006 | 0.006 | 0.005 | 0.005 |
| 17.25 | 0.004 | 0.004 | 0.004 | 0.004 | 0.004 | 0.004 |
| 17.75 | 0.004 | 0.003 | 0.004 | 0.003 | 0.003 | 0.003 |
| 18.25 | 0.003 | 0.003 | 0.003 | 0.003 | 0.003 | 0.003 |
| 18.75 | 0.003 | 0.003 | 0.003 | 0.002 | 0.002 | 0.003 |
| 19.25 | 0.004 | 0.002 | 0.002 | 0.002 | 0.002 | 0.002 |
| 19.75 | 0.002 | 0.001 | 0.001 | 0.001 | 0.002 | 0.002 |
| 20.25 | 0.001 | 0.001 | 0.001 | 0.001 | 0.002 | 0.002 |
| 20.75 | 0.001 | 0.001 | 0.001 | 0.001 | 0.001 | 0.002 |
| 21.25 | 0.001 | 0.001 | 0.001 | 0.001 | 0.001 | 0.002 |
| 21.75 | 0.000 | 0.001 | 0.001 | 0.001 | 0.001 | 0.002 |
| 22.25 | 0.001 | 0.001 | 0.001 | 0.001 | 0.002 | 0.002 |
| 22.75 | 0.001 | 0.001 | 0.001 | 0.002 | 0.002 | 0.002 |
| 23.25 | 0.001 | 0.001 | 0.001 | 0.002 | 0.002 | 0.002 |
| 23.75 | 0.001 | 0.001 | 0.002 | 0.002 | 0.002 | 0.002 |
| 24.25 | 0.002 | 0.002 | 0.002 | 0.002 | 0.002 | 0.002 |
| 24.75 | 0.003 | 0.002 | 0.002 | 0.002 | 0.002 | 0.001 |
| 25.25 | 0.002 | 0.002 | 0.002 | 0.002 | 0.001 | 0.001 |
| 25.75 | 0.002 | 0.002 | 0.001 | 0.001 | 0.001 | 0.001 |
| 26.25 | 0.001 | 0.001 | 0.001 | 0.001 | 0.001 | 0.001 |
| 26.75 | 0.001 | 0.001 | 0.001 | 0.001 | 0.001 | 0.001 |
| 27.25 | 0.000 | 0.000 | 0.000 | 0.000 | 0.000 | 0.001 |

The spectrum of Ba in 1/THz, smoothed by a Gaussian of σ = 0.30 THz, up to 35.8 THz and without the empty rows:

| THz | Harmonic | 300 K | 625 K | 950 K | 1300 K | 1625 K |
| --- | --- | --- | --- | --- | --- | --- |
| 0.25 | 0.005 | 0.001 | 0.001 | 0.001 | 0.002 | 0.003 |
| 0.75 | 0.005 | 0.011 | 0.011 | 0.015 | 0.020 | 0.030 |
| 1.25 | 0.067 | 0.080 | 0.086 | 0.092 | 0.105 | 0.127 |
| 1.75 | 0.197 | 0.216 | 0.230 | 0.227 | 0.258 | 0.275 |
| 2.25 | 0.340 | 0.358 | 0.364 | 0.381 | 0.395 | 0.395 |
| 2.75 | 0.437 | 0.438 | 0.426 | 0.446 | 0.425 | 0.415 |
| 3.25 | 0.399 | 0.379 | 0.360 | 0.344 | 0.314 | 0.294 |
| 3.75 | 0.227 | 0.215 | 0.209 | 0.185 | 0.171 | 0.161 |
| 4.25 | 0.112 | 0.101 | 0.105 | 0.101 | 0.096 | 0.090 |
| 4.75 | 0.067 | 0.061 | 0.062 | 0.062 | 0.059 | 0.058 |
| 5.25 | 0.043 | 0.042 | 0.041 | 0.040 | 0.041 | 0.040 |
| 5.75 | 0.028 | 0.029 | 0.029 | 0.028 | 0.029 | 0.027 |
| 6.25 | 0.019 | 0.018 | 0.019 | 0.019 | 0.019 | 0.018 |
| 6.75 | 0.010 | 0.010 | 0.012 | 0.013 | 0.013 | 0.013 |
| 7.25 | 0.007 | 0.007 | 0.008 | 0.008 | 0.009 | 0.010 |
| 7.75 | 0.005 | 0.005 | 0.006 | 0.006 | 0.007 | 0.007 |
| 8.25 | 0.004 | 0.004 | 0.005 | 0.005 | 0.006 | 0.006 |
| 8.75 | 0.003 | 0.004 | 0.004 | 0.004 | 0.004 | 0.005 |
| 9.25 | 0.003 | 0.003 | 0.003 | 0.003 | 0.004 | 0.004 |
| 9.75 | 0.002 | 0.002 | 0.002 | 0.003 | 0.003 | 0.003 |
| 10.25 | 0.002 | 0.002 | 0.002 | 0.002 | 0.002 | 0.002 |
| 10.75 | 0.001 | 0.002 | 0.002 | 0.002 | 0.002 | 0.002 |
| 11.25 | 0.001 | 0.002 | 0.002 | 0.002 | 0.002 | 0.002 |
| 11.75 | 0.001 | 0.002 | 0.002 | 0.002 | 0.002 | 0.002 |
| 12.25 | 0.002 | 0.002 | 0.002 | 0.002 | 0.002 | 0.002 |
| 12.75 | 0.001 | 0.001 | 0.001 | 0.001 | 0.001 | 0.001 |
| 13.25 | 0.001 | 0.001 | 0.001 | 0.001 | 0.001 | 0.001 |
| 13.75 | 0.000 | 0.001 | 0.001 | 0.001 | 0.001 | 0.001 |
| 14.25 | 0.001 | 0.001 | 0.001 | 0.001 | 0.001 | 0.001 |
| 14.75 | 0.001 | 0.001 | 0.001 | 0.001 | 0.001 | 0.001 |
| 15.25 | 0.000 | 0.000 | 0.000 | 0.001 | 0.001 | 0.001 |
| 15.75 | 0.000 | 0.000 | 0.000 | 0.001 | 0.001 | 0.001 |

The spectrum of Pb in 1/THz, smoothed by a Gaussian of σ = 0.30 THz, up to 35.8 THz and without the empty rows:

| THz | Harmonic | 300 K | 625 K | 950 K | 1300 K | 1625 K |
| --- | --- | --- | --- | --- | --- | --- |
| 0.25 | 0.008 | 0.000 | 0.000 | 0.001 | 0.001 | 0.003 |
| 0.75 | 0.004 | 0.010 | 0.010 | 0.011 | 0.016 | 0.024 |
| 1.25 | 0.039 | 0.058 | 0.057 | 0.055 | 0.066 | 0.078 |
| 1.75 | 0.073 | 0.087 | 0.091 | 0.089 | 0.115 | 0.130 |
| 2.25 | 0.091 | 0.117 | 0.122 | 0.154 | 0.195 | 0.224 |
| 2.75 | 0.195 | 0.220 | 0.212 | 0.269 | 0.289 | 0.304 |
| 3.25 | 0.301 | 0.313 | 0.310 | 0.307 | 0.306 | 0.316 |
| 3.75 | 0.320 | 0.311 | 0.328 | 0.295 | 0.270 | 0.254 |
| 4.25 | 0.258 | 0.207 | 0.229 | 0.216 | 0.195 | 0.159 |
| 4.75 | 0.150 | 0.142 | 0.138 | 0.134 | 0.122 | 0.109 |
| 5.25 | 0.101 | 0.107 | 0.100 | 0.096 | 0.085 | 0.084 |
| 5.75 | 0.084 | 0.087 | 0.085 | 0.079 | 0.067 | 0.065 |
| 6.25 | 0.078 | 0.072 | 0.065 | 0.060 | 0.053 | 0.047 |
| 6.75 | 0.057 | 0.050 | 0.047 | 0.045 | 0.039 | 0.036 |
| 7.25 | 0.047 | 0.043 | 0.037 | 0.033 | 0.030 | 0.028 |
| 7.75 | 0.040 | 0.035 | 0.032 | 0.027 | 0.026 | 0.022 |
| 8.25 | 0.029 | 0.026 | 0.026 | 0.024 | 0.022 | 0.018 |
| 8.75 | 0.019 | 0.023 | 0.021 | 0.020 | 0.016 | 0.014 |
| 9.25 | 0.022 | 0.021 | 0.016 | 0.014 | 0.012 | 0.011 |
| 9.75 | 0.018 | 0.012 | 0.010 | 0.009 | 0.009 | 0.008 |
| 10.25 | 0.008 | 0.007 | 0.007 | 0.006 | 0.006 | 0.006 |
| 10.75 | 0.004 | 0.005 | 0.005 | 0.005 | 0.005 | 0.005 |
| 11.25 | 0.004 | 0.004 | 0.004 | 0.004 | 0.004 | 0.004 |
| 11.75 | 0.003 | 0.003 | 0.003 | 0.004 | 0.004 | 0.004 |
| 12.25 | 0.003 | 0.003 | 0.003 | 0.003 | 0.003 | 0.003 |
| 12.75 | 0.003 | 0.003 | 0.003 | 0.003 | 0.003 | 0.003 |
| 13.25 | 0.002 | 0.002 | 0.002 | 0.002 | 0.003 | 0.003 |
| 13.75 | 0.002 | 0.002 | 0.003 | 0.003 | 0.003 | 0.003 |
| 14.25 | 0.004 | 0.003 | 0.003 | 0.003 | 0.003 | 0.003 |
| 14.75 | 0.001 | 0.002 | 0.002 | 0.003 | 0.003 | 0.003 |
| 15.25 | 0.002 | 0.002 | 0.002 | 0.003 | 0.003 | 0.004 |
| 15.75 | 0.003 | 0.003 | 0.004 | 0.004 | 0.004 | 0.004 |
| 16.25 | 0.005 | 0.005 | 0.004 | 0.004 | 0.003 | 0.003 |
| 16.75 | 0.004 | 0.004 | 0.003 | 0.003 | 0.002 | 0.002 |
| 17.25 | 0.005 | 0.004 | 0.003 | 0.002 | 0.002 | 0.002 |
| 17.75 | 0.004 | 0.002 | 0.002 | 0.002 | 0.001 | 0.002 |
| 18.25 | 0.002 | 0.001 | 0.001 | 0.001 | 0.001 | 0.001 |
| 18.75 | 0.000 | 0.001 | 0.001 | 0.001 | 0.001 | 0.001 |
| 19.25 | 0.000 | 0.000 | 0.001 | 0.001 | 0.001 | 0.001 |
| 19.75 | 0.000 | 0.000 | 0.000 | 0.001 | 0.001 | 0.001 |
| 20.25 | 0.000 | 0.000 | 0.000 | 0.001 | 0.001 | 0.001 |
| 20.75 | 0.000 | 0.000 | 0.000 | 0.000 | 0.001 | 0.001 |
| 21.25 | 0.000 | 0.000 | 0.000 | 0.000 | 0.001 | 0.001 |
| 26.25 | 0.001 | 0.000 | 0.000 | 0.000 | 0.000 | 0.000 |
| 26.75 | 0.001 | 0.000 | 0.000 | 0.000 | 0.000 | 0.000 |

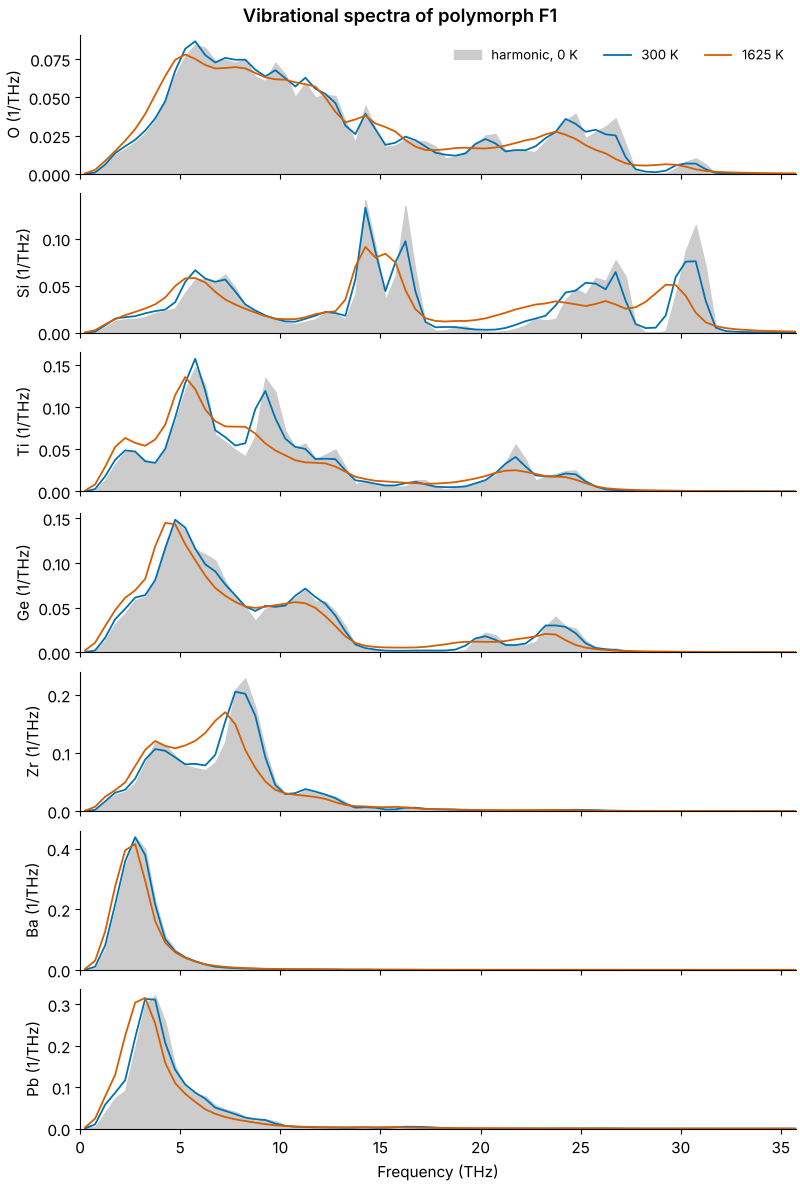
Each element's vibrational spectrum in polymorph F1, from its velocities at 300 and 1625 K, over the harmonic spectrum of the same box at 0 K (grey). Each curve has an area of 1.

Each element's mean frequency is the first moment of its spectrum before smoothing, from 0.2 THz to a quarter above the highest harmonic mode. Broad tails count in it, so it can rise while the peaks fall. The table has it in THz, with the error from the scatter between parts of the run, and its change from the harmonic one.

| Element | Harmonic | 300 K | 625 K | 950 K | 1300 K | 1625 K |
| --- | --- | --- | --- | --- | --- | --- |
| O | 12.38 | 12.14 ± 0.08 (−2.0%) | 12.19 ± 0.04 (−1.5%) | 12.06 ± 0.07 (−2.6%) | 11.86 ± 0.09 (−4.2%) | 11.75 ± 0.06 (−5.1%) |
| Si | 17.39 | 16.74 ± 0.08 (−3.7%) | 16.84 ± 0.15 (−3.2%) | 16.82 ± 0.13 (−3.3%) | 16.50 ± 0.27 (−5.1%) | 16.41 ± 0.15 (−5.6%) |
| Ti | 10.02 | 9.75 ± 0.03 (−2.7%) | 9.76 ± 0.09 (−2.6%) | 9.66 ± 0.05 (−3.5%) | 9.56 ± 0.14 (−4.6%) | 9.31 ± 0.10 (−7.1%) |
| Ge | 8.96 | 8.89 ± 0.09 (−0.8%) | 8.87 ± 0.08 (−1.0%) | 8.74 ± 0.12 (−2.5%) | 8.57 ± 0.06 (−4.3%) | 8.40 ± 0.04 (−6.3%) |
| Zr | 7.34 | 7.28 ± 0.03 (−0.8%) | 7.21 ± 0.04 (−1.7%) | 7.09 ± 0.03 (−3.4%) | 6.88 ± 0.02 (−6.2%) | 6.79 ± 0.04 (−7.5%) |
| Ba | 3.16 | 3.12 ± 0.02 (−1.1%) | 3.13 ± 0.02 (−1.0%) | 3.10 ± 0.02 (−1.8%) | 3.07 ± 0.01 (−2.8%) | 3.01 ± 0.01 (−4.6%) |
| Pb | 4.56 | 4.44 ± 0.03 (−2.6%) | 4.40 ± 0.03 (−3.4%) | 4.29 ± 0.03 (−5.8%) | 4.14 ± 0.03 (−9.0%) | 4.02 ± 0.03 (−11.8%) |

## The melt of Ba12Zr2Ti2Si3Ge3Pb2O36

Classical molecular dynamics of the melt in a learned interatomic potential, with diffusion from mean squared displacements and viscosity from the Green–Kubo relation. A melt has no memory of a polymorph, so this holds for the composition. The box holds 480 atoms for 82 ps, so the melt cannot part into two liquids or lose a gas as a real one might, and diffusion in so small a box is somewhat too slow. The nuclei are classical, and the potential has no explicit electrons.

A box of 480 atoms was melted at 2680 K and drawn out into a cube. Copies were run at 1.05, 1.2 and 1.35 times 1760 K, from which a slab of polymorph F1 showed signs of melting beside its melt in the runs on the crystal. The melting point may lie well below that. Each settled for 12 ps and was measured for 20 ps at zero pressure, and then ran for 50 ps at its mean volume with a weak thermostat. The time step was 2 fs.

A run is left out if it swelled to over 2.5 times the volume of the crystal at rest, as when something boils off, or if its volume drifted steadily by over 6% from the first three tenths of the measured stretch to the last three. So is any run hotter than one that swelled.

| T (K) | Volume over the crystal's | Drift (%) | Kept |
| --- | --- | --- | --- |
| 1850 | 1.35 ± 0.02 | -1.0 | yes |
| 2110 | 1.38 ± 0.01 | 1.3 | yes |
| 2380 | 1.43 ± 0.01 | 0.7 | yes |

### Density and heat capacity

The enthalpy is measured from the crystal at rest, whose volume is 14.25 Å³ per atom. Errors are from five blocks, and are doubled, since a melt's blocks are correlated. The density is 1.66054 × 53.644/V, where 53.644 is the mean atomic mass.

| T set (K) | T found (K) | Enthalpy (meV/atom) | V (Å³/atom) | Density (g/cm³) |
| --- | --- | --- | --- | --- |
| 1850 | 1851 | 664.2 ± 4.8 | 19.30 ± 0.23 | 4.617 ± 0.055 |
| 2110 | 2127 | 754.3 ± 2.5 | 19.64 ± 0.14 | 4.536 ± 0.032 |
| 2380 | 2382 | 844.8 ± 11.2 | 20.37 ± 0.11 | 4.373 ± 0.023 |

A melt that is still settling, or boiling, shows a drift. These are successive tenths of each measured stretch, as the enthalpy and V.

| Tenth | 1850 K | 2110 K | 2380 K |
| --- | --- | --- | --- |
| 1 | 657.0, 19.21 | 759.4, 19.63 | 841.7, 20.37 |
| 2 | 661.6, 19.18 | 753.2, 19.31 | 841.7, 20.36 |
| 3 | 658.4, 19.65 | 760.9, 19.63 | 827.5, 20.26 |
| 4 | 661.3, 19.83 | 752.1, 19.75 | 838.8, 20.23 |
| 5 | 671.6, 19.55 | 755.4, 19.51 | 823.6, 20.24 |
| 6 | 672.3, 18.98 | 756.0, 19.70 | 844.7, 20.36 |
| 7 | 677.5, 19.07 | 751.0, 19.50 | 856.3, 20.45 |
| 8 | 656.9, 19.08 | 756.0, 19.60 | 867.7, 20.69 |
| 9 | 655.7, 19.06 | 751.8, 19.84 | 862.5, 20.47 |
| 10 | 670.2, 19.34 | 747.6, 19.91 | 844.0, 20.28 |

A straight line's slope is Σ (T − T̄) y / Σ (T − T̄)², with the temperatures found, and its error is from the points' errors or their scatter, whichever is larger. With y = ln V the expansion is 14.33/141054 = 102 ± 25 × 10⁻⁶/K, and with y the enthalpy the heat capacity is 47951/141054 = 0.3399 meV/K per atom, or 3.94 ± 0.26 k.

### Structure

g(r) is the density of one element's atoms at a distance r from another's, over their mean density. It was gathered in steps of 0.05 Å, and is printed in steps of 0.1 Å from the first that isn't empty.

At 1850 K:

| r (Å) | O–O | O–Si | O–Ti | O–Ge | O–Zr | O–Ba | O–Pb | Si–Si | Si–Ti | Si–Ge | Si–Zr | Si–Ba | Si–Pb | Ti–Ti | Ti–Ge | Ti–Zr | Ti–Ba | Ti–Pb | Ge–Ge | Ge–Zr | Ge–Ba | Ge–Pb | Zr–Zr | Zr–Ba | Zr–Pb | Ba–Ba | Ba–Pb | Pb–Pb |
| --- | --- | --- | --- | --- | --- | --- | --- | --- | --- | --- | --- | --- | --- | --- | --- | --- | --- | --- | --- | --- | --- | --- | --- | --- | --- | --- | --- | --- |
| 1.15 | 0.01 | 0 | 0 | 0 | 0 | 0 | 0 | 0 | 0 | 0 | 0 | 0 | 0 | 0 | 0 | 0 | 0 | 0 | 0 | 0 | 0 | 0 | 0 | 0 | 0 | 0 | 0 | 0 |
| 1.25 | 0.08 | 0 | 0 | 0 | 0 | 0 | 0 | 0 | 0 | 0 | 0 | 0 | 0 | 0 | 0 | 0 | 0 | 0 | 0 | 0 | 0 | 0 | 0 | 0 | 0 | 0 | 0 | 0 |
| 1.35 | 0.20 | 0 | 0 | 0 | 0 | 0 | 0 | 0 | 0 | 0 | 0 | 0 | 0 | 0 | 0 | 0 | 0 | 0 | 0 | 0 | 0 | 0 | 0 | 0 | 0 | 0 | 0 | 0 |
| 1.45 | 0.27 | 0.80 | 0 | 0 | 0 | 0 | 0 | 0 | 0 | 0 | 0 | 0 | 0 | 0 | 0 | 0 | 0 | 0 | 0 | 0 | 0 | 0 | 0 | 0 | 0 | 0 | 0 | 0 |
| 1.55 | 0.25 | 10.07 | 0.17 | 0.49 | 0 | 0 | 0 | 0 | 0 | 0 | 0 | 0 | 0 | 0 | 0 | 0 | 0 | 0 | 0 | 0 | 0 | 0 | 0 | 0 | 0 | 0 | 0 | 0 |
| 1.65 | 0.10 | 16.38 | 2.67 | 6.57 | 0.02 | 0 | 0 | 0 | 0 | 0 | 0 | 0 | 0 | 0 | 0 | 0 | 0 | 0 | 0 | 0 | 0 | 0 | 0 | 0 | 0 | 0 | 0 | 0 |
| 1.75 | 0.02 | 7.81 | 8.38 | 13.38 | 0.60 | 0 | 0 | 0 | 0 | 0 | 0 | 0 | 0 | 0 | 0 | 0 | 0 | 0 | 0 | 0 | 0 | 0 | 0 | 0 | 0 | 0 | 0 | 0 |
| 1.85 | 0 | 1.83 | 9.06 | 8.38 | 3.60 | 0 | 0.22 | 0 | 0 | 0 | 0 | 0 | 0 | 0 | 0 | 0 | 0 | 0 | 0 | 0 | 0 | 0 | 0 | 0 | 0 | 0 | 0 | 0 |
| 1.95 | 0 | 0.36 | 5.68 | 2.65 | 6.27 | 0 | 1.15 | 0 | 0 | 0 | 0 | 0 | 0 | 0 | 0 | 0 | 0 | 0 | 0 | 0 | 0 | 0 | 0 | 0 | 0 | 0 | 0 | 0 |
| 2.05 | 0 | 0.07 | 2.93 | 0.63 | 6.93 | 0 | 2.52 | 0 | 0 | 0 | 0 | 0 | 0 | 0 | 0 | 0 | 0 | 0 | 0 | 0 | 0 | 0 | 0 | 0 | 0 | 0 | 0 | 0 |
| 2.15 | 0.01 | 0.01 | 1.39 | 0.18 | 5.30 | 0.07 | 3.20 | 0 | 0 | 0 | 0 | 0 | 0 | 0 | 0 | 0 | 0 | 0 | 0 | 0 | 0 | 0 | 0 | 0 | 0 | 0 | 0 | 0 |
| 2.25 | 0.05 | 0.01 | 0.75 | 0.05 | 3.50 | 0.39 | 2.93 | 0 | 0 | 0 | 0 | 0 | 0 | 0 | 0 | 0 | 0 | 0 | 0 | 0 | 0 | 0 | 0 | 0 | 0 | 0 | 0 | 0 |
| 2.35 | 0.17 | 0.01 | 0.34 | 0.03 | 1.89 | 1.16 | 2.33 | 0 | 0 | 0 | 0 | 0 | 0 | 0 | 0 | 0 | 0 | 0 | 0 | 0 | 0 | 0 | 0 | 0 | 0 | 0 | 0 | 0 |
| 2.45 | 0.56 | 0.01 | 0.24 | 0.02 | 1.19 | 2.05 | 1.74 | 0 | 0.03 | 0 | 0 | 0 | 0 | 0 | 0 | 0 | 0 | 0 | 0 | 0 | 0 | 0 | 0 | 0 | 0 | 0 | 0 | 0 |
| 2.55 | 1.13 | 0.02 | 0.15 | 0.02 | 0.72 | 2.63 | 1.38 | 0.06 | 0.19 | 0.03 | 0.12 | 0 | 0.02 | 0 | 0.07 | 0.04 | 0 | 0 | 0 | 0 | 0 | 0 | 0 | 0 | 0 | 0 | 0 | 0 |
| 2.65 | 1.76 | 0.03 | 0.15 | 0.03 | 0.47 | 2.83 | 1.05 | 0 | 0.57 | 0.03 | 0.35 | 0 | 0.09 | 0 | 0.13 | 0.06 | 0 | 0.03 | 0.09 | 0.04 | 0 | 0 | 0 | 0 | 0 | 0 | 0 | 0 |
| 2.75 | 2.06 | 0.05 | 0.14 | 0.05 | 0.26 | 2.59 | 0.99 | 0.14 | 0.73 | 0.19 | 0.87 | 0.02 | 0.42 | 0.18 | 0.49 | 0.09 | 0 | 0.12 | 0.05 | 0.56 | 0.01 | 0.18 | 0 | 0 | 0 | 0 | 0 | 0 |
| 2.85 | 2.00 | 0.06 | 0.17 | 0.07 | 0.26 | 2.25 | 0.82 | 0.40 | 0.85 | 0.31 | 1.74 | 0.14 | 0.81 | 0.34 | 0.89 | 0.45 | 0.03 | 0.23 | 0.38 | 0.81 | 0.05 | 0.32 | 0.06 | 0 | 0.03 | 0 | 0 | 0.06 |
| 2.95 | 1.84 | 0.08 | 0.18 | 0.12 | 0.20 | 1.85 | 0.75 | 0.84 | 0.92 | 0.70 | 1.99 | 0.46 | 1.00 | 0.21 | 1.16 | 1.19 | 0.07 | 0.45 | 0.75 | 1.62 | 0.23 | 0.60 | 0.16 | 0 | 0.40 | 0 | 0.02 | 0.21 |
| 3.05 | 1.55 | 0.11 | 0.21 | 0.18 | 0.20 | 1.52 | 0.73 | 0.93 | 1.39 | 1.01 | 1.72 | 1.08 | 1.45 | 0.54 | 1.37 | 1.38 | 0.27 | 1.21 | 1.45 | 2.28 | 0.57 | 0.97 | 0.69 | 0.02 | 1.04 | 0.01 | 0.11 | 0.25 |
| 3.15 | 1.34 | 0.16 | 0.25 | 0.22 | 0.18 | 1.27 | 0.71 | 1.12 | 1.92 | 1.01 | 1.78 | 1.82 | 1.80 | 0.37 | 1.82 | 1.46 | 0.60 | 1.38 | 2.27 | 1.96 | 1.06 | 1.16 | 1.07 | 0.14 | 1.69 | 0.03 | 0.18 | 1.07 |
| 3.25 | 1.12 | 0.21 | 0.27 | 0.28 | 0.24 | 1.05 | 0.71 | 0.79 | 1.70 | 0.91 | 1.57 | 2.65 | 1.79 | 0.31 | 2.01 | 1.71 | 1.08 | 1.54 | 2.04 | 2.31 | 1.77 | 1.80 | 1.18 | 0.32 | 2.49 | 0.08 | 0.33 | 1.36 |
| 3.35 | 1.00 | 0.30 | 0.31 | 0.38 | 0.27 | 0.92 | 0.64 | 0.66 | 1.83 | 0.60 | 2.02 | 3.14 | 2.21 | 0.66 | 2.23 | 2.21 | 1.83 | 1.83 | 1.91 | 2.40 | 2.39 | 1.60 | 1.39 | 0.66 | 2.93 | 0.16 | 0.70 | 1.43 |
| 3.45 | 0.93 | 0.38 | 0.41 | 0.47 | 0.31 | 0.80 | 0.65 | 0.23 | 1.83 | 0.30 | 2.24 | 3.28 | 2.29 | 0.58 | 1.84 | 2.29 | 2.31 | 1.82 | 1.37 | 2.71 | 2.76 | 1.69 | 1.24 | 1.17 | 3.01 | 0.32 | 1.24 | 1.59 |
| 3.55 | 0.88 | 0.49 | 0.43 | 0.53 | 0.37 | 0.75 | 0.70 | 0.03 | 1.31 | 0.19 | 2.45 | 3.29 | 2.06 | 0.40 | 1.71 | 2.29 | 2.66 | 2.10 | 0.70 | 2.74 | 2.90 | 1.72 | 1.17 | 1.70 | 3.20 | 0.47 | 1.59 | 1.64 |
| 3.65 | 0.86 | 0.62 | 0.58 | 0.61 | 0.47 | 0.72 | 0.72 | 0.02 | 0.69 | 0.08 | 2.24 | 3.15 | 1.97 | 0.31 | 1.08 | 2.28 | 2.82 | 2.06 | 0.39 | 2.65 | 2.88 | 1.71 | 1.28 | 2.13 | 3.39 | 0.73 | 1.76 | 1.55 |
| 3.75 | 0.84 | 0.72 | 0.64 | 0.72 | 0.55 | 0.70 | 0.77 | 0.03 | 0.36 | 0.05 | 1.66 | 2.72 | 1.79 | 0.23 | 0.80 | 2.11 | 2.86 | 2.05 | 0.23 | 2.33 | 2.78 | 1.62 | 1.02 | 2.63 | 3.45 | 0.98 | 1.99 | 2.26 |
| 3.85 | 0.83 | 0.80 | 0.80 | 0.79 | 0.65 | 0.69 | 0.85 | 0.04 | 0.24 | 0.04 | 0.98 | 2.51 | 1.30 | 0.12 | 0.39 | 1.80 | 2.42 | 1.76 | 0.15 | 1.56 | 2.57 | 1.19 | 0.93 | 2.55 | 2.86 | 1.24 | 2.15 | 1.65 |
| 3.95 | 0.84 | 0.95 | 0.84 | 0.92 | 0.74 | 0.68 | 0.85 | 0.08 | 0.25 | 0.09 | 0.61 | 2.23 | 1.01 | 0.30 | 0.36 | 1.27 | 2.34 | 1.61 | 0.09 | 1.14 | 2.46 | 1.21 | 0.91 | 2.51 | 3.04 | 1.52 | 2.15 | 1.71 |
| 4.05 | 0.83 | 1.04 | 0.92 | 0.97 | 0.91 | 0.73 | 0.88 | 0.10 | 0.29 | 0.10 | 0.32 | 1.96 | 0.70 | 0.11 | 0.23 | 1.04 | 2.19 | 1.39 | 0.10 | 0.56 | 2.17 | 0.81 | 1.01 | 2.32 | 2.25 | 1.71 | 1.95 | 1.35 |
| 4.15 | 0.81 | 1.13 | 1.02 | 1.09 | 0.99 | 0.74 | 0.94 | 0.17 | 0.29 | 0.14 | 0.30 | 1.53 | 0.67 | 0.29 | 0.33 | 0.72 | 1.98 | 1.35 | 0.14 | 0.38 | 1.92 | 0.72 | 0.61 | 2.30 | 2.46 | 1.76 | 1.99 | 1.47 |
| 4.25 | 0.80 | 1.21 | 1.13 | 1.25 | 1.13 | 0.79 | 0.94 | 0.17 | 0.24 | 0.26 | 0.19 | 1.36 | 0.60 | 0.10 | 0.29 | 0.56 | 1.76 | 0.92 | 0.19 | 0.20 | 1.52 | 0.78 | 0.38 | 1.88 | 1.57 | 1.87 | 1.69 | 0.95 |
| 4.35 | 0.81 | 1.29 | 1.17 | 1.27 | 1.16 | 0.84 | 1.01 | 0.32 | 0.28 | 0.34 | 0.16 | 1.03 | 0.47 | 0.12 | 0.41 | 0.45 | 1.54 | 0.78 | 0.30 | 0.15 | 1.37 | 0.64 | 0.22 | 1.79 | 1.39 | 1.84 | 1.63 | 0.88 |
| 4.45 | 0.82 | 1.26 | 1.26 | 1.29 | 1.25 | 0.89 | 1.04 | 0.30 | 0.33 | 0.31 | 0.20 | 0.88 | 0.63 | 0.09 | 0.49 | 0.37 | 1.20 | 0.90 | 0.40 | 0.21 | 1.07 | 0.59 | 0.05 | 1.45 | 1.29 | 1.79 | 1.42 | 0.86 |
| 4.55 | 0.85 | 1.25 | 1.25 | 1.28 | 1.23 | 0.96 | 1.09 | 0.44 | 0.47 | 0.44 | 0.24 | 0.69 | 0.56 | 0.22 | 0.45 | 0.34 | 0.94 | 0.72 | 0.41 | 0.19 | 0.88 | 0.51 | 0.07 | 1.22 | 0.98 | 1.70 | 1.27 | 0.82 |
| 4.65 | 0.86 | 1.23 | 1.23 | 1.26 | 1.30 | 1.04 | 1.17 | 0.71 | 0.52 | 0.58 | 0.32 | 0.60 | 0.55 | 0.28 | 0.56 | 0.46 | 0.94 | 0.77 | 0.51 | 0.21 | 0.72 | 0.46 | 0.13 | 1.04 | 0.86 | 1.56 | 1.16 | 0.58 |
| 4.75 | 0.91 | 1.22 | 1.26 | 1.16 | 1.27 | 1.10 | 1.10 | 0.72 | 0.47 | 0.58 | 0.30 | 0.52 | 0.63 | 0.18 | 0.60 | 0.44 | 0.76 | 0.71 | 0.70 | 0.27 | 0.61 | 0.69 | 0.08 | 0.88 | 0.91 | 1.45 | 0.97 | 0.45 |
| 4.85 | 0.95 | 1.17 | 1.14 | 1.15 | 1.24 | 1.15 | 1.16 | 0.90 | 0.71 | 0.78 | 0.31 | 0.52 | 0.59 | 0.35 | 0.69 | 0.49 | 0.67 | 0.67 | 0.70 | 0.35 | 0.55 | 0.58 | 0.10 | 0.80 | 0.68 | 1.32 | 0.97 | 0.65 |
| 4.95 | 0.99 | 1.10 | 1.10 | 1.08 | 1.16 | 1.19 | 1.15 | 1.07 | 0.88 | 0.86 | 0.41 | 0.44 | 0.52 | 0.34 | 0.75 | 0.52 | 0.63 | 0.77 | 1.08 | 0.46 | 0.50 | 0.49 | 0.17 | 0.67 | 0.81 | 1.21 | 0.84 | 0.66 |
| 5.05 | 1.04 | 1.08 | 1.02 | 1.03 | 1.01 | 1.19 | 1.14 | 1.28 | 0.86 | 0.96 | 0.35 | 0.42 | 0.52 | 0.50 | 0.98 | 0.72 | 0.59 | 0.61 | 1.03 | 0.48 | 0.45 | 0.56 | 0.16 | 0.65 | 0.61 | 1.07 | 0.78 | 0.67 |
| 5.15 | 1.06 | 1.04 | 0.96 | 1.03 | 1.01 | 1.20 | 1.11 | 1.63 | 1.04 | 1.13 | 0.51 | 0.43 | 0.58 | 0.45 | 0.91 | 0.84 | 0.49 | 0.63 | 1.19 | 0.51 | 0.45 | 0.68 | 0.09 | 0.57 | 0.69 | 0.96 | 0.71 | 0.73 |
| 5.25 | 1.09 | 1.01 | 0.96 | 0.99 | 0.92 | 1.14 | 1.08 | 1.83 | 0.98 | 1.23 | 0.65 | 0.45 | 0.69 | 0.50 | 0.94 | 0.85 | 0.53 | 0.80 | 1.25 | 0.73 | 0.47 | 0.75 | 0.15 | 0.50 | 0.65 | 0.93 | 0.68 | 0.64 |
| 5.35 | 1.11 | 1.04 | 0.95 | 0.98 | 0.88 | 1.12 | 1.05 | 1.58 | 1.09 | 1.26 | 0.69 | 0.46 | 0.82 | 0.68 | 0.96 | 0.86 | 0.53 | 0.87 | 1.37 | 0.82 | 0.50 | 0.75 | 0.31 | 0.59 | 0.64 | 0.83 | 0.69 | 0.56 |
| 5.45 | 1.12 | 1.01 | 0.92 | 0.98 | 0.87 | 1.06 | 1.03 | 1.82 | 1.30 | 1.47 | 0.86 | 0.51 | 0.75 | 0.62 | 1.11 | 0.91 | 0.54 | 0.79 | 1.46 | 0.83 | 0.49 | 0.80 | 0.26 | 0.54 | 0.81 | 0.79 | 0.67 | 0.51 |
| 5.55 | 1.11 | 1.01 | 0.96 | 0.97 | 0.89 | 1.04 | 0.97 | 2.19 | 1.31 | 1.37 | 0.97 | 0.51 | 0.58 | 0.73 | 1.18 | 1.00 | 0.48 | 0.85 | 1.58 | 0.93 | 0.53 | 0.94 | 0.34 | 0.56 | 0.70 | 0.73 | 0.58 | 0.76 |
| 5.65 | 1.10 | 1.00 | 0.97 | 0.97 | 0.89 | 0.99 | 1.02 | 2.17 | 1.44 | 1.36 | 1.03 | 0.58 | 0.86 | 1.08 | 1.20 | 1.14 | 0.58 | 1.05 | 1.64 | 1.01 | 0.58 | 0.92 | 0.39 | 0.60 | 0.91 | 0.72 | 0.64 | 0.92 |
| 5.75 | 1.09 | 1.02 | 0.97 | 1.03 | 0.91 | 0.95 | 0.99 | 2.04 | 1.35 | 1.50 | 1.03 | 0.63 | 0.79 | 1.00 | 1.34 | 1.22 | 0.62 | 1.09 | 1.58 | 1.18 | 0.66 | 1.07 | 0.58 | 0.61 | 0.97 | 0.73 | 0.68 | 0.86 |
| 5.85 | 1.09 | 1.03 | 1.01 | 0.99 | 0.90 | 0.95 | 0.99 | 2.07 | 1.26 | 1.44 | 1.02 | 0.67 | 1.00 | 1.25 | 1.32 | 1.19 | 0.75 | 1.20 | 1.83 | 1.17 | 0.67 | 0.95 | 0.70 | 0.61 | 0.93 | 0.74 | 0.71 | 0.70 |
| 5.95 | 1.07 | 1.02 | 1.00 | 1.01 | 0.87 | 0.92 | 0.97 | 1.86 | 1.35 | 1.44 | 1.17 | 0.78 | 0.77 | 1.24 | 1.44 | 1.26 | 0.72 | 1.18 | 1.62 | 1.22 | 0.75 | 1.04 | 0.63 | 0.72 | 1.20 | 0.73 | 0.73 | 0.72 |

At 2110 K:

| r (Å) | O–O | O–Si | O–Ti | O–Ge | O–Zr | O–Ba | O–Pb | Si–Si | Si–Ti | Si–Ge | Si–Zr | Si–Ba | Si–Pb | Ti–Ti | Ti–Ge | Ti–Zr | Ti–Ba | Ti–Pb | Ge–Ge | Ge–Zr | Ge–Ba | Ge–Pb | Zr–Zr | Zr–Ba | Zr–Pb | Ba–Ba | Ba–Pb | Pb–Pb |
| --- | --- | --- | --- | --- | --- | --- | --- | --- | --- | --- | --- | --- | --- | --- | --- | --- | --- | --- | --- | --- | --- | --- | --- | --- | --- | --- | --- | --- |
| 1.15 | 0.02 | 0 | 0 | 0 | 0 | 0 | 0 | 0 | 0 | 0 | 0 | 0 | 0 | 0 | 0 | 0 | 0 | 0 | 0 | 0 | 0 | 0 | 0 | 0 | 0 | 0 | 0 | 0 |
| 1.25 | 0.11 | 0 | 0 | 0 | 0 | 0 | 0 | 0 | 0 | 0 | 0 | 0 | 0 | 0 | 0 | 0 | 0 | 0 | 0 | 0 | 0 | 0 | 0 | 0 | 0 | 0 | 0 | 0 |
| 1.35 | 0.23 | 0 | 0 | 0 | 0 | 0 | 0 | 0 | 0 | 0 | 0 | 0 | 0 | 0 | 0 | 0 | 0 | 0 | 0 | 0 | 0 | 0 | 0 | 0 | 0 | 0 | 0 | 0 |
| 1.45 | 0.26 | 1.03 | 0.01 | 0 | 0 | 0 | 0 | 0 | 0 | 0 | 0 | 0 | 0 | 0 | 0 | 0 | 0 | 0 | 0 | 0 | 0 | 0 | 0 | 0 | 0 | 0 | 0 | 0 |
| 1.55 | 0.17 | 10.38 | 0.28 | 0.69 | 0 | 0 | 0 | 0 | 0 | 0 | 0 | 0 | 0 | 0 | 0 | 0 | 0 | 0 | 0 | 0 | 0 | 0 | 0 | 0 | 0 | 0 | 0 | 0 |
| 1.65 | 0.08 | 15.53 | 2.88 | 6.92 | 0.02 | 0 | 0 | 0 | 0 | 0 | 0 | 0 | 0 | 0 | 0 | 0 | 0 | 0 | 0 | 0 | 0 | 0 | 0 | 0 | 0 | 0 | 0 | 0 |
| 1.75 | 0.02 | 8.00 | 8.00 | 12.26 | 0.80 | 0 | 0 | 0 | 0 | 0 | 0 | 0 | 0 | 0 | 0 | 0 | 0 | 0 | 0 | 0 | 0 | 0 | 0 | 0 | 0 | 0 | 0 | 0 |
| 1.85 | 0.01 | 2.23 | 8.71 | 8.46 | 3.82 | 0 | 0.19 | 0 | 0 | 0 | 0 | 0 | 0 | 0 | 0 | 0 | 0 | 0 | 0 | 0 | 0 | 0 | 0 | 0 | 0 | 0 | 0 | 0 |
| 1.95 | 0 | 0.54 | 5.69 | 3.06 | 6.41 | 0 | 1.29 | 0 | 0 | 0 | 0 | 0 | 0 | 0 | 0 | 0 | 0 | 0 | 0 | 0 | 0 | 0 | 0 | 0 | 0 | 0 | 0 | 0 |
| 2.05 | 0 | 0.12 | 3.19 | 0.93 | 6.75 | 0.02 | 2.54 | 0 | 0 | 0 | 0 | 0 | 0 | 0 | 0 | 0 | 0 | 0 | 0 | 0 | 0 | 0 | 0 | 0 | 0 | 0 | 0 | 0 |
| 2.15 | 0.02 | 0.03 | 1.53 | 0.26 | 5.18 | 0.13 | 3.14 | 0 | 0 | 0 | 0 | 0 | 0 | 0 | 0 | 0 | 0 | 0 | 0 | 0 | 0 | 0 | 0 | 0 | 0 | 0 | 0 | 0 |
| 2.25 | 0.07 | 0.01 | 0.79 | 0.09 | 3.27 | 0.54 | 2.88 | 0 | 0 | 0 | 0 | 0 | 0 | 0 | 0 | 0 | 0 | 0 | 0 | 0 | 0 | 0 | 0 | 0 | 0 | 0 | 0 | 0 |
| 2.35 | 0.23 | 0.02 | 0.39 | 0.06 | 1.95 | 1.26 | 2.30 | 0 | 0 | 0 | 0 | 0 | 0 | 0 | 0 | 0 | 0 | 0 | 0 | 0 | 0 | 0 | 0 | 0 | 0 | 0 | 0 | 0 |
| 2.45 | 0.62 | 0.02 | 0.32 | 0.03 | 1.25 | 2.08 | 1.63 | 0 | 0.03 | 0.03 | 0 | 0 | 0 | 0 | 0 | 0 | 0 | 0 | 0 | 0 | 0 | 0 | 0 | 0 | 0 | 0 | 0 | 0 |
| 2.55 | 1.18 | 0.03 | 0.21 | 0.05 | 0.81 | 2.57 | 1.24 | 0 | 0.31 | 0.03 | 0.05 | 0 | 0 | 0 | 0.07 | 0 | 0 | 0 | 0.03 | 0.02 | 0 | 0 | 0 | 0 | 0 | 0 | 0 | 0 |
| 2.65 | 1.74 | 0.05 | 0.18 | 0.07 | 0.49 | 2.66 | 1.09 | 0.03 | 0.64 | 0.09 | 0.18 | 0 | 0.09 | 0.07 | 0.22 | 0.03 | 0 | 0.07 | 0.09 | 0.02 | 0 | 0.11 | 0 | 0 | 0 | 0 | 0 | 0.07 |
| 2.75 | 2.00 | 0.04 | 0.18 | 0.09 | 0.31 | 2.49 | 0.94 | 0.38 | 1.16 | 0.25 | 0.60 | 0.05 | 0.23 | 0.06 | 0.43 | 0.34 | 0.01 | 0.03 | 0.17 | 0.19 | 0.03 | 0.17 | 0 | 0.01 | 0.03 | 0 | 0 | 0.12 |
| 2.85 | 2.02 | 0.06 | 0.16 | 0.09 | 0.24 | 2.15 | 0.78 | 0.82 | 1.17 | 0.52 | 1.06 | 0.17 | 0.50 | 0.17 | 0.86 | 0.75 | 0.01 | 0.26 | 0.31 | 0.46 | 0.08 | 0.31 | 0.17 | 0 | 0.06 | 0 | 0.01 | 0.06 |
| 2.95 | 1.80 | 0.11 | 0.16 | 0.14 | 0.25 | 1.82 | 0.72 | 1.93 | 1.60 | 1.03 | 1.47 | 0.46 | 1.09 | 0.11 | 1.13 | 1.64 | 0.09 | 0.70 | 1.17 | 0.64 | 0.23 | 0.77 | 0.64 | 0.02 | 0.27 | 0 | 0.02 | 0.38 |
| 3.05 | 1.55 | 0.13 | 0.24 | 0.18 | 0.24 | 1.49 | 0.66 | 2.04 | 2.13 | 1.55 | 1.30 | 1.05 | 0.92 | 0.40 | 1.47 | 2.55 | 0.26 | 1.41 | 1.19 | 1.23 | 0.59 | 0.96 | 1.76 | 0.04 | 0.78 | 0.01 | 0.11 | 0.40 |
| 3.15 | 1.33 | 0.21 | 0.23 | 0.23 | 0.25 | 1.25 | 0.65 | 2.58 | 1.79 | 1.48 | 1.78 | 1.72 | 1.64 | 0.52 | 1.93 | 2.79 | 0.57 | 1.62 | 1.58 | 1.27 | 1.21 | 1.66 | 2.16 | 0.19 | 1.02 | 0.03 | 0.26 | 1.08 |
| 3.25 | 1.14 | 0.29 | 0.31 | 0.29 | 0.25 | 1.06 | 0.66 | 1.60 | 2.26 | 1.49 | 2.00 | 2.38 | 1.61 | 0.40 | 1.88 | 2.82 | 1.09 | 1.58 | 1.82 | 1.48 | 1.82 | 1.71 | 3.06 | 0.38 | 1.51 | 0.11 | 0.47 | 2.62 |
| 3.35 | 1.00 | 0.40 | 0.35 | 0.34 | 0.29 | 0.91 | 0.68 | 1.08 | 2.48 | 1.04 | 2.25 | 2.92 | 1.73 | 0.46 | 1.90 | 3.59 | 1.72 | 1.79 | 1.69 | 1.24 | 2.35 | 1.66 | 2.89 | 0.88 | 1.84 | 0.22 | 0.88 | 2.47 |
| 3.45 | 0.94 | 0.46 | 0.45 | 0.43 | 0.36 | 0.83 | 0.60 | 0.72 | 2.01 | 0.77 | 2.39 | 3.17 | 1.61 | 0.43 | 1.89 | 2.82 | 2.14 | 1.88 | 1.40 | 1.52 | 2.72 | 1.79 | 2.60 | 1.25 | 2.09 | 0.36 | 1.27 | 2.60 |
| 3.55 | 0.87 | 0.62 | 0.50 | 0.50 | 0.40 | 0.78 | 0.68 | 0.28 | 1.44 | 0.38 | 2.38 | 3.13 | 1.56 | 0.30 | 1.49 | 2.86 | 2.42 | 1.86 | 0.88 | 1.66 | 2.78 | 2.03 | 2.79 | 1.86 | 2.31 | 0.57 | 1.47 | 2.79 |
| 3.65 | 0.85 | 0.68 | 0.60 | 0.61 | 0.51 | 0.73 | 0.71 | 0.11 | 0.86 | 0.14 | 2.06 | 2.90 | 1.28 | 0.17 | 1.00 | 2.89 | 2.60 | 1.90 | 0.48 | 1.56 | 2.92 | 2.11 | 2.61 | 2.26 | 2.38 | 0.83 | 1.63 | 2.71 |
| 3.75 | 0.85 | 0.83 | 0.67 | 0.65 | 0.58 | 0.72 | 0.70 | 0.01 | 0.40 | 0.07 | 1.46 | 2.59 | 1.44 | 0.33 | 0.55 | 2.32 | 2.50 | 1.58 | 0.24 | 1.35 | 2.73 | 1.57 | 2.24 | 2.65 | 2.17 | 1.05 | 1.97 | 2.10 |
| 3.85 | 0.82 | 0.92 | 0.78 | 0.77 | 0.66 | 0.70 | 0.71 | 0.03 | 0.26 | 0.06 | 0.93 | 2.45 | 1.05 | 0.13 | 0.55 | 1.80 | 2.50 | 1.71 | 0.16 | 1.01 | 2.79 | 1.62 | 2.18 | 2.54 | 1.79 | 1.27 | 2.04 | 2.69 |
| 3.95 | 0.82 | 1.00 | 0.90 | 0.84 | 0.75 | 0.74 | 0.76 | 0.04 | 0.30 | 0.09 | 0.47 | 2.25 | 0.78 | 0.06 | 0.24 | 1.83 | 2.42 | 1.58 | 0.21 | 0.64 | 2.47 | 1.43 | 2.37 | 2.39 | 2.13 | 1.50 | 2.01 | 2.71 |
| 4.05 | 0.82 | 1.17 | 0.99 | 0.93 | 0.82 | 0.73 | 0.83 | 0.11 | 0.26 | 0.08 | 0.46 | 1.89 | 0.75 | 0.03 | 0.24 | 0.97 | 2.11 | 1.10 | 0.19 | 0.50 | 2.29 | 1.30 | 1.80 | 2.32 | 1.74 | 1.59 | 1.99 | 1.81 |
| 4.15 | 0.82 | 1.23 | 1.05 | 1.07 | 0.99 | 0.76 | 0.88 | 0.09 | 0.23 | 0.11 | 0.35 | 1.60 | 0.70 | 0.05 | 0.33 | 0.74 | 2.00 | 1.04 | 0.19 | 0.38 | 1.90 | 0.83 | 1.28 | 2.16 | 1.57 | 1.71 | 1.78 | 2.18 |
| 4.25 | 0.84 | 1.29 | 1.16 | 1.10 | 1.09 | 0.79 | 0.90 | 0.09 | 0.37 | 0.20 | 0.35 | 1.25 | 0.64 | 0.08 | 0.20 | 0.58 | 1.62 | 1.26 | 0.28 | 0.28 | 1.66 | 0.81 | 0.80 | 1.81 | 1.17 | 1.78 | 1.68 | 1.64 |
| 4.35 | 0.83 | 1.28 | 1.20 | 1.16 | 1.13 | 0.85 | 1.03 | 0.14 | 0.39 | 0.21 | 0.22 | 1.03 | 0.71 | 0.15 | 0.24 | 0.44 | 1.52 | 0.76 | 0.25 | 0.24 | 1.51 | 0.73 | 0.84 | 1.65 | 1.00 | 1.71 | 1.53 | 1.27 |
| 4.45 | 0.83 | 1.22 | 1.19 | 1.22 | 1.24 | 0.91 | 1.04 | 0.18 | 0.31 | 0.30 | 0.28 | 0.83 | 0.54 | 0.24 | 0.35 | 0.34 | 1.29 | 0.68 | 0.20 | 0.28 | 1.13 | 0.74 | 0.59 | 1.46 | 0.82 | 1.65 | 1.47 | 1.42 |
| 4.55 | 0.85 | 1.16 | 1.25 | 1.21 | 1.28 | 0.96 | 1.11 | 0.25 | 0.50 | 0.33 | 0.33 | 0.73 | 0.48 | 0.14 | 0.39 | 0.35 | 1.07 | 0.65 | 0.37 | 0.29 | 0.91 | 0.50 | 0.64 | 1.25 | 0.90 | 1.61 | 1.28 | 1.02 |
| 4.65 | 0.89 | 1.17 | 1.21 | 1.22 | 1.29 | 1.04 | 1.10 | 0.43 | 0.49 | 0.55 | 0.38 | 0.62 | 0.53 | 0.17 | 0.44 | 0.34 | 0.91 | 0.73 | 0.46 | 0.40 | 0.75 | 0.63 | 0.52 | 0.97 | 0.71 | 1.55 | 1.13 | 0.93 |
| 4.75 | 0.91 | 1.11 | 1.15 | 1.19 | 1.36 | 1.09 | 1.10 | 0.56 | 0.67 | 0.55 | 0.42 | 0.56 | 0.62 | 0.25 | 0.50 | 0.30 | 0.75 | 0.72 | 0.44 | 0.33 | 0.69 | 0.63 | 0.56 | 0.87 | 0.75 | 1.37 | 0.98 | 0.98 |
| 4.85 | 0.95 | 1.07 | 1.12 | 1.12 | 1.26 | 1.15 | 1.15 | 0.52 | 0.68 | 0.77 | 0.48 | 0.51 | 0.67 | 0.38 | 0.63 | 0.30 | 0.67 | 0.72 | 0.61 | 0.49 | 0.66 | 0.58 | 0.44 | 0.79 | 0.57 | 1.28 | 0.97 | 0.78 |
| 4.95 | 1.00 | 1.05 | 1.09 | 1.08 | 1.18 | 1.19 | 1.09 | 0.64 | 0.80 | 0.75 | 0.52 | 0.51 | 0.56 | 0.27 | 0.64 | 0.49 | 0.67 | 0.70 | 0.71 | 0.45 | 0.57 | 0.66 | 0.48 | 0.78 | 0.75 | 1.21 | 0.87 | 0.80 |
| 5.05 | 1.04 | 1.01 | 1.03 | 1.02 | 1.10 | 1.19 | 1.11 | 0.98 | 0.86 | 0.92 | 0.63 | 0.47 | 0.64 | 0.52 | 0.75 | 0.51 | 0.59 | 0.54 | 0.90 | 0.50 | 0.54 | 0.62 | 0.44 | 0.64 | 0.69 | 1.04 | 0.81 | 0.64 |
| 5.15 | 1.07 | 0.99 | 1.03 | 1.04 | 1.07 | 1.20 | 1.17 | 0.98 | 1.10 | 1.13 | 0.69 | 0.50 | 0.75 | 0.67 | 0.91 | 0.62 | 0.64 | 0.73 | 0.93 | 0.52 | 0.52 | 0.60 | 0.55 | 0.59 | 0.54 | 0.99 | 0.71 | 0.72 |
| 5.25 | 1.09 | 0.99 | 0.91 | 1.03 | 1.01 | 1.14 | 1.02 | 1.08 | 1.20 | 1.14 | 0.67 | 0.50 | 0.74 | 0.63 | 0.97 | 0.52 | 0.58 | 0.75 | 1.04 | 0.63 | 0.48 | 0.65 | 0.58 | 0.57 | 0.65 | 0.94 | 0.82 | 0.56 |
| 5.35 | 1.11 | 0.97 | 0.94 | 1.01 | 0.98 | 1.12 | 1.05 | 1.06 | 1.27 | 1.30 | 0.74 | 0.52 | 0.62 | 0.75 | 1.15 | 0.53 | 0.58 | 0.66 | 1.07 | 0.79 | 0.52 | 0.69 | 0.54 | 0.53 | 0.77 | 0.84 | 0.75 | 0.62 |
| 5.45 | 1.10 | 1.00 | 0.96 | 0.97 | 0.94 | 1.09 | 1.02 | 1.28 | 1.49 | 1.21 | 0.85 | 0.56 | 0.83 | 0.71 | 1.09 | 0.75 | 0.64 | 0.76 | 1.07 | 0.95 | 0.58 | 0.78 | 0.71 | 0.57 | 0.64 | 0.81 | 0.72 | 0.55 |
| 5.55 | 1.10 | 0.99 | 0.99 | 1.00 | 0.90 | 1.02 | 1.01 | 1.54 | 1.41 | 1.45 | 1.01 | 0.57 | 0.96 | 0.87 | 1.14 | 0.94 | 0.61 | 0.83 | 1.26 | 0.87 | 0.60 | 0.78 | 0.70 | 0.59 | 0.75 | 0.78 | 0.66 | 0.52 |
| 5.65 | 1.08 | 0.97 | 0.99 | 0.98 | 0.92 | 0.99 | 0.99 | 1.54 | 1.47 | 1.48 | 1.14 | 0.68 | 0.93 | 1.03 | 1.26 | 0.70 | 0.66 | 0.98 | 1.31 | 1.00 | 0.62 | 0.95 | 0.72 | 0.63 | 0.89 | 0.74 | 0.65 | 0.47 |
| 5.75 | 1.07 | 1.04 | 0.99 | 0.97 | 0.91 | 0.98 | 0.99 | 1.45 | 1.56 | 1.49 | 1.21 | 0.72 | 0.89 | 0.99 | 1.37 | 1.06 | 0.70 | 0.88 | 1.31 | 1.19 | 0.64 | 0.99 | 0.82 | 0.58 | 0.92 | 0.73 | 0.73 | 0.60 |
| 5.85 | 1.05 | 0.98 | 1.00 | 1.01 | 0.94 | 0.95 | 0.98 | 1.57 | 1.68 | 1.43 | 1.26 | 0.76 | 0.97 | 1.19 | 1.37 | 1.01 | 0.70 | 0.97 | 1.35 | 1.28 | 0.66 | 0.99 | 0.79 | 0.63 | 0.90 | 0.72 | 0.74 | 0.46 |
| 5.95 | 1.05 | 1.05 | 0.98 | 1.00 | 0.90 | 0.94 | 1.00 | 1.52 | 1.54 | 1.38 | 1.31 | 0.84 | 1.18 | 1.34 | 1.39 | 0.84 | 0.79 | 1.02 | 1.51 | 1.28 | 0.74 | 1.06 | 1.04 | 0.70 | 1.08 | 0.75 | 0.78 | 0.65 |

At 2380 K:

| r (Å) | O–O | O–Si | O–Ti | O–Ge | O–Zr | O–Ba | O–Pb | Si–Si | Si–Ti | Si–Ge | Si–Zr | Si–Ba | Si–Pb | Ti–Ti | Ti–Ge | Ti–Zr | Ti–Ba | Ti–Pb | Ge–Ge | Ge–Zr | Ge–Ba | Ge–Pb | Zr–Zr | Zr–Ba | Zr–Pb | Ba–Ba | Ba–Pb | Pb–Pb |
| --- | --- | --- | --- | --- | --- | --- | --- | --- | --- | --- | --- | --- | --- | --- | --- | --- | --- | --- | --- | --- | --- | --- | --- | --- | --- | --- | --- | --- |
| 1.15 | 0.03 | 0 | 0 | 0 | 0 | 0 | 0 | 0 | 0 | 0 | 0 | 0 | 0 | 0 | 0 | 0 | 0 | 0 | 0 | 0 | 0 | 0 | 0 | 0 | 0 | 0 | 0 | 0 |
| 1.25 | 0.16 | 0 | 0 | 0 | 0 | 0 | 0 | 0 | 0 | 0 | 0 | 0 | 0 | 0 | 0 | 0 | 0 | 0 | 0 | 0 | 0 | 0 | 0 | 0 | 0 | 0 | 0 | 0 |
| 1.35 | 0.29 | 0 | 0 | 0 | 0 | 0 | 0 | 0 | 0 | 0 | 0 | 0 | 0 | 0 | 0 | 0 | 0 | 0 | 0 | 0 | 0 | 0 | 0 | 0 | 0 | 0 | 0 | 0 |
| 1.45 | 0.23 | 1.35 | 0 | 0 | 0 | 0 | 0 | 0 | 0 | 0 | 0 | 0 | 0 | 0 | 0 | 0 | 0 | 0 | 0 | 0 | 0 | 0 | 0 | 0 | 0 | 0 | 0 | 0 |
| 1.55 | 0.16 | 10.26 | 0.36 | 0.79 | 0 | 0 | 0 | 0 | 0 | 0 | 0 | 0 | 0 | 0 | 0 | 0 | 0 | 0 | 0 | 0 | 0 | 0 | 0 | 0 | 0 | 0 | 0 | 0 |
| 1.65 | 0.07 | 15.53 | 3.25 | 7.14 | 0.05 | 0 | 0 | 0 | 0 | 0 | 0 | 0 | 0 | 0 | 0 | 0 | 0 | 0 | 0 | 0 | 0 | 0 | 0 | 0 | 0 | 0 | 0 | 0 |
| 1.75 | 0.03 | 8.25 | 8.04 | 12.34 | 1.14 | 0 | 0.01 | 0 | 0 | 0 | 0 | 0 | 0 | 0 | 0 | 0 | 0 | 0 | 0 | 0 | 0 | 0 | 0 | 0 | 0 | 0 | 0 | 0 |
| 1.85 | 0.01 | 2.64 | 8.74 | 8.21 | 3.93 | 0 | 0.23 | 0 | 0 | 0 | 0 | 0 | 0 | 0 | 0 | 0 | 0 | 0 | 0 | 0 | 0 | 0 | 0 | 0 | 0 | 0 | 0 | 0 |
| 1.95 | 0.01 | 0.74 | 5.63 | 3.34 | 6.84 | 0 | 0.97 | 0 | 0 | 0 | 0 | 0 | 0 | 0 | 0 | 0 | 0 | 0 | 0 | 0 | 0 | 0 | 0 | 0 | 0 | 0 | 0 | 0 |
| 2.05 | 0.01 | 0.19 | 3.11 | 1.20 | 6.45 | 0.04 | 2.20 | 0 | 0 | 0 | 0 | 0 | 0 | 0 | 0 | 0 | 0 | 0 | 0 | 0 | 0 | 0 | 0 | 0 | 0 | 0 | 0 | 0 |
| 2.15 | 0.03 | 0.06 | 1.57 | 0.40 | 5.10 | 0.21 | 2.86 | 0 | 0 | 0 | 0 | 0 | 0 | 0 | 0 | 0 | 0 | 0 | 0 | 0 | 0 | 0 | 0 | 0 | 0 | 0 | 0 | 0 |
| 2.25 | 0.10 | 0.01 | 0.85 | 0.15 | 3.15 | 0.67 | 2.67 | 0 | 0 | 0.02 | 0 | 0 | 0 | 0 | 0 | 0 | 0 | 0 | 0 | 0 | 0 | 0 | 0 | 0 | 0 | 0 | 0 | 0 |
| 2.35 | 0.28 | 0.02 | 0.50 | 0.07 | 2.00 | 1.41 | 2.37 | 0 | 0.03 | 0 | 0 | 0 | 0 | 0 | 0 | 0 | 0 | 0 | 0 | 0 | 0 | 0 | 0 | 0 | 0 | 0 | 0 | 0 |
| 2.45 | 0.68 | 0.01 | 0.34 | 0.07 | 1.09 | 2.15 | 1.74 | 0 | 0.05 | 0.13 | 0.03 | 0 | 0 | 0 | 0.05 | 0 | 0 | 0 | 0 | 0.03 | 0 | 0 | 0 | 0 | 0 | 0 | 0 | 0 |
| 2.55 | 1.20 | 0.01 | 0.25 | 0.06 | 0.73 | 2.47 | 1.49 | 0.07 | 0.17 | 0.20 | 0.12 | 0 | 0.05 | 0.07 | 0.03 | 0 | 0 | 0 | 0.03 | 0 | 0 | 0.02 | 0 | 0 | 0 | 0 | 0 | 0 |
| 2.65 | 1.73 | 0.02 | 0.18 | 0.07 | 0.51 | 2.59 | 1.18 | 0.03 | 0.55 | 0.20 | 0.48 | 0.01 | 0.09 | 0.07 | 0.32 | 0.10 | 0 | 0.10 | 0 | 0.07 | 0 | 0.02 | 0 | 0 | 0 | 0 | 0 | 0 |
| 2.75 | 1.98 | 0.03 | 0.18 | 0.08 | 0.36 | 2.31 | 0.94 | 0.09 | 0.64 | 0.40 | 1.24 | 0.05 | 0.28 | 0.25 | 0.34 | 0.09 | 0.03 | 0.10 | 0.20 | 0.51 | 0.05 | 0.30 | 0 | 0 | 0.07 | 0 | 0 | 0.07 |
| 2.85 | 1.95 | 0.06 | 0.18 | 0.12 | 0.32 | 2.05 | 0.89 | 0.29 | 1.08 | 0.64 | 1.81 | 0.25 | 0.73 | 0.83 | 0.88 | 0.60 | 0.03 | 0.54 | 0.48 | 0.74 | 0.09 | 0.32 | 0.30 | 0.01 | 0.24 | 0 | 0.01 | 0.18 |
| 2.95 | 1.76 | 0.09 | 0.19 | 0.14 | 0.28 | 1.76 | 0.79 | 0.42 | 1.15 | 1.14 | 2.86 | 0.56 | 1.45 | 1.11 | 1.08 | 1.28 | 0.10 | 0.75 | 0.74 | 1.03 | 0.31 | 0.93 | 0.27 | 0.02 | 0.42 | 0.01 | 0.06 | 0.34 |
| 3.05 | 1.56 | 0.15 | 0.22 | 0.19 | 0.24 | 1.48 | 0.70 | 0.44 | 1.20 | 1.72 | 1.95 | 1.32 | 1.50 | 1.57 | 1.25 | 1.43 | 0.32 | 1.31 | 1.41 | 1.01 | 0.76 | 1.13 | 1.19 | 0.07 | 0.96 | 0.02 | 0.09 | 0.73 |
| 3.15 | 1.33 | 0.19 | 0.25 | 0.21 | 0.31 | 1.23 | 0.71 | 0.46 | 1.45 | 1.92 | 1.92 | 1.95 | 2.20 | 1.67 | 1.42 | 1.74 | 0.77 | 1.15 | 1.50 | 1.33 | 1.35 | 1.55 | 1.81 | 0.20 | 1.37 | 0.07 | 0.23 | 1.17 |
| 3.25 | 1.12 | 0.25 | 0.31 | 0.30 | 0.32 | 1.06 | 0.64 | 0.45 | 1.62 | 1.84 | 2.21 | 2.69 | 1.86 | 1.52 | 1.48 | 1.91 | 1.18 | 2.00 | 1.62 | 1.52 | 1.94 | 1.61 | 3.23 | 0.47 | 1.45 | 0.13 | 0.44 | 1.75 |
| 3.35 | 1.01 | 0.34 | 0.32 | 0.34 | 0.34 | 0.98 | 0.68 | 0.27 | 1.54 | 1.34 | 2.59 | 2.77 | 1.63 | 1.51 | 1.75 | 2.08 | 1.89 | 1.97 | 1.60 | 1.39 | 2.18 | 1.73 | 2.38 | 0.82 | 2.02 | 0.25 | 0.72 | 2.04 |
| 3.45 | 0.92 | 0.43 | 0.45 | 0.42 | 0.40 | 0.87 | 0.71 | 0.11 | 1.72 | 0.96 | 2.34 | 2.95 | 1.72 | 2.05 | 1.70 | 1.55 | 2.26 | 1.80 | 1.07 | 1.57 | 2.54 | 2.01 | 2.97 | 1.27 | 1.80 | 0.38 | 1.16 | 2.09 |
| 3.55 | 0.87 | 0.51 | 0.47 | 0.53 | 0.41 | 0.82 | 0.71 | 0.07 | 1.07 | 0.54 | 2.55 | 2.89 | 1.73 | 1.58 | 1.33 | 1.95 | 2.41 | 2.52 | 0.69 | 1.88 | 2.74 | 1.98 | 2.59 | 1.71 | 2.10 | 0.60 | 1.25 | 2.28 |
| 3.65 | 0.86 | 0.63 | 0.61 | 0.61 | 0.50 | 0.77 | 0.69 | 0.05 | 0.89 | 0.32 | 2.23 | 2.94 | 1.29 | 1.21 | 1.00 | 2.13 | 2.58 | 1.84 | 0.45 | 1.73 | 2.75 | 1.69 | 2.34 | 2.11 | 2.61 | 0.79 | 1.42 | 1.94 |
| 3.75 | 0.84 | 0.69 | 0.68 | 0.69 | 0.59 | 0.74 | 0.69 | 0.02 | 0.44 | 0.11 | 1.52 | 2.65 | 1.41 | 0.87 | 0.72 | 1.42 | 2.57 | 2.32 | 0.28 | 1.68 | 2.70 | 1.56 | 2.49 | 2.40 | 2.54 | 1.01 | 1.76 | 2.55 |
| 3.85 | 0.83 | 0.87 | 0.70 | 0.76 | 0.71 | 0.72 | 0.75 | 0.03 | 0.31 | 0.18 | 0.78 | 2.46 | 1.22 | 0.63 | 0.56 | 1.56 | 2.51 | 1.89 | 0.19 | 1.37 | 2.31 | 1.44 | 1.84 | 2.38 | 2.12 | 1.20 | 1.65 | 2.67 |
| 3.95 | 0.82 | 0.95 | 0.83 | 0.89 | 0.79 | 0.73 | 0.77 | 0.04 | 0.18 | 0.15 | 0.68 | 2.26 | 1.01 | 0.53 | 0.31 | 1.33 | 2.34 | 1.64 | 0.18 | 0.74 | 2.29 | 1.27 | 2.31 | 2.30 | 2.11 | 1.44 | 1.77 | 2.56 |
| 4.05 | 0.81 | 1.01 | 0.90 | 0.99 | 0.89 | 0.77 | 0.83 | 0.07 | 0.17 | 0.17 | 0.39 | 1.96 | 0.73 | 0.47 | 0.34 | 0.86 | 2.13 | 1.65 | 0.18 | 0.56 | 2.11 | 0.88 | 1.36 | 2.34 | 2.02 | 1.58 | 1.81 | 2.28 |
| 4.15 | 0.82 | 1.10 | 1.02 | 1.01 | 0.97 | 0.78 | 0.90 | 0.14 | 0.27 | 0.18 | 0.33 | 1.62 | 0.72 | 0.17 | 0.27 | 0.55 | 1.92 | 1.37 | 0.29 | 0.39 | 1.89 | 0.87 | 1.30 | 1.95 | 1.66 | 1.59 | 1.70 | 2.52 |
| 4.25 | 0.83 | 1.17 | 1.09 | 1.14 | 1.05 | 0.83 | 0.95 | 0.38 | 0.22 | 0.21 | 0.32 | 1.34 | 0.57 | 0.24 | 0.20 | 0.50 | 1.63 | 1.13 | 0.20 | 0.30 | 1.57 | 0.84 | 0.73 | 1.87 | 1.20 | 1.69 | 1.59 | 1.59 |
| 4.35 | 0.83 | 1.23 | 1.15 | 1.18 | 1.14 | 0.85 | 0.99 | 0.28 | 0.20 | 0.36 | 0.27 | 1.12 | 0.62 | 0.36 | 0.33 | 0.37 | 1.42 | 1.00 | 0.31 | 0.27 | 1.38 | 0.72 | 0.56 | 1.61 | 1.29 | 1.68 | 1.54 | 2.00 |
| 4.45 | 0.84 | 1.24 | 1.15 | 1.22 | 1.21 | 0.90 | 1.02 | 0.37 | 0.33 | 0.34 | 0.24 | 0.93 | 0.51 | 0.22 | 0.33 | 0.37 | 1.18 | 0.73 | 0.35 | 0.38 | 1.18 | 0.69 | 0.52 | 1.54 | 1.12 | 1.62 | 1.42 | 1.60 |
| 4.55 | 0.86 | 1.18 | 1.17 | 1.16 | 1.23 | 0.97 | 1.11 | 0.37 | 0.38 | 0.53 | 0.30 | 0.73 | 0.55 | 0.14 | 0.34 | 0.45 | 1.07 | 0.94 | 0.41 | 0.34 | 1.00 | 0.59 | 0.21 | 1.40 | 0.69 | 1.59 | 1.28 | 1.43 |
| 4.65 | 0.89 | 1.17 | 1.16 | 1.16 | 1.22 | 1.03 | 1.15 | 0.38 | 0.52 | 0.54 | 0.34 | 0.65 | 0.52 | 0.20 | 0.65 | 0.33 | 0.90 | 0.84 | 0.55 | 0.35 | 0.78 | 0.56 | 0.27 | 1.13 | 0.91 | 1.52 | 1.17 | 1.42 |
| 4.75 | 0.91 | 1.15 | 1.17 | 1.15 | 1.22 | 1.10 | 1.12 | 0.71 | 0.56 | 0.72 | 0.32 | 0.57 | 0.47 | 0.32 | 0.62 | 0.42 | 0.85 | 0.93 | 0.51 | 0.39 | 0.77 | 0.60 | 0.37 | 0.99 | 0.85 | 1.34 | 1.03 | 1.27 |
| 4.85 | 0.95 | 1.14 | 1.14 | 1.15 | 1.22 | 1.15 | 1.11 | 0.72 | 0.55 | 0.72 | 0.38 | 0.54 | 0.50 | 0.16 | 0.78 | 0.43 | 0.66 | 0.68 | 0.59 | 0.50 | 0.64 | 0.67 | 0.39 | 0.87 | 0.61 | 1.29 | 0.92 | 1.24 |
| 4.95 | 1.00 | 1.08 | 1.05 | 1.10 | 1.14 | 1.16 | 1.12 | 0.73 | 0.81 | 0.92 | 0.49 | 0.46 | 0.58 | 0.26 | 0.89 | 0.44 | 0.73 | 0.75 | 0.77 | 0.55 | 0.62 | 0.74 | 0.22 | 0.85 | 0.53 | 1.22 | 0.91 | 0.97 |
| 5.05 | 1.02 | 1.06 | 1.05 | 1.07 | 1.04 | 1.19 | 1.08 | 0.87 | 0.87 | 1.02 | 0.57 | 0.50 | 0.56 | 0.42 | 0.78 | 0.50 | 0.64 | 0.80 | 0.88 | 0.53 | 0.62 | 0.62 | 0.36 | 0.72 | 0.62 | 1.16 | 0.85 | 1.09 |
| 5.15 | 1.05 | 1.04 | 1.01 | 1.04 | 1.01 | 1.17 | 1.05 | 1.13 | 1.06 | 1.23 | 0.63 | 0.45 | 0.54 | 0.46 | 0.92 | 0.71 | 0.59 | 0.79 | 0.79 | 0.72 | 0.59 | 0.61 | 0.37 | 0.65 | 0.77 | 1.06 | 0.87 | 1.03 |
| 5.25 | 1.06 | 1.04 | 0.99 | 1.02 | 0.97 | 1.14 | 1.02 | 1.11 | 1.06 | 1.28 | 0.74 | 0.51 | 0.73 | 0.50 | 1.04 | 0.67 | 0.63 | 0.79 | 0.90 | 0.58 | 0.51 | 0.66 | 0.35 | 0.67 | 0.62 | 1.01 | 0.73 | 0.90 |
| 5.35 | 1.09 | 1.00 | 0.99 | 1.05 | 0.94 | 1.11 | 0.99 | 1.31 | 1.11 | 1.46 | 0.74 | 0.51 | 0.69 | 0.56 | 1.19 | 0.64 | 0.56 | 0.82 | 1.06 | 0.79 | 0.54 | 0.75 | 0.41 | 0.61 | 0.54 | 0.95 | 0.75 | 1.04 |
| 5.45 | 1.10 | 0.99 | 1.01 | 1.00 | 0.92 | 1.07 | 1.01 | 1.41 | 1.19 | 1.41 | 0.79 | 0.55 | 0.86 | 0.47 | 1.24 | 0.83 | 0.62 | 0.78 | 1.09 | 0.82 | 0.53 | 0.75 | 0.51 | 0.59 | 0.74 | 0.85 | 0.78 | 0.66 |
| 5.55 | 1.09 | 1.04 | 0.95 | 1.01 | 0.92 | 1.01 | 0.97 | 1.57 | 1.32 | 1.61 | 0.78 | 0.58 | 0.76 | 0.85 | 1.32 | 0.95 | 0.63 | 0.88 | 1.26 | 0.91 | 0.60 | 0.69 | 0.57 | 0.67 | 0.88 | 0.85 | 0.72 | 1.02 |
| 5.65 | 1.09 | 1.00 | 0.97 | 0.97 | 0.89 | 0.98 | 0.97 | 1.55 | 1.43 | 1.67 | 0.89 | 0.70 | 0.85 | 0.73 | 1.44 | 0.82 | 0.57 | 0.97 | 1.37 | 0.91 | 0.61 | 0.74 | 0.52 | 0.65 | 0.78 | 0.80 | 0.73 | 0.85 |
| 5.75 | 1.07 | 1.00 | 1.02 | 1.00 | 0.91 | 0.96 | 0.96 | 1.37 | 1.60 | 1.55 | 1.11 | 0.69 | 0.92 | 0.63 | 1.62 | 0.93 | 0.68 | 0.99 | 1.29 | 0.97 | 0.64 | 0.97 | 0.66 | 0.67 | 0.83 | 0.77 | 0.72 | 0.71 |
| 5.85 | 1.07 | 1.02 | 1.02 | 1.02 | 0.92 | 0.93 | 1.00 | 1.40 | 1.60 | 1.65 | 1.04 | 0.72 | 0.87 | 0.75 | 1.58 | 0.96 | 0.70 | 0.83 | 1.38 | 1.19 | 0.71 | 0.93 | 0.70 | 0.72 | 0.89 | 0.79 | 0.78 | 0.91 |
| 5.95 | 1.06 | 1.01 | 1.01 | 1.03 | 0.90 | 0.93 | 0.98 | 1.41 | 1.46 | 1.66 | 1.16 | 0.79 | 0.99 | 0.91 | 1.37 | 1.24 | 0.75 | 0.81 | 1.26 | 1.09 | 0.75 | 0.87 | 0.92 | 0.76 | 0.93 | 0.78 | 0.77 | 0.80 |

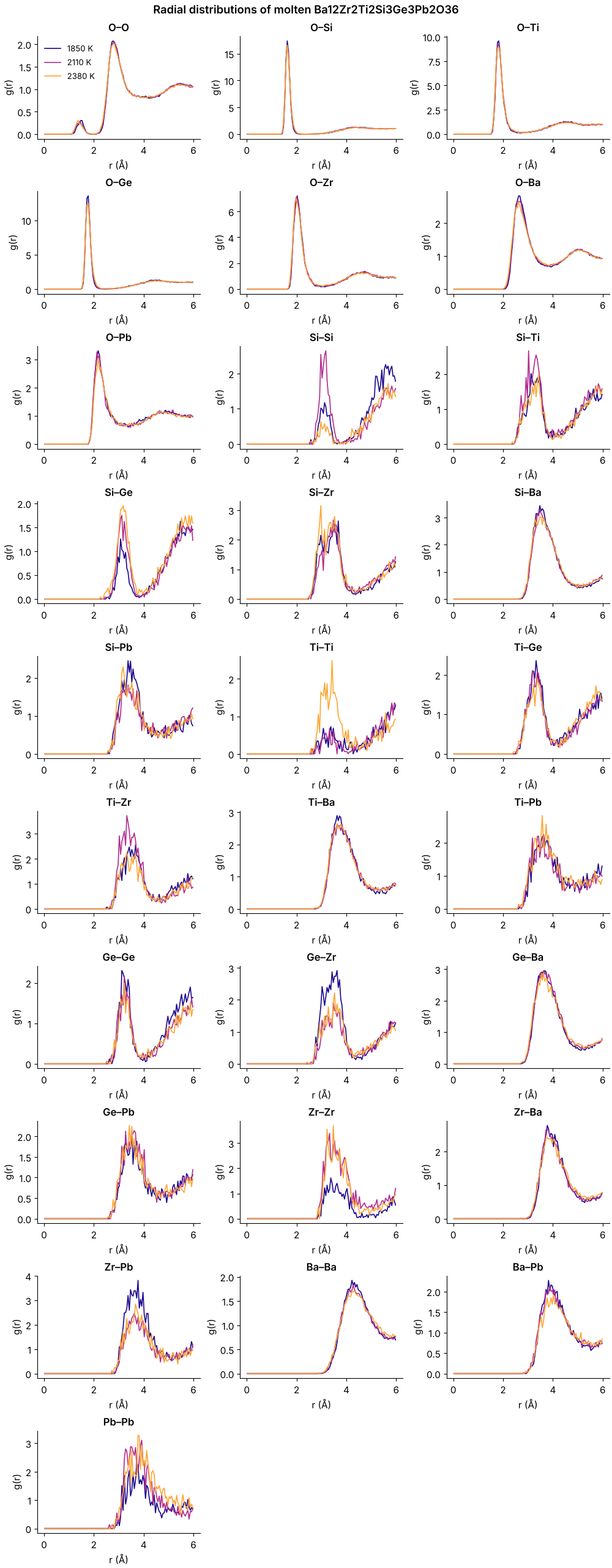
The radial distribution of each pair of elements in molten Ba12Zr2Ti2Si3Ge3Pb2O36, at 1850, 2110 and 2380 K.

The number of neighbours is the integral of 4πr²ρ g(r) out to the minimum after the first peak, on the finer steps. A peak under 0.8 doesn't count, and a pair is left out unless g(r), smoothed, then falls to under 1 and under 0.6 of the peak within the range gathered.

| T (K) | Pair | Peak (Å) | Height | Minimum (Å) | Of the second round the first | Of the first round the second |
| --- | --- | --- | --- | --- | --- | --- |
| 1850 | O–O | 2.78 | 2.1 | 4.25 | 9.01 | 9.01 |
| 2110 | O–O | 2.83 | 2.1 | 4.05 | 7.77 | 7.77 |
| 2380 | O–O | 2.83 | 2.0 | 4.10 | 7.73 | 7.73 |
| 1850 | O–Si | 1.62 | 17.4 | 2.25 | 0.33 | 4.00 |
| 2110 | O–Si | 1.62 | 16.5 | 2.30 | 0.33 | 4.00 |
| 2380 | O–Si | 1.62 | 16.6 | 2.55 | 0.33 | 4.00 |
| 1850 | O–Ti | 1.83 | 9.6 | 2.70 | 0.25 | 4.45 |
| 2110 | O–Ti | 1.83 | 9.2 | 2.90 | 0.25 | 4.54 |
| 2380 | O–Ti | 1.83 | 9.0 | 2.75 | 0.24 | 4.39 |
| 1850 | O–Ge | 1.78 | 13.5 | 2.50 | 0.33 | 4.01 |
| 2110 | O–Ge | 1.78 | 12.4 | 2.50 | 0.33 | 4.02 |
| 2380 | O–Ge | 1.78 | 12.5 | 2.65 | 0.34 | 4.03 |
| 1850 | O–Zr | 2.02 | 7.2 | 3.10 | 0.31 | 5.57 |
| 2110 | O–Zr | 2.02 | 7.1 | 3.00 | 0.30 | 5.46 |
| 2380 | O–Zr | 1.98 | 7.0 | 3.05 | 0.30 | 5.35 |
| 1850 | O–Ba | 2.62 | 2.8 | 3.90 | 2.72 | 8.16 |
| 2110 | O–Ba | 2.62 | 2.7 | 3.80 | 2.53 | 7.58 |
| 2380 | O–Ba | 2.62 | 2.7 | 3.90 | 2.58 | 7.74 |
| 1850 | O–Pb | 2.18 | 3.3 | 3.40 | 0.29 | 5.24 |
| 2110 | O–Pb | 2.12 | 3.3 | 3.50 | 0.29 | 5.28 |
| 2380 | O–Pb | 2.18 | 3.0 | 3.30 | 0.25 | 4.58 |
| 1850 | Si–Si | 3.12 | 1.2 | 3.65 | 0.16 | 0.16 |
| 2110 | Si–Si | 3.18 | 2.6 | 3.90 | 0.37 | 0.37 |
| 1850 | Si–Ti | 3.48 | 1.9 | 4.30 | 0.37 | 0.55 |
| 2110 | Si–Ti | 3.33 | 2.5 | 4.15 | 0.43 | 0.65 |
| 2380 | Si–Ti | 3.43 | 2.0 | 4.00 | 0.31 | 0.46 |
| 1850 | Si–Ge | 3.08 | 1.3 | 3.85 | 0.18 | 0.18 |
| 2110 | Si–Ge | 3.12 | 1.7 | 3.90 | 0.29 | 0.29 |
| 2380 | Si–Ge | 3.18 | 2.0 | 4.00 | 0.37 | 0.37 |
| 2110 | Si–Zr | 3.48 | 2.7 | 4.40 | 0.54 | 0.82 |
| 1850 | Si–Ba | 3.48 | 3.4 | 5.10 | 6.80 | 1.70 |
| 2110 | Si–Ba | 3.48 | 3.3 | 5.05 | 6.43 | 1.61 |
| 2380 | Si–Ba | 3.48 | 3.0 | 5.10 | 6.43 | 1.61 |
| 1850 | Si–Pb | 3.38 | 2.5 | 5.05 | 0.78 | 1.17 |
| 2110 | Si–Pb | 3.38 | 1.8 | 4.60 | 0.54 | 0.80 |
| 2380 | Si–Pb | 3.18 | 2.3 | 4.80 | 0.61 | 0.92 |
| 2380 | Ti–Ti | 3.43 | 2.5 | 4.55 | 0.41 | 0.41 |
| 1850 | Ti–Ge | 3.33 | 2.4 | 4.10 | 0.60 | 0.40 |
| 2110 | Ti–Ge | 3.18 | 2.1 | 4.30 | 0.59 | 0.39 |
| 2380 | Ti–Ge | 3.38 | 1.9 | 4.25 | 0.52 | 0.35 |
| 1850 | Ti–Zr | 3.43 | 2.5 | 4.55 | 0.67 | 0.67 |
| 2110 | Ti–Zr | 3.33 | 3.7 | 4.75 | 0.88 | 0.88 |
| 2380 | Ti–Zr | 3.33 | 2.2 | 4.65 | 0.59 | 0.59 |
| 1850 | Ti–Ba | 3.62 | 2.9 | 5.55 | 7.51 | 1.25 |
| 2110 | Ti–Ba | 3.62 | 2.6 | 5.35 | 6.91 | 1.15 |
| 2380 | Ti–Ba | 3.62 | 2.6 | 5.40 | 6.84 | 1.14 |
| 1850 | Ti–Pb | 3.62 | 2.2 | 5.10 | 0.91 | 0.91 |
| 2110 | Ti–Pb | 3.43 | 2.2 | 5.10 | 0.85 | 0.85 |
| 2380 | Ti–Pb | 3.58 | 2.8 | 4.90 | 0.87 | 0.87 |
| 1850 | Ge–Ge | 3.12 | 2.3 | 4.10 | 0.42 | 0.42 |
| 2110 | Ge–Ge | 3.23 | 2.2 | 3.90 | 0.38 | 0.38 |
| 2380 | Ge–Ge | 3.23 | 2.0 | 4.00 | 0.35 | 0.35 |
| 1850 | Ge–Zr | 3.62 | 2.9 | 4.40 | 0.68 | 1.03 |
| 2110 | Ge–Zr | 3.48 | 1.9 | 4.40 | 0.41 | 0.62 |
| 2380 | Ge–Zr | 3.53 | 2.2 | 4.35 | 0.45 | 0.67 |
| 1850 | Ge–Ba | 3.68 | 3.0 | 5.15 | 6.78 | 1.69 |
| 2110 | Ge–Ba | 3.62 | 3.0 | 5.25 | 7.11 | 1.78 |
| 2380 | Ge–Ba | 3.62 | 2.9 | 5.30 | 6.84 | 1.71 |
| 1850 | Ge–Pb | 3.53 | 2.1 | 4.60 | 0.57 | 0.86 |
| 2110 | Ge–Pb | 3.62 | 2.1 | 4.60 | 0.65 | 0.98 |
| 2380 | Ge–Pb | 3.43 | 2.3 | 4.70 | 0.63 | 0.95 |
| 1850 | Zr–Zr | 3.38 | 1.6 | 4.50 | 0.38 | 0.38 |
| 2110 | Zr–Zr | 3.33 | 3.4 | 4.90 | 0.97 | 0.97 |
| 2380 | Zr–Zr | 3.48 | 3.7 | 4.65 | 0.78 | 0.78 |
| 1850 | Zr–Ba | 3.78 | 2.8 | 5.30 | 6.68 | 1.11 |
| 2110 | Zr–Ba | 3.78 | 2.7 | 5.40 | 6.82 | 1.14 |
| 2380 | Zr–Ba | 3.78 | 2.4 | 5.45 | 6.80 | 1.13 |
| 1850 | Zr–Pb | 3.78 | 3.8 | 5.10 | 1.34 | 1.34 |
| 2110 | Zr–Pb | 3.62 | 2.5 | 5.20 | 0.98 | 0.98 |
| 2380 | Zr–Pb | 3.68 | 2.8 | 4.95 | 0.93 | 0.93 |
| 1850 | Ba–Ba | 4.23 | 1.9 | 5.70 | 7.48 | 7.48 |
| 2110 | Ba–Ba | 4.28 | 1.8 | 5.85 | 7.74 | 7.74 |
| 2380 | Ba–Ba | 4.33 | 1.7 | 5.80 | 7.42 | 7.42 |
| 1850 | Ba–Pb | 3.83 | 2.3 | 5.60 | 1.20 | 7.21 |
| 2110 | Ba–Pb | 3.88 | 2.1 | 5.60 | 1.19 | 7.13 |
| 2380 | Ba–Pb | 4.03 | 1.9 | 5.65 | 1.13 | 6.77 |
| 1850 | Pb–Pb | 3.73 | 2.3 | 4.75 | 0.70 | 0.70 |

The same integral, out to about a covalent bond's length, shows bonds between elements that were given negative nominal charges, which those charges don't allow for. The crystal's are counted for as many atoms. All runs began from one melt, so any beyond the crystal's may have formed while that was made.

| T (K) | Pair | Within (Å) | Bonds in the box |
| --- | --- | --- | --- |
| crystal at rest | O–O | 1.70 | 0.0 |
| 1850 | O–O | 1.70 | 10.9 |
| 2110 | O–O | 1.70 | 9.9 |
| 2380 | O–O | 1.70 | 10.0 |

### Diffusion

The mean squared displacement of O, in Å²:

| Time (ps) | 1850 K | 2110 K | 2380 K |
| --- | --- | --- | --- |
| 0.1 | 0.59 | 0.69 | 0.83 |
| 0.2 | 0.96 | 1.14 | 1.43 |
| 0.3 | 1.23 | 1.48 | 1.91 |
| 0.4 | 1.46 | 1.75 | 2.33 |
| 0.7 | 1.95 | 2.41 | 3.34 |
| 1.2 | 2.55 | 3.28 | 4.70 |
| 1.9 | 3.26 | 4.34 | 6.34 |
| 3.1 | 4.25 | 5.94 | 8.86 |
| 5.0 | 5.61 | 8.15 | 12.32 |
| 7.5 | 7.12 | 10.56 | 16.37 |
| 10.0 | 8.44 | 12.66 | 20.19 |
| 12.5 | 9.53 | 14.56 | 24.20 |
| 15.0 | 10.49 | 16.26 | 28.16 |
| 17.5 | 11.33 | 18.16 | 32.13 |
| 20.0 | 12.33 | 19.57 | 36.72 |

The mean squared displacement of Si, in Å²:

| Time (ps) | 1850 K | 2110 K | 2380 K |
| --- | --- | --- | --- |
| 0.1 | 0.25 | 0.28 | 0.33 |
| 0.2 | 0.39 | 0.46 | 0.57 |
| 0.3 | 0.52 | 0.60 | 0.78 |
| 0.4 | 0.61 | 0.72 | 0.96 |
| 0.7 | 0.80 | 0.97 | 1.36 |
| 1.2 | 1.01 | 1.28 | 1.89 |
| 1.9 | 1.27 | 1.68 | 2.56 |
| 3.1 | 1.62 | 2.33 | 3.70 |
| 5.0 | 2.14 | 3.27 | 5.32 |
| 7.5 | 2.69 | 4.42 | 7.35 |
| 10.0 | 3.28 | 5.36 | 9.22 |
| 12.5 | 3.69 | 6.53 | 11.35 |
| 15.0 | 4.06 | 7.26 | 13.03 |
| 17.5 | 4.51 | 7.93 | 15.53 |
| 20.0 | 4.98 | 8.41 | 17.46 |

The mean squared displacement of Ti, in Å²:

| Time (ps) | 1850 K | 2110 K | 2380 K |
| --- | --- | --- | --- |
| 0.1 | 0.24 | 0.28 | 0.33 |
| 0.2 | 0.41 | 0.50 | 0.61 |
| 0.3 | 0.54 | 0.67 | 0.82 |
| 0.4 | 0.64 | 0.80 | 1.01 |
| 0.7 | 0.86 | 1.10 | 1.46 |
| 1.2 | 1.09 | 1.49 | 2.09 |
| 1.9 | 1.43 | 1.97 | 2.91 |
| 3.1 | 1.89 | 2.78 | 4.43 |
| 5.0 | 2.55 | 3.99 | 6.69 |
| 7.5 | 3.42 | 5.60 | 9.21 |
| 10.0 | 4.38 | 7.10 | 12.24 |
| 12.5 | 5.05 | 8.71 | 15.03 |
| 15.0 | 6.10 | 10.25 | 18.35 |
| 17.5 | 6.98 | 11.82 | 21.95 |
| 20.0 | 7.79 | 13.16 | 25.66 |

The mean squared displacement of Ge, in Å²:

| Time (ps) | 1850 K | 2110 K | 2380 K |
| --- | --- | --- | --- |
| 0.1 | 0.22 | 0.25 | 0.30 |
| 0.2 | 0.39 | 0.46 | 0.58 |
| 0.3 | 0.52 | 0.61 | 0.81 |
| 0.4 | 0.61 | 0.73 | 0.99 |
| 0.7 | 0.80 | 0.99 | 1.46 |
| 1.2 | 1.02 | 1.32 | 2.06 |
| 1.9 | 1.27 | 1.72 | 2.85 |
| 3.1 | 1.61 | 2.33 | 4.13 |
| 5.0 | 2.13 | 3.24 | 6.12 |
| 7.5 | 2.86 | 4.35 | 8.54 |
| 10.0 | 3.48 | 5.50 | 11.10 |
| 12.5 | 4.07 | 6.50 | 13.56 |
| 15.0 | 4.53 | 7.48 | 15.95 |
| 17.5 | 5.21 | 8.61 | 18.40 |
| 20.0 | 5.48 | 9.83 | 21.41 |

The mean squared displacement of Zr, in Å²:

| Time (ps) | 1850 K | 2110 K | 2380 K |
| --- | --- | --- | --- |
| 0.1 | 0.21 | 0.23 | 0.29 |
| 0.2 | 0.37 | 0.42 | 0.56 |
| 0.3 | 0.50 | 0.57 | 0.79 |
| 0.4 | 0.59 | 0.69 | 0.98 |
| 0.7 | 0.79 | 0.97 | 1.45 |
| 1.2 | 1.04 | 1.31 | 2.10 |
| 1.9 | 1.31 | 1.79 | 2.98 |
| 3.1 | 1.72 | 2.51 | 4.53 |
| 5.0 | 2.36 | 3.66 | 6.94 |
| 7.5 | 3.14 | 5.18 | 9.75 |
| 10.0 | 3.70 | 6.65 | 12.93 |
| 12.5 | 4.35 | 8.02 | 16.19 |
| 15.0 | 4.93 | 9.42 | 19.89 |
| 17.5 | 5.50 | 10.42 | 22.87 |
| 20.0 | 6.28 | 11.71 | 26.38 |

The mean squared displacement of Ba, in Å²:

| Time (ps) | 1850 K | 2110 K | 2380 K |
| --- | --- | --- | --- |
| 0.1 | 0.26 | 0.29 | 0.34 |
| 0.2 | 0.63 | 0.73 | 0.87 |
| 0.3 | 0.86 | 1.02 | 1.26 |
| 0.4 | 1.00 | 1.21 | 1.55 |
| 0.7 | 1.29 | 1.64 | 2.25 |
| 1.2 | 1.65 | 2.19 | 3.24 |
| 1.9 | 2.08 | 2.87 | 4.56 |
| 3.1 | 2.74 | 4.02 | 6.77 |
| 5.0 | 3.73 | 5.66 | 10.11 |
| 7.5 | 5.05 | 7.78 | 14.29 |
| 10.0 | 6.46 | 9.67 | 18.68 |
| 12.5 | 7.73 | 11.71 | 23.17 |
| 15.0 | 8.94 | 13.50 | 27.50 |
| 17.5 | 10.52 | 15.61 | 31.51 |
| 20.0 | 11.70 | 17.17 | 35.61 |

The mean squared displacement of Pb, in Å²:

| Time (ps) | 1850 K | 2110 K | 2380 K |
| --- | --- | --- | --- |
| 0.1 | 0.18 | 0.20 | 0.24 |
| 0.2 | 0.52 | 0.58 | 0.70 |
| 0.3 | 0.81 | 0.92 | 1.15 |
| 0.4 | 1.02 | 1.20 | 1.54 |
| 0.7 | 1.38 | 1.76 | 2.44 |
| 1.2 | 1.79 | 2.41 | 3.60 |
| 1.9 | 2.29 | 3.27 | 5.12 |
| 3.1 | 3.10 | 4.66 | 7.85 |
| 5.0 | 4.31 | 6.74 | 11.37 |
| 7.5 | 5.65 | 9.50 | 15.66 |
| 10.0 | 7.01 | 11.87 | 20.67 |
| 12.5 | 8.65 | 14.50 | 25.62 |
| 15.0 | 10.03 | 17.11 | 30.54 |
| 17.5 | 11.30 | 19.54 | 36.68 |
| 20.0 | 13.50 | 21.16 | 43.77 |

D is a sixth of the slope between a tenth and four tenths of the run, with an error from resampling the atoms. The table has it in 10⁻⁵ cm²/s, which is a tenth of an Å²/ps.

| Element | 1850 K | 2110 K | 2380 K |
| --- | --- | --- | --- |
| O | 0.73 ± 0.04 | 1.26 ± 0.07 | 2.68 ± 0.16 |
| Si | 0.31 ± 0.07 | 0.58 ± 0.06 | 1.35 ± 0.20 |
| Ti | 0.58 ± 0.11 | 1.03 ± 0.22 | 2.11 ± 0.29 |
| Ge | 0.38 ± 0.07 | 0.72 ± 0.11 | 1.68 ± 0.26 |
| Zr | 0.42 ± 0.07 | 0.89 ± 0.12 | 2.18 ± 0.36 |
| Ba | 0.89 ± 0.08 | 1.29 ± 0.11 | 2.85 ± 0.17 |
| Pb | 1.00 ± 0.23 | 1.63 ± 0.23 | 3.55 ± 0.62 |

No ionic conductivity is given for a run that isn't fluid, or in which 3% of the anions or more are bonded to one another.

### Viscosity

The viscosity is V/kT times the integral of a shear stress's correlation with itself. Five independent shear stresses were followed, each in two halves of the run, and the error is the standard error of those ten. The table has the integral in mPa s against its upper limit.

| Limit (ps) | 1850 K | 2110 K | 2380 K |
| --- | --- | --- | --- |
| 0.2 | 2.80 ± 0.21 | 2.57 ± 0.21 | 2.42 ± 0.13 |
| 0.4 | 4.16 ± 0.42 | 3.67 ± 0.44 | 3.18 ± 0.21 |
| 0.6 | 5.25 ± 0.62 | 4.67 ± 0.65 | 3.70 ± 0.26 |
| 0.8 | 6.19 ± 0.81 | 5.52 ± 0.83 | 3.91 ± 0.28 |
| 1.0 | 7.07 ± 0.97 | 6.15 ± 0.99 | 3.97 ± 0.33 |
| 1.2 | 7.83 ± 1.14 | 6.65 ± 1.16 | 4.18 ± 0.41 |
| 1.4 | 8.56 ± 1.31 | 7.17 ± 1.38 | 4.41 ± 0.47 |
| 1.6 | 9.31 ± 1.49 | 7.68 ± 1.57 | 4.64 ± 0.57 |
| 1.8 | 10.13 ± 1.67 | 8.15 ± 1.74 | 4.82 ± 0.65 |
| 2.0 | 10.92 ± 1.85 | 8.77 ± 1.92 | 5.04 ± 0.70 |
| 2.2 | 11.58 ± 1.99 | 9.20 ± 2.10 | 5.21 ± 0.77 |
| 2.4 | 12.08 ± 2.13 | 9.63 ± 2.23 | 5.42 ± 0.81 |
| 2.6 | 12.55 ± 2.29 | 10.03 ± 2.32 | 5.52 ± 0.88 |
| 2.8 | 13.05 ± 2.44 | 10.43 ± 2.45 | 5.75 ± 0.93 |
| 3.0 | 13.59 ± 2.60 | 10.68 ± 2.58 | 5.85 ± 0.95 |
| 3.2 | 13.86 ± 2.79 | 10.78 ± 2.75 | 6.09 ± 0.99 |
| 3.4 | 14.15 ± 2.89 | 10.99 ± 2.91 | 6.23 ± 1.03 |
| 3.6 | 14.42 ± 3.03 | 11.16 ± 3.10 | 6.24 ± 1.06 |
| 3.8 | 14.67 ± 3.15 | 11.18 ± 3.25 | 6.25 ± 1.14 |
| 4.0 | 14.78 ± 3.27 | 11.13 ± 3.37 | 6.11 ± 1.18 |

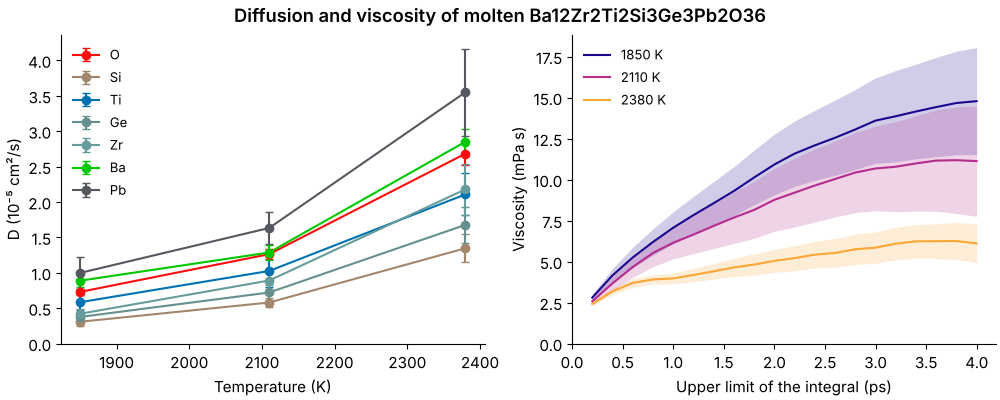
Each element's diffusion coefficient in molten Ba12Zr2Ti2Si3Ge3Pb2O36 against temperature (left), and the Green–Kubo integral of its shear stress with its standard error (right). Its noise grows with the limit, so a viscosity is read from the first stretch that rises by under 15%, if there is one, and leaves out any later drift.

Noise grows with the limit, so the value taken is the mean over the first stretch, from 0.6, 1, 1.4 or 2 ps to twice that, in which the integral rises by under 15%. Half that stretch's change is added to its error in quadrature. Failing such a stretch the last is used, and gives only a lower limit if the rise is larger than the error. At 1850 K it is over 13.24 ± 3.23 mPa s, from 2 to 4 ps. At 2110 K it is 10.36 ± 2.89 mPa s, from 2 to 4 ps. At 2380 K it is 3.94 ± 0.40 mPa s, from 0.6 to 1.2 ps.

## Ion migration in Ba12Zr2Ti2Si3Ge3Pb2O36, polymorph F1

Barriers to a vacancy's hops by the climbing-image nudged elastic band, in a learned interatomic potential that is given the cell's charge. It asks whether any ion moves easily enough to conduct. Only single vacancies are followed. Interstitials, the cost of making a vacancy, its trapping by dopants, grain boundaries and electronic conduction are left out, and the nuclei are classical. No run with vacancies was made. No barrier was checked in DFT.

Polymorph F1 has several orderings. Only F1-1 was run, and it stands for orderings that have 100% of the weight at 300 K. No run is long enough for the orderings to come to equilibrium, so each keeps the one that it began with unless atoms are seen to move.

### The cell

The hops below are between the numbered atoms of the cell as the potential relaxed it.

Relaxed again in the learned potential, the cell has 60 atoms, with a = 9.980, b = 10.136 and c = 10.236 Å, α = 60.6°, β = 80.9° and γ = 71.3°. Its volume is 14.251 Å³ per atom, 1.0% less than in r²SCAN+rVV10. This is the smallest cell with its shortest edges, and all directions below refer to it.

(This table is printed above, under “Molecular dynamics of Ba12Zr2Ti2Si3Ge3Pb2O36, polymorph F1”.)

### Hops of an O vacancy

Taking out one O ion leaves a cell of charge +2, by the nominal charges, and that was given to the potential. The box was 1×2×2 cells, with 240 sites and a width of 9.5 Å. All energies are differences at one charge. In P1 the cell's 36 O sites are of 36 kinds, with 859 distinct hops of up to 6.5 Å. The shortest, and any others needed to join the sites, were calculated, 54 in all. A longer hop, or a way through another element's sites, can be easier, so the barriers below are upper bounds in that respect.

For each hop both ends were relaxed, and a band of seven images between them was relaxed with its highest image climbing to the saddle, until no nudged force was over 0.03 eV/Å. Each band follows, with the moving ion's fractional coordinates. Energies are measured from the lowest point of all the bands, which is the vacancy's lowest form and can lie between two sites. A band can settle on a ridge or fail to converge, so those that failed, and those within 0.25 eV of the highest crossing, were tried twice more from other starts. The lowest is kept.

In hops 1, 7, 15, 16, 17, 26, 28, 29, 30, 31 and 44 the ends merged: once they were relaxed, no atom differed by 0.5 Å between them. There is then no real hop, since the two sites share one split vacancy, and such a pair counts as joined.

Hop 2 takes the ion from the site of atom 28 in cell [0 0 0] to that of atom 17. At the highest image its neighbours are Si at 1.58, O at 2.64, Ba at 2.70, O at 2.70, Ba at 2.83, Pb at 2.92 Å. The tries that converged had saddles at 2.412, 2.412 and 2.413 eV.

| Path (Å) | x | y | z | Energy (eV) |
| --- | --- | --- | --- | --- |
| 0.00 | 0.097 | 0.750 | 0.666 | 1.531 |
| 0.56 | 0.104 | 0.732 | 0.642 | 1.613 |
| 1.12 | 0.112 | 0.707 | 0.615 | 1.821 |
| 1.69 | 0.120 | 0.683 | 0.588 | 2.172 |
| 2.25 | 0.131 | 0.673 | 0.565 | 2.412 |
| 2.78 | 0.140 | 0.658 | 0.543 | 2.305 |
| 3.30 | 0.145 | 0.648 | 0.532 | 2.191 |
| 3.83 | 0.148 | 0.641 | 0.528 | 2.083 |
| 4.37 | 0.150 | 0.635 | 0.526 | 2.022 |

Hop 3 takes the ion from the site of atom 36 in cell [0 0 0] to that of atom 9. At the highest image its neighbours are Si at 1.58, O at 2.64, O at 2.68, Ba at 2.71, Ba at 2.85, Pb at 2.93 Å. The tries that converged had saddles at 2.164, 2.165 and 2.164 eV.

| Path (Å) | x | y | z | Energy (eV) |
| --- | --- | --- | --- | --- |
| 0.00 | 0.864 | 0.832 | 0.527 | 1.990 |
| 0.49 | 0.868 | 0.821 | 0.531 | 2.023 |
| 0.95 | 0.874 | 0.801 | 0.544 | 2.100 |
| 1.40 | 0.882 | 0.772 | 0.563 | 2.164 |
| 1.84 | 0.890 | 0.748 | 0.581 | 1.994 |
| 2.28 | 0.897 | 0.717 | 0.599 | 1.679 |
| 2.70 | 0.901 | 0.680 | 0.617 | 1.558 |
| 3.14 | 0.905 | 0.640 | 0.637 | 1.478 |
| 3.60 | 0.909 | 0.603 | 0.660 | 1.441 |

Hop 4 takes the ion from the site of atom 14 in cell [0 0 1] to that of atom 3. At the highest image its neighbours are Si at 1.57, O at 2.63, Ba at 2.68, O at 2.71, Ba at 2.82, O at 3.04 Å. The tries that converged had saddles at 2.574, 2.576 and 2.574 eV.

| Path (Å) | x | y | z | Energy (eV) |
| --- | --- | --- | --- | --- |
| 0.00 | 0.357 | 0.534 | 1.140 | 2.036 |
| 0.60 | 0.360 | 0.527 | 1.138 | 2.112 |
| 1.21 | 0.364 | 0.519 | 1.132 | 2.251 |
| 1.81 | 0.371 | 0.503 | 1.114 | 2.434 |
| 2.41 | 0.381 | 0.486 | 1.086 | 2.574 |
| 2.89 | 0.391 | 0.476 | 1.065 | 2.385 |
| 3.38 | 0.399 | 0.459 | 1.040 | 2.050 |
| 3.85 | 0.406 | 0.439 | 1.015 | 1.868 |
| 4.33 | 0.411 | 0.425 | 0.992 | 1.800 |

Hop 5 takes the ion from the site of atom 11 in cell [0 0 0] to that of atom 10. At the highest image its neighbours are Si at 1.61, Zr at 2.60, O at 2.63, O at 2.67, O at 2.86, Ba at 2.87 Å. The tries that converged had saddles at 2.168, 2.168 and 2.169 eV.

| Path (Å) | x | y | z | Energy (eV) |
| --- | --- | --- | --- | --- |
| 0.00 | 0.652 | 0.441 | 0.746 | 1.727 |
| 0.98 | 0.649 | 0.390 | 0.710 | 1.868 |
| 1.95 | 0.646 | 0.337 | 0.684 | 2.168 |
| 2.78 | 0.638 | 0.310 | 0.678 | 1.858 |
| 3.60 | 0.635 | 0.301 | 0.669 | 1.416 |
| 4.41 | 0.645 | 0.281 | 0.668 | 0.267 |
| 5.25 | 0.652 | 0.263 | 0.671 | 0.118 |
| 6.09 | 0.640 | 0.285 | 0.657 | 0.359 |
| 6.95 | 0.632 | 0.299 | 0.646 | 0.644 |

Hop 6 takes the ion from the site of atom 31 in cell [0 0 1] to that of atom 22. At the highest image its neighbours are Si at 1.57, O at 2.65, O at 2.70, Ba at 2.71, Ba at 2.86, Pb at 2.97 Å. The tries that converged had saddles at 2.395, 2.395 and 2.395 eV.

| Path (Å) | x | y | z | Energy (eV) |
| --- | --- | --- | --- | --- |
| 0.00 | 0.642 | 0.331 | 1.144 | 2.083 |
| 0.50 | 0.640 | 0.338 | 1.141 | 2.135 |
| 1.01 | 0.638 | 0.350 | 1.135 | 2.230 |
| 1.53 | 0.633 | 0.370 | 1.123 | 2.322 |
| 2.05 | 0.625 | 0.406 | 1.100 | 2.395 |
| 2.59 | 0.615 | 0.435 | 1.078 | 2.170 |
| 3.13 | 0.607 | 0.481 | 1.052 | 1.790 |
| 3.69 | 0.601 | 0.533 | 1.024 | 1.619 |
| 4.25 | 0.596 | 0.578 | 0.996 | 1.546 |

Hop 8 takes the ion from the site of atom 10 in cell [0 0 0] to that of atom 8. At the highest image its neighbours are Si at 1.59, O at 2.63, Ba at 2.70, O at 2.71, Ba at 2.78, Zr at 2.87 Å.

| Path (Å) | x | y | z | Energy (eV) |
| --- | --- | --- | --- | --- |
| 0.00 | 0.631 | 0.300 | 0.645 | 0.641 |
| 0.99 | 0.630 | 0.292 | 0.661 | 0.922 |
| 1.98 | 0.631 | 0.291 | 0.661 | 1.322 |
| 2.96 | 0.657 | 0.285 | 0.646 | 1.842 |
| 3.94 | 0.672 | 0.291 | 0.637 | 2.706 |
| 4.91 | 0.722 | 0.311 | 0.617 | 3.016 |
| 5.66 | 0.766 | 0.335 | 0.597 | 2.551 |
| 6.42 | 0.822 | 0.358 | 0.570 | 1.966 |
| 7.17 | 0.863 | 0.380 | 0.548 | 1.729 |

Hop 9 takes the ion from the site of atom 17 in cell [1 0 0] to that of atom 9. At the highest image its neighbours are Si at 1.58, Ba at 2.61, O at 2.62, O at 2.65, Pb at 2.82, Ba at 2.85 Å. The tries that converged had saddles at 2.149, 2.151 and 2.152 eV.

| Path (Å) | x | y | z | Energy (eV) |
| --- | --- | --- | --- | --- |
| 0.00 | 1.094 | 0.608 | 0.528 | 1.990 |
| 0.39 | 1.087 | 0.608 | 0.533 | 2.010 |
| 0.78 | 1.075 | 0.607 | 0.545 | 2.085 |
| 1.18 | 1.061 | 0.604 | 0.562 | 2.149 |
| 1.69 | 1.046 | 0.603 | 0.583 | 1.906 |
| 2.21 | 1.022 | 0.595 | 0.604 | 1.710 |
| 2.73 | 0.992 | 0.585 | 0.624 | 1.637 |
| 3.26 | 0.963 | 0.574 | 0.646 | 1.553 |
| 3.79 | 0.941 | 0.567 | 0.666 | 1.531 |

Hop 10 takes the ion from the site of atom 31 in cell [0 0 1] to that of atom 3. At the highest image its neighbours are Si at 1.59, Ba at 2.62, O at 2.63, O at 2.64, Pb at 2.86, Ba at 2.86 Å. The tries that converged had saddles at 2.253, 2.254 and 2.251 eV.

| Path (Å) | x | y | z | Energy (eV) |
| --- | --- | --- | --- | --- |
| 0.00 | 0.588 | 0.306 | 1.144 | 2.036 |
| 0.41 | 0.583 | 0.313 | 1.137 | 2.069 |
| 0.80 | 0.573 | 0.325 | 1.121 | 2.168 |
| 1.18 | 0.562 | 0.340 | 1.103 | 2.251 |
| 1.80 | 0.545 | 0.363 | 1.076 | 1.965 |
| 2.43 | 0.519 | 0.374 | 1.051 | 1.859 |
| 3.04 | 0.489 | 0.382 | 1.031 | 1.760 |
| 3.64 | 0.458 | 0.393 | 1.009 | 1.608 |
| 4.25 | 0.433 | 0.406 | 0.989 | 1.547 |

Hop 11 takes the ion from the site of atom 36 in cell [−1 0 0] to that of atom 28. At the highest image its neighbours are Si at 1.59, Ba at 2.61, O at 2.62, O at 2.63, Ba at 2.81, Pb at 2.86 Å. The tries that converged had saddles at 2.240, 2.239 and 2.241 eV.

| Path (Å) | x | y | z | Energy (eV) |
| --- | --- | --- | --- | --- |
| 0.00 | -0.082 | 0.864 | 0.517 | 2.022 |
| 0.40 | -0.076 | 0.857 | 0.524 | 2.052 |
| 0.79 | -0.066 | 0.846 | 0.538 | 2.153 |
| 1.19 | -0.054 | 0.831 | 0.556 | 2.239 |
| 1.81 | -0.034 | 0.808 | 0.584 | 1.978 |
| 2.43 | -0.005 | 0.798 | 0.607 | 1.857 |
| 3.04 | 0.026 | 0.789 | 0.629 | 1.700 |
| 3.64 | 0.056 | 0.777 | 0.653 | 1.514 |
| 4.23 | 0.081 | 0.764 | 0.674 | 1.442 |

Hop 12 takes the ion from the site of atom 22 in cell [0 0 −1] to that of atom 14. At the highest image its neighbours are Si at 1.60, O at 2.62, Ba at 2.62, O at 2.62, Ba at 2.90, Pb at 2.92 Å. The tries that converged had saddles at 2.500, 2.498 and 2.498 eV.

| Path (Å) | x | y | z | Energy (eV) |
| --- | --- | --- | --- | --- |
| 0.00 | 0.580 | 0.601 | -0.017 | 1.798 |
| 0.74 | 0.549 | 0.593 | 0.009 | 1.909 |
| 1.48 | 0.510 | 0.579 | 0.038 | 2.156 |
| 2.23 | 0.474 | 0.564 | 0.063 | 2.269 |
| 2.98 | 0.445 | 0.557 | 0.097 | 2.498 |
| 3.40 | 0.433 | 0.555 | 0.115 | 2.376 |
| 3.83 | 0.421 | 0.553 | 0.132 | 2.197 |
| 4.26 | 0.413 | 0.553 | 0.141 | 2.101 |
| 4.69 | 0.409 | 0.555 | 0.143 | 2.082 |

Hop 13 takes the ion from the site of atom 31 in cell [0 0 0] to that of atom 14. At the highest image its neighbours are Si at 1.58, Ba at 2.60, Ba at 2.61, O at 2.61, O at 2.62, O at 3.06 Å.

| Path (Å) | x | y | z | Energy (eV) |
| --- | --- | --- | --- | --- |
| 0.00 | 0.656 | 0.295 | 0.127 | 1.798 |
| 0.76 | 0.634 | 0.307 | 0.142 | 1.952 |
| 1.53 | 0.605 | 0.319 | 0.170 | 2.618 |
| 2.30 | 0.565 | 0.341 | 0.202 | 3.175 |
| 3.07 | 0.505 | 0.393 | 0.212 | 3.596 |
| 3.79 | 0.449 | 0.452 | 0.202 | 3.187 |
| 4.50 | 0.409 | 0.503 | 0.174 | 2.494 |
| 5.22 | 0.375 | 0.546 | 0.145 | 1.726 |
| 5.94 | 0.348 | 0.575 | 0.127 | 1.546 |

Hop 14 takes the ion from the site of atom 36 in cell [−1 0 0] to that of atom 17. At the highest image its neighbours are Si at 1.58, Ba at 2.58, Ba at 2.60, O at 2.60, O at 2.61, O at 3.03 Å.

| Path (Å) | x | y | z | Energy (eV) |
| --- | --- | --- | --- | --- |
| 0.00 | -0.148 | 0.871 | 0.533 | 1.531 |
| 0.74 | -0.125 | 0.862 | 0.518 | 1.692 |
| 1.48 | -0.094 | 0.849 | 0.491 | 2.405 |
| 2.22 | -0.053 | 0.825 | 0.461 | 3.103 |
| 2.96 | 0.005 | 0.775 | 0.451 | 3.539 |
| 3.68 | 0.061 | 0.716 | 0.461 | 3.109 |
| 4.41 | 0.099 | 0.666 | 0.490 | 2.377 |
| 5.14 | 0.134 | 0.621 | 0.520 | 1.616 |
| 5.88 | 0.160 | 0.590 | 0.539 | 1.443 |

Hop 18 takes the ion from the site of atom 12 in cell [0 0 0] to that of atom 10. At the highest image its neighbours are Si at 1.62, O at 2.51, O at 2.52, Ba at 2.60, Ba at 2.65, O at 2.90 Å.

| Path (Å) | x | y | z | Energy (eV) |
| --- | --- | --- | --- | --- |
| 0.00 | 0.899 | 0.238 | 0.840 | 1.728 |
| 0.66 | 0.886 | 0.230 | 0.826 | 1.916 |
| 1.30 | 0.861 | 0.216 | 0.810 | 2.696 |
| 1.94 | 0.829 | 0.208 | 0.792 | 3.673 |
| 2.57 | 0.787 | 0.217 | 0.763 | 4.217 |
| 3.25 | 0.740 | 0.236 | 0.728 | 3.409 |
| 3.93 | 0.689 | 0.257 | 0.693 | 1.752 |
| 4.60 | 0.650 | 0.284 | 0.659 | 0.800 |
| 5.27 | 0.631 | 0.301 | 0.644 | 0.641 |

Hop 19 takes the ion from the site of atom 26 in cell [0 0 0] to that of atom 7. At the highest image its neighbours are Ti at 1.70, O at 2.62, O at 2.62, Ba at 2.75, Ba at 2.75, O at 3.04 Å. The tries that converged had saddles at 0.674, 0.674 and 0.675 eV.

| Path (Å) | x | y | z | Energy (eV) |
| --- | --- | --- | --- | --- |
| 0.00 | 0.403 | 0.883 | 0.452 | 0.101 |
| 0.59 | 0.412 | 0.874 | 0.453 | 0.186 |
| 1.17 | 0.431 | 0.851 | 0.458 | 0.355 |
| 1.74 | 0.463 | 0.811 | 0.467 | 0.565 |
| 2.31 | 0.502 | 0.765 | 0.470 | 0.674 |
| 2.96 | 0.545 | 0.718 | 0.465 | 0.544 |
| 3.60 | 0.575 | 0.689 | 0.457 | 0.320 |
| 4.24 | 0.589 | 0.675 | 0.453 | 0.109 |
| 4.86 | 0.595 | 0.670 | 0.453 | 0.002 |

Hop 20 takes the ion from the site of atom 24 in cell [−1 0 0] to that of atom 5. At the highest image its neighbours are Ti at 1.71, O at 2.61, O at 2.61, Ba at 2.79, Ba at 2.81, O at 3.06 Å. The tries that converged had saddles at 0.925, 0.924 and 0.925 eV.

| Path (Å) | x | y | z | Energy (eV) |
| --- | --- | --- | --- | --- |
| 0.00 | -0.103 | 0.502 | 0.220 | 0.076 |
| 0.69 | -0.096 | 0.497 | 0.220 | 0.179 |
| 1.39 | -0.081 | 0.482 | 0.216 | 0.442 |
| 2.10 | -0.047 | 0.450 | 0.206 | 0.752 |
| 2.81 | 0.001 | 0.399 | 0.200 | 0.924 |
| 3.47 | 0.046 | 0.347 | 0.204 | 0.768 |
| 4.11 | 0.080 | 0.307 | 0.213 | 0.507 |
| 4.76 | 0.096 | 0.290 | 0.216 | 0.274 |
| 5.40 | 0.105 | 0.283 | 0.215 | 0.151 |

Hop 21 takes the ion from the site of atom 27 in cell [0 0 0] to that of atom 25. At the highest image its neighbours are Ge at 1.77, Zr at 2.60, Ba at 2.70, O at 2.73, Ba at 2.82, O at 2.86 Å. The tries that converged had saddles at 2.451 and 2.447 eV.

| Path (Å) | x | y | z | Energy (eV) |
| --- | --- | --- | --- | --- |
| 0.00 | 0.354 | 0.063 | 0.679 | 0.007 |
| 1.56 | 0.369 | 0.060 | 0.656 | 0.648 |
| 3.10 | 0.377 | 0.052 | 0.659 | 1.388 |
| 4.63 | 0.364 | 0.062 | 0.669 | 1.189 |
| 6.16 | 0.339 | 0.074 | 0.654 | 1.349 |
| 7.67 | 0.297 | 0.072 | 0.624 | 2.447 |
| 8.47 | 0.237 | 0.087 | 0.592 | 2.285 |
| 9.28 | 0.176 | 0.095 | 0.560 | 1.829 |
| 10.08 | 0.133 | 0.093 | 0.538 | 1.591 |

Hop 22 takes the ion from the site of atom 21 in cell [0 0 1] to that of atom 20. At the highest image its neighbours are Ge at 1.71, Ba at 2.69, Ba at 2.73, O at 2.75, O at 2.78, O at 2.99 Å. The tries that converged had saddles at 1.607, 1.607 and 1.605 eV.

| Path (Å) | x | y | z | Energy (eV) |
| --- | --- | --- | --- | --- |
| 0.00 | 0.855 | 0.905 | 0.988 | 0.151 |
| 0.56 | 0.861 | 0.890 | 0.991 | 0.240 |
| 1.14 | 0.872 | 0.871 | 0.994 | 0.585 |
| 1.73 | 0.876 | 0.856 | 0.994 | 1.057 |
| 2.32 | 0.873 | 0.842 | 0.988 | 1.475 |
| 2.92 | 0.869 | 0.826 | 0.980 | 1.521 |
| 3.52 | 0.873 | 0.794 | 0.961 | 1.563 |
| 4.12 | 0.874 | 0.758 | 0.938 | 1.605 |
| 4.65 | 0.871 | 0.730 | 0.921 | 1.604 |

Hop 23 takes the ion from the site of atom 4 in cell [0 0 0] to that of atom 1. At the highest image its neighbours are Ge at 1.70, Ba at 2.69, Ba at 2.71, O at 2.75, O at 2.75, O at 2.98 Å. The tries that converged had saddles at 1.667, 1.666 and 1.665 eV.

| Path (Å) | x | y | z | Energy (eV) |
| --- | --- | --- | --- | --- |
| 0.00 | 0.131 | 0.122 | 0.999 | 0.545 |
| 0.58 | 0.129 | 0.126 | 0.999 | 0.576 |
| 1.15 | 0.127 | 0.138 | 0.996 | 0.747 |
| 1.72 | 0.128 | 0.155 | 0.991 | 1.136 |
| 2.27 | 0.132 | 0.174 | 0.985 | 1.496 |
| 2.82 | 0.134 | 0.203 | 0.976 | 1.558 |
| 3.37 | 0.130 | 0.250 | 0.959 | 1.624 |
| 3.93 | 0.129 | 0.304 | 0.938 | 1.665 |
| 4.45 | 0.132 | 0.352 | 0.919 | 1.656 |

Hop 24 takes the ion from the site of atom 23 in cell [0 0 0] to that of atom 21. At the highest image its neighbours are Ge at 1.78, Zr at 2.51, O at 2.73, Ba at 2.73, O at 2.85, Ba at 2.85 Å. The tries that converged had saddles at 2.477, 2.477 and 2.481 eV.

| Path (Å) | x | y | z | Energy (eV) |
| --- | --- | --- | --- | --- |
| 0.00 | 0.634 | 0.794 | 0.133 | 1.604 |
| 0.82 | 0.679 | 0.819 | 0.110 | 1.860 |
| 1.66 | 0.741 | 0.841 | 0.079 | 2.335 |
| 2.50 | 0.804 | 0.859 | 0.044 | 2.477 |
| 3.78 | 0.837 | 0.884 | 0.023 | 1.715 |
| 5.07 | 0.872 | 0.876 | 0.013 | 1.482 |
| 6.37 | 0.873 | 0.875 | 0.012 | 0.898 |
| 7.64 | 0.869 | 0.880 | 0.009 | 0.614 |
| 8.91 | 0.856 | 0.905 | -0.014 | 0.150 |

Hop 25 takes the ion from the site of atom 30 in cell [0 −1 0] to that of atom 27. At the highest image its neighbours are Ge at 1.71, Ba at 2.70, Ba at 2.71, O at 2.74, O at 2.75, O at 2.99 Å. The tries that converged had saddles at 1.599, 1.600 and 1.600 eV.

| Path (Å) | x | y | z | Energy (eV) |
| --- | --- | --- | --- | --- |
| 0.00 | 0.372 | -0.184 | 0.746 | 1.591 |
| 0.56 | 0.375 | -0.132 | 0.726 | 1.599 |
| 1.15 | 0.372 | -0.074 | 0.703 | 1.549 |
| 1.73 | 0.368 | -0.025 | 0.685 | 1.488 |
| 2.28 | 0.371 | 0.000 | 0.677 | 1.371 |
| 2.82 | 0.372 | 0.021 | 0.673 | 0.949 |
| 3.34 | 0.367 | 0.037 | 0.672 | 0.393 |
| 3.85 | 0.359 | 0.053 | 0.675 | 0.090 |
| 4.36 | 0.353 | 0.065 | 0.678 | 0.003 |

Hop 27 takes the ion from the site of atom 6 in cell [0 0 1] to that of atom 4. At the highest image its neighbours are Ge at 1.77, Zr at 2.62, Ba at 2.71, O at 2.73, Ba at 2.81, O at 2.86 Å. The tries that converged had saddles at 2.543, 2.546 and 2.544 eV.

| Path (Å) | x | y | z | Energy (eV) |
| --- | --- | --- | --- | --- |
| 0.00 | 0.369 | 0.077 | 1.127 | 1.656 |
| 1.20 | 0.297 | 0.077 | 1.090 | 2.158 |
| 2.41 | 0.205 | 0.098 | 1.039 | 2.543 |
| 3.48 | 0.164 | 0.097 | 1.027 | 2.009 |
| 4.53 | 0.133 | 0.109 | 1.018 | 1.615 |
| 5.56 | 0.124 | 0.120 | 1.006 | 1.204 |
| 6.59 | 0.131 | 0.114 | 1.007 | 0.770 |
| 7.63 | 0.126 | 0.120 | 1.006 | 0.637 |
| 8.68 | 0.130 | 0.123 | 0.998 | 0.545 |

Hop 32 takes the ion from the site of atom 15 in cell [0 0 0] to that of atom 7. At the highest image its neighbours are Ti at 1.76, Ba at 2.56, O at 2.62, O at 2.64, Ba at 2.80, O at 2.93 Å. The tries that converged had saddles at 1.500, 1.500 and 1.499 eV.

| Path (Å) | x | y | z | Energy (eV) |
| --- | --- | --- | --- | --- |
| 0.00 | 0.386 | 0.732 | 0.304 | 0.101 |
| 0.50 | 0.391 | 0.729 | 0.308 | 0.158 |
| 0.99 | 0.400 | 0.720 | 0.321 | 0.305 |
| 1.47 | 0.422 | 0.705 | 0.346 | 0.605 |
| 1.93 | 0.454 | 0.691 | 0.372 | 1.020 |
| 2.38 | 0.489 | 0.678 | 0.395 | 1.325 |
| 2.82 | 0.524 | 0.669 | 0.415 | 1.474 |
| 3.25 | 0.557 | 0.664 | 0.428 | 1.499 |
| 3.79 | 0.590 | 0.660 | 0.438 | 1.488 |

Hop 33 takes the ion from the site of atom 24 in cell [−1 0 0] to that of atom 16. At the highest image its neighbours are Ti at 1.77, Ba at 2.57, O at 2.64, O at 2.71, Ba at 2.81, O at 2.85 Å. The tries that converged had saddles at 1.671, 1.670 and 1.672 eV.

| Path (Å) | x | y | z | Energy (eV) |
| --- | --- | --- | --- | --- |
| 0.00 | -0.088 | 0.509 | 0.236 | 1.670 |
| 0.44 | -0.060 | 0.505 | 0.244 | 1.662 |
| 0.89 | -0.026 | 0.499 | 0.258 | 1.611 |
| 1.35 | 0.011 | 0.488 | 0.279 | 1.438 |
| 1.82 | 0.046 | 0.474 | 0.304 | 1.117 |
| 2.31 | 0.078 | 0.460 | 0.330 | 0.708 |
| 2.80 | 0.098 | 0.448 | 0.349 | 0.410 |
| 3.31 | 0.106 | 0.442 | 0.359 | 0.228 |
| 3.81 | 0.111 | 0.439 | 0.364 | 0.151 |

Hop 34 takes the ion from the site of atom 26 in cell [0 0 0] to that of atom 15. At the highest image its neighbours are Ti at 1.77, Ba at 2.52, O at 2.61, O at 2.69, Ba at 2.87, O at 2.96 Å. The tries that converged had saddles at 1.492, 1.491 and 1.491 eV.

| Path (Å) | x | y | z | Energy (eV) |
| --- | --- | --- | --- | --- |
| 0.00 | 0.375 | 0.893 | 0.435 | 1.489 |
| 0.51 | 0.372 | 0.869 | 0.425 | 1.491 |
| 1.01 | 0.368 | 0.839 | 0.411 | 1.469 |
| 1.51 | 0.365 | 0.810 | 0.390 | 1.311 |
| 2.02 | 0.363 | 0.784 | 0.365 | 0.974 |
| 2.55 | 0.362 | 0.765 | 0.336 | 0.530 |
| 3.07 | 0.361 | 0.760 | 0.313 | 0.250 |
| 3.62 | 0.361 | 0.760 | 0.303 | 0.074 |
| 4.17 | 0.361 | 0.759 | 0.297 | 0.001 |

Hop 35 takes the ion from the site of atom 16 in cell [0 0 0] to that of atom 5. At the highest image its neighbours are Ti at 1.76, Ba at 2.54, O at 2.62, O at 2.69, Ba at 2.89, O at 2.94 Å. The tries that converged had saddles at 1.672, 1.673 and 1.673 eV.

| Path (Å) | x | y | z | Energy (eV) |
| --- | --- | --- | --- | --- |
| 0.00 | 0.135 | 0.413 | 0.370 | 0.076 |
| 0.58 | 0.136 | 0.412 | 0.365 | 0.140 |
| 1.16 | 0.136 | 0.411 | 0.356 | 0.326 |
| 1.73 | 0.137 | 0.406 | 0.335 | 0.622 |
| 2.28 | 0.136 | 0.387 | 0.304 | 1.096 |
| 2.81 | 0.134 | 0.361 | 0.276 | 1.466 |
| 3.34 | 0.131 | 0.331 | 0.254 | 1.643 |
| 3.85 | 0.128 | 0.301 | 0.239 | 1.672 |
| 4.38 | 0.126 | 0.277 | 0.228 | 1.669 |

Hop 36 takes the ion from the site of atom 11 in cell [0 0 0] to that of atom 7. At the highest image its neighbours are Si at 1.71, Ti at 2.12, O at 2.66, O at 2.67, O at 2.86, O at 2.87 Å. The tries that converged had saddles at 0.643, 0.644 and 0.643 eV.

| Path (Å) | x | y | z | Energy (eV) |
| --- | --- | --- | --- | --- |
| 0.00 | 0.662 | 0.540 | 0.607 | 0.101 |
| 0.27 | 0.661 | 0.549 | 0.591 | 0.120 |
| 0.54 | 0.658 | 0.559 | 0.577 | 0.176 |
| 0.80 | 0.654 | 0.568 | 0.564 | 0.256 |
| 1.06 | 0.650 | 0.576 | 0.552 | 0.354 |
| 1.31 | 0.646 | 0.584 | 0.540 | 0.462 |
| 1.55 | 0.642 | 0.591 | 0.529 | 0.574 |
| 1.77 | 0.639 | 0.596 | 0.522 | 0.639 |
| 1.99 | 0.637 | 0.599 | 0.518 | 0.643 |

Hop 37 takes the ion from the site of atom 21 in cell [0 −1 1] to that of atom 12. At the highest image its neighbours are Zr at 1.97, Si at 2.27, O at 2.69, Ba at 2.69, Ba at 2.72, O at 2.76 Å. The tries that converged had saddles at 2.470, 2.470 and 2.470 eV.

| Path (Å) | x | y | z | Energy (eV) |
| --- | --- | --- | --- | --- |
| 0.00 | 0.843 | -0.067 | 0.978 | 0.642 |
| 0.61 | 0.836 | -0.054 | 0.966 | 0.724 |
| 1.23 | 0.834 | -0.033 | 0.949 | 1.405 |
| 1.84 | 0.840 | 0.004 | 0.930 | 1.652 |
| 2.46 | 0.846 | 0.060 | 0.898 | 1.806 |
| 3.10 | 0.859 | 0.117 | 0.868 | 1.959 |
| 3.71 | 0.862 | 0.159 | 0.843 | 2.470 |
| 4.24 | 0.860 | 0.171 | 0.833 | 1.766 |
| 4.77 | 0.865 | 0.166 | 0.837 | 1.604 |

Hop 38 takes the ion from the site of atom 29 in cell [1 −1 0] to that of atom 12. At the highest image its neighbours are Zr at 1.90, Ba at 2.55, Ba at 2.56, O at 2.76, O at 2.84, O at 2.92 Å. The tries that converged had saddles at 1.034, 1.033 and 1.034 eV.

| Path (Å) | x | y | z | Energy (eV) |
| --- | --- | --- | --- | --- |
| 0.00 | 1.093 | 0.000 | 0.815 | 0.641 |
| 0.93 | 1.097 | -0.006 | 0.821 | 0.994 |
| 1.86 | 1.053 | 0.041 | 0.819 | 0.927 |
| 2.79 | 0.991 | 0.099 | 0.815 | 0.994 |
| 3.72 | 0.942 | 0.141 | 0.821 | 1.033 |
| 4.57 | 0.929 | 0.154 | 0.823 | 0.856 |
| 5.43 | 0.912 | 0.168 | 0.827 | 0.579 |
| 6.30 | 0.888 | 0.193 | 0.809 | 0.571 |
| 7.15 | 0.896 | 0.188 | 0.810 | 0.001 |

Hop 39 takes the ion from the site of atom 33 in cell [−1 0 0] to that of atom 5. At the highest image its neighbours are Ti at 1.76, Ba at 2.55, O at 2.62, O at 2.65, Ba at 2.83, O at 2.96 Å. The tries that converged had saddles at 1.651, 1.649 and 1.650 eV.

| Path (Å) | x | y | z | Energy (eV) |
| --- | --- | --- | --- | --- |
| 0.00 | -0.116 | 0.204 | 0.363 | 0.076 |
| 0.84 | -0.107 | 0.206 | 0.355 | 0.232 |
| 1.69 | -0.077 | 0.216 | 0.323 | 0.732 |
| 2.52 | -0.017 | 0.237 | 0.278 | 1.439 |
| 3.34 | 0.048 | 0.255 | 0.244 | 1.649 |
| 4.46 | 0.115 | 0.262 | 0.224 | 1.542 |
| 5.57 | 0.133 | 0.271 | 0.214 | 1.222 |
| 6.67 | 0.120 | 0.279 | 0.214 | 0.463 |
| 7.77 | 0.105 | 0.284 | 0.214 | 0.151 |

Hop 40 takes the ion from the site of atom 33 in cell [−1 0 0] to that of atom 25. At the highest image its neighbours are Ti at 1.79, Ba at 2.53, Ba at 2.70, Ge at 2.74, O at 2.77, O at 2.86 Å. The tries that converged had saddles at 2.297, 2.297 and 2.297 eV.

| Path (Å) | x | y | z | Energy (eV) |
| --- | --- | --- | --- | --- |
| 0.00 | -0.128 | 0.202 | 0.371 | 0.001 |
| 1.34 | -0.123 | 0.200 | 0.372 | 0.333 |
| 2.67 | -0.105 | 0.189 | 0.381 | 0.910 |
| 4.01 | -0.036 | 0.162 | 0.422 | 1.870 |
| 5.35 | 0.055 | 0.141 | 0.477 | 2.297 |
| 6.29 | 0.096 | 0.120 | 0.505 | 1.998 |
| 7.25 | 0.117 | 0.101 | 0.514 | 1.000 |
| 8.21 | 0.121 | 0.097 | 0.518 | 0.379 |
| 9.15 | 0.122 | 0.095 | 0.521 | 0.151 |

Hop 42 takes the ion from the site of atom 34 in cell [0 0 0] to that of atom 26. At the highest image its neighbours are Ti at 1.77, Ba at 2.52, O at 2.60, O at 2.66, Ba at 2.81, O at 3.00 Å. The tries that converged had saddles at 1.642, 2.894 and 1.643 eV.

| Path (Å) | x | y | z | Energy (eV) |
| --- | --- | --- | --- | --- |
| 0.00 | 0.619 | 0.964 | 0.304 | 0.001 |
| 0.80 | 0.608 | 0.964 | 0.312 | 0.168 |
| 1.60 | 0.578 | 0.957 | 0.342 | 0.649 |
| 2.40 | 0.521 | 0.938 | 0.386 | 1.389 |
| 3.19 | 0.457 | 0.920 | 0.421 | 1.642 |
| 4.26 | 0.390 | 0.911 | 0.439 | 1.508 |
| 5.33 | 0.372 | 0.901 | 0.449 | 1.174 |
| 6.40 | 0.387 | 0.888 | 0.451 | 0.363 |
| 7.46 | 0.403 | 0.882 | 0.452 | 0.101 |

Hop 43 takes the ion from the site of atom 19 in cell [0 −1 0] to that of atom 2. At the highest image its neighbours are Zr at 1.89, Ba at 2.50, Ba at 2.50, O at 2.77, O at 2.78, O at 3.00 Å. The tries that converged had saddles at 1.114, 1.113 and 1.113 eV.

| Path (Å) | x | y | z | Energy (eV) |
| --- | --- | --- | --- | --- |
| 0.00 | 0.598 | -0.018 | 0.854 | 0.545 |
| 0.90 | 0.598 | -0.018 | 0.856 | 0.681 |
| 1.79 | 0.575 | 0.007 | 0.847 | 1.014 |
| 2.69 | 0.553 | 0.027 | 0.850 | 1.072 |
| 3.58 | 0.491 | 0.081 | 0.854 | 1.113 |
| 4.50 | 0.437 | 0.138 | 0.847 | 1.107 |
| 5.43 | 0.410 | 0.160 | 0.855 | 0.760 |
| 6.36 | 0.410 | 0.164 | 0.853 | 0.445 |
| 7.29 | 0.403 | 0.173 | 0.851 | 0.151 |

Hop 45 takes the ion from the site of atom 5 in cell [0 0 1] to that of atom 1. At the highest image its neighbours are Ge at 1.83, Ti at 2.31, O at 2.79, O at 2.80, Ba at 2.84, O at 2.92 Å. The tries that converged had saddles at 0.587, 0.586 and 0.588 eV.

| Path (Å) | x | y | z | Energy (eV) |
| --- | --- | --- | --- | --- |
| 0.00 | 0.147 | 0.298 | 1.133 | 0.545 |
| 0.25 | 0.145 | 0.298 | 1.135 | 0.561 |
| 0.48 | 0.146 | 0.299 | 1.132 | 0.586 |
| 0.70 | 0.148 | 0.301 | 1.126 | 0.513 |
| 0.91 | 0.151 | 0.303 | 1.118 | 0.341 |
| 1.15 | 0.155 | 0.307 | 1.107 | 0.181 |
| 1.40 | 0.158 | 0.310 | 1.096 | 0.095 |
| 1.67 | 0.158 | 0.313 | 1.087 | 0.073 |
| 1.94 | 0.156 | 0.316 | 1.082 | 0.076 |

Hop 46 takes the ion from the site of atom 23 in cell [0 0 0] to that of atom 7. At the highest image its neighbours are Ti at 1.75, Ba at 2.46, Ba at 2.47, O at 2.63, O at 2.64, O at 2.79 Å. The tries that converged had saddles at 1.592, 1.592 and 1.592 eV.

| Path (Å) | x | y | z | Energy (eV) |
| --- | --- | --- | --- | --- |
| 0.00 | 0.630 | 0.769 | 0.155 | 0.101 |
| 1.29 | 0.630 | 0.759 | 0.205 | 1.221 |
| 2.58 | 0.622 | 0.718 | 0.306 | 1.592 |
| 3.73 | 0.616 | 0.678 | 0.401 | 1.333 |
| 4.89 | 0.614 | 0.665 | 0.450 | 1.403 |
| 6.04 | 0.618 | 0.667 | 0.435 | 1.318 |
| 7.16 | 0.616 | 0.661 | 0.447 | 0.736 |
| 8.28 | 0.615 | 0.658 | 0.452 | 0.530 |
| 9.38 | 0.612 | 0.659 | 0.452 | 0.151 |

Hop 47 takes the ion from the site of atom 29 in cell [0 −1 0] to that of atom 4. At the highest image its neighbours are Zr at 1.98, Ge at 2.25, Ba at 2.73, O at 2.74, O at 2.76, O at 2.79 Å. The tries that converged had saddles at 1.934 and 1.934 eV.

| Path (Å) | x | y | z | Energy (eV) |
| --- | --- | --- | --- | --- |
| 0.00 | 0.134 | -0.012 | 0.841 | 1.656 |
| 0.42 | 0.137 | -0.013 | 0.837 | 1.727 |
| 0.83 | 0.137 | -0.011 | 0.842 | 1.934 |
| 1.71 | 0.150 | 0.025 | 0.880 | 1.743 |
| 2.59 | 0.160 | 0.063 | 0.924 | 1.559 |
| 3.47 | 0.158 | 0.088 | 0.960 | 1.445 |
| 4.33 | 0.163 | 0.099 | 0.972 | 0.705 |
| 5.17 | 0.160 | 0.099 | 0.977 | 0.265 |
| 6.02 | 0.156 | 0.103 | 0.981 | 0.001 |

Hop 49 takes the ion from the site of atom 21 in cell [−1 0 0] to that of atom 13. At the highest image its neighbours are Zr at 1.93, Ge at 2.54, Ba at 2.67, O at 2.82, O at 2.85, O at 2.92 Å.

| Path (Å) | x | y | z | Energy (eV) |
| --- | --- | --- | --- | --- |
| 0.00 | -0.125 | 0.871 | 0.029 | 2.213 |
| 0.64 | -0.120 | 0.860 | 0.030 | 2.380 |
| 1.28 | -0.095 | 0.848 | 0.043 | 2.974 |
| 1.77 | -0.059 | 0.828 | 0.065 | 2.804 |
| 2.26 | -0.021 | 0.809 | 0.090 | 2.579 |
| 2.74 | 0.018 | 0.794 | 0.114 | 2.289 |
| 3.21 | 0.055 | 0.783 | 0.135 | 1.944 |
| 3.68 | 0.087 | 0.776 | 0.149 | 1.664 |
| 4.14 | 0.102 | 0.776 | 0.153 | 1.603 |

Hop 50 takes the ion from the site of atom 32 in cell [−1 0 1] to that of atom 4. At the highest image its neighbours are Zr at 1.94, Ge at 2.52, Ba at 2.70, O at 2.81, O at 2.89, O at 2.93 Å.

| Path (Å) | x | y | z | Energy (eV) |
| --- | --- | --- | --- | --- |
| 0.00 | -0.104 | 0.082 | 1.145 | 1.656 |
| 0.58 | -0.080 | 0.087 | 1.137 | 1.786 |
| 1.17 | -0.036 | 0.098 | 1.113 | 2.202 |
| 1.77 | 0.012 | 0.109 | 1.083 | 2.545 |
| 2.37 | 0.059 | 0.115 | 1.051 | 2.767 |
| 2.95 | 0.102 | 0.115 | 1.026 | 2.938 |
| 3.51 | 0.124 | 0.117 | 1.016 | 2.439 |
| 4.07 | 0.127 | 0.109 | 1.016 | 2.213 |
| 4.63 | 0.126 | 0.108 | 1.019 | 2.159 |

Hop 51 takes the ion from the site of atom 11 in cell [0 0 0] to that of atom 9. At the highest image its neighbours are Si at 1.70, Si at 2.42, O at 2.58, O at 2.68, Ba at 2.81, O at 2.85 Å. The tries that converged had saddles at 2.348 and 2.348 eV.

| Path (Å) | x | y | z | Energy (eV) |
| --- | --- | --- | --- | --- |
| 0.00 | 0.771 | 0.489 | 0.725 | 1.990 |
| 0.74 | 0.804 | 0.506 | 0.700 | 2.101 |
| 1.48 | 0.837 | 0.521 | 0.686 | 2.348 |
| 2.57 | 0.872 | 0.537 | 0.683 | 1.877 |
| 3.68 | 0.868 | 0.537 | 0.677 | 2.109 |
| 4.83 | 0.898 | 0.558 | 0.691 | 1.864 |
| 5.99 | 0.908 | 0.563 | 0.694 | 0.525 |
| 7.17 | 0.916 | 0.577 | 0.688 | 0.254 |
| 8.35 | 0.914 | 0.578 | 0.685 | 0.644 |

Hop 52 takes the ion from the site of atom 35 in cell [0 0 0] to that of atom 27. At the highest image its neighbours are Zr at 1.93, Ge at 2.54, Ba at 2.66, O at 2.81, O at 2.84, O at 2.91 Å.

| Path (Å) | x | y | z | Energy (eV) |
| --- | --- | --- | --- | --- |
| 0.00 | 0.608 | 0.089 | 0.518 | 1.593 |
| 0.57 | 0.582 | 0.082 | 0.526 | 1.723 |
| 1.15 | 0.538 | 0.071 | 0.549 | 2.167 |
| 1.75 | 0.489 | 0.061 | 0.578 | 2.549 |
| 2.35 | 0.442 | 0.056 | 0.608 | 2.790 |
| 2.94 | 0.396 | 0.059 | 0.635 | 2.914 |
| 3.40 | 0.377 | 0.056 | 0.644 | 2.583 |
| 3.84 | 0.369 | 0.063 | 0.648 | 2.241 |
| 4.28 | 0.367 | 0.069 | 0.648 | 2.194 |

Hop 53 takes the ion from the site of atom 22 in cell [0 0 0] to that of atom 20. At the highest image its neighbours are Ge at 1.78, Si at 2.64, O at 2.68, Ba at 2.71, O at 2.85, Ba at 2.88 Å. The tries that converged had saddles at 2.089, 2.089 and 2.088 eV.

| Path (Å) | x | y | z | Energy (eV) |
| --- | --- | --- | --- | --- |
| 0.00 | 0.587 | 0.602 | 0.970 | 0.152 |
| 0.59 | 0.594 | 0.604 | 0.972 | 0.252 |
| 1.18 | 0.605 | 0.607 | 0.977 | 0.646 |
| 1.77 | 0.615 | 0.609 | 0.983 | 1.125 |
| 2.36 | 0.628 | 0.618 | 0.985 | 1.526 |
| 2.95 | 0.649 | 0.629 | 0.983 | 1.840 |
| 3.54 | 0.678 | 0.642 | 0.974 | 2.088 |
| 3.82 | 0.689 | 0.647 | 0.968 | 2.081 |
| 4.10 | 0.697 | 0.652 | 0.960 | 2.083 |

Hop 54 takes the ion from the site of atom 18 in cell [0 0 0] to that of atom 10. At the highest image its neighbours are Zr at 1.94, Si at 2.48, Ba at 2.71, O at 2.75, O at 2.84, O at 2.85 Å.

| Path (Å) | x | y | z | Energy (eV) |
| --- | --- | --- | --- | --- |
| 0.00 | 0.399 | 0.392 | 0.511 | 1.728 |
| 0.64 | 0.425 | 0.390 | 0.522 | 1.888 |
| 1.27 | 0.473 | 0.374 | 0.550 | 2.395 |
| 1.91 | 0.525 | 0.352 | 0.583 | 2.815 |
| 2.56 | 0.575 | 0.321 | 0.618 | 3.126 |
| 3.22 | 0.617 | 0.295 | 0.643 | 3.566 |
| 3.73 | 0.636 | 0.291 | 0.654 | 2.849 |
| 4.24 | 0.644 | 0.279 | 0.659 | 2.314 |
| 4.76 | 0.644 | 0.277 | 0.658 | 2.262 |

A hop's forward barrier is its saddle less its start, and its backward one the saddle less its end. The last column is the furthest that any other atom ends from where it began, which is large when the hop rearranges its surroundings.

| Hop | Length (Å) | Start (eV) | Saddle (eV) | End (eV) | Forward (eV) | Back (eV) | Steps | Others move (Å) |
| --- | --- | --- | --- | --- | --- | --- | --- | --- |
| 1 | 2.56 | 0.643 | ends merged | 0.642 |  |  |  | 0.14 |
| 2 | 2.59 | 1.531 | 2.412 | 2.022 | 0.881 | 0.390 | 68 | 1.61 |
| 3 | 2.59 | 1.990 | 2.164 | 1.441 | 0.174 | 0.723 | 79 | 1.01 |
| 4 | 2.59 | 2.036 | 2.574 | 1.800 | 0.538 | 0.774 | 89 | 1.56 |
| 5 | 2.60 | 1.727 | 2.168 | 0.644 | 0.440 | 1.524 | 264 | 1.38 |
| 6 | 2.60 | 2.083 | 2.395 | 1.546 | 0.312 | 0.849 | 79 | 1.58 |
| 7 | 2.60 | 0.642 | ends merged | 0.641 |  |  |  | 0.02 |
| 8 | 2.60 | 0.641 | 3.016 | 1.729 | 2.375 | 1.286 | 227 | 2.72 |
| 9 | 2.61 | 1.990 | 2.149 | 1.531 | 0.159 | 0.618 | 129 | 1.01 |
| 10 | 2.61 | 2.036 | 2.251 | 1.547 | 0.215 | 0.705 | 113 | 1.59 |
| 11 | 2.62 | 2.022 | 2.239 | 1.442 | 0.217 | 0.797 | 90 | 1.65 |
| 12 | 2.62 | 1.798 | 2.498 | 2.082 | 0.700 | 0.416 | 143 | 1.67 |
| 13 | 2.68 | 1.798 | 3.596 | 1.546 | 1.798 | 2.050 | 89 | 1.34 |
| 14 | 2.68 | 1.531 | 3.539 | 1.443 | 2.008 | 2.096 | 99 | 1.26 |
| 15 | 2.68 | 0.002 | ends merged | 0.002 |  |  |  | 0.03 |
| 16 | 2.68 | 0.545 | ends merged | 0.545 |  |  |  | 0.01 |
| 17 | 2.69 | 0.150 | ends merged | 0.150 |  |  |  | 0.02 |
| 18 | 2.70 | 1.728 | 4.217 | 0.641 | 2.489 | 3.575 | 75 | 1.18 |
| 19 | 2.70 | 0.101 | 0.674 | 0.002 | 0.573 | 0.672 | 74 | 1.65 |
| 20 | 2.72 | 0.076 | 0.924 | 0.151 | 0.848 | 0.774 | 71 | 1.66 |
| 21 | 2.73 | 0.007 | 2.447 | 1.591 | 2.441 | 0.856 | 225 | 2.87 |
| 22 | 2.73 | 0.151 | 1.605 | 1.604 | 1.455 | 0.001 | 90 | 1.27 |
| 23 | 2.73 | 0.545 | 1.665 | 1.656 | 1.120 | 0.009 | 67 | 0.94 |
| 24 | 2.74 | 1.604 | 2.477 | 0.150 | 0.872 | 2.327 | 118 | 2.83 |
| 25 | 2.74 | 1.591 | 1.599 | 0.003 | 0.008 | 1.596 | 92 | 1.24 |
| 26 | 2.75 | 0.150 | ends merged | 0.150 |  |  |  | 0.01 |
| 27 | 2.75 | 1.656 | 2.543 | 0.545 | 0.887 | 1.998 | 100 | 2.95 |
| 28 | 2.75 | 0.545 | ends merged | 0.545 |  |  |  | 0.02 |
| 29 | 2.76 | 0.002 | ends merged | 0.002 |  |  |  | 0.01 |
| 30 | 2.78 | 0.101 | ends merged | 0.101 |  |  |  | 0.02 |
| 31 | 2.79 | 0.151 | ends merged | 0.151 |  |  |  | 0.02 |
| 32 | 2.80 | 0.101 | 1.499 | 1.488 | 1.399 | 0.011 | 74 | 1.32 |
| 33 | 2.80 | 1.670 | 1.670 | 0.151 | 0.000 | 1.519 | 61 | 1.56 |
| 34 | 2.81 | 1.489 | 1.491 | 0.001 | 0.001 | 1.489 | 95 | 1.59 |
| 35 | 2.81 | 0.076 | 1.672 | 1.669 | 1.596 | 0.003 | 81 | 1.63 |
| 36 | 2.82 | 0.101 | 0.643 | 0.643 | 0.543 | 0.000 | 57 | 0.98 |
| 37 | 2.83 | 0.642 | 2.470 | 1.604 | 1.828 | 0.866 | 118 | 0.86 |
| 38 | 2.83 | 0.641 | 1.033 | 0.001 | 0.392 | 1.032 | 141 | 1.98 |
| 39 | 2.83 | 0.076 | 1.649 | 0.151 | 1.574 | 1.498 | 100 | 2.52 |
| 40 | 2.83 | 0.001 | 2.297 | 0.151 | 2.296 | 2.147 | 156 | 3.13 |
| 41 | 2.83 | did not converge |  |  |  |  |  |  |
| 42 | 2.83 | 0.001 | 1.642 | 0.101 | 1.641 | 1.541 | 101 | 2.56 |
| 43 | 2.84 | 0.545 | 1.113 | 0.151 | 0.567 | 0.961 | 156 | 1.98 |
| 44 | 2.84 | 0.002 | ends merged | 0.002 |  |  |  | 0.03 |
| 45 | 2.84 | 0.545 | 0.586 | 0.076 | 0.041 | 0.510 | 57 | 0.84 |
| 46 | 2.84 | 0.101 | 1.592 | 0.151 | 1.491 | 1.441 | 212 | 2.58 |
| 47 | 2.85 | 1.656 | 1.934 | 0.001 | 0.278 | 1.933 | 363 | 2.10 |
| 48 | 2.85 | did not converge |  |  |  |  |  |  |
| 49 | 2.88 | 2.213 | 2.974 | 1.603 | 0.760 | 1.370 | 98 | 0.75 |
| 50 | 2.89 | 1.656 | 2.938 | 2.159 | 1.282 | 0.779 | 99 | 0.76 |
| 51 | 2.89 | 1.990 | 2.348 | 0.644 | 0.358 | 1.704 | 370 | 1.56 |
| 52 | 2.92 | 1.593 | 2.914 | 2.194 | 1.322 | 0.720 | 86 | 0.72 |
| 53 | 2.92 | 0.152 | 2.088 | 2.083 | 1.936 | 0.005 | 103 | 1.19 |
| 54 | 2.94 | 1.728 | 3.566 | 2.262 | 1.838 | 1.304 | 130 | 0.91 |

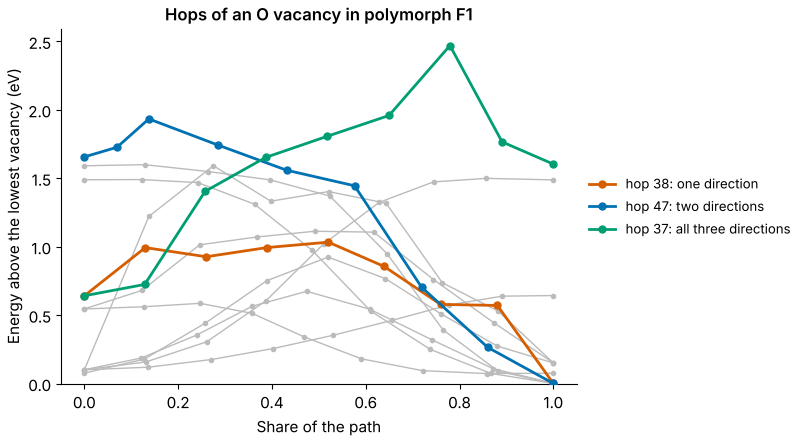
The energy along the ten lowest hops of an O vacancy in polymorph F1, and 2 more that open a way across, with a point for each image of the band. Those whose ends merged are left out. The coloured ones are those that first open a way across the crystal.

The ends also give a vacancy's energy on each kind of site. Where the lowest and highest differ, the vacancy can relax in more than one way.

| Atoms | Lowest end (eV) | Highest end (eV) |
| --- | --- | --- |
| 26 | 0.001 | 0.002 |
| 25 | 0.001 | 0.007 |
| 29 | 0.001 | 0.002 |
| 30 | 0.002 | 0.003 |
| 5 | 0.076 | 0.076 |
| 7 | 0.101 | 0.101 |
| 34 | 0.101 | 0.101 |
| 20 | 0.150 | 0.152 |
| 23 | 0.150 | 0.151 |
| 19 | 0.150 | 0.151 |
| 24 | 0.151 | 0.151 |
| 33 | 0.151 | 0.151 |
| 1 | 0.545 | 0.545 |
| 6 | 0.545 | 0.545 |
| 2 | 0.545 | 0.545 |
| 8 | 0.641 | 0.642 |
| 12 | 0.641 | 0.642 |
| 11 | 0.643 | 0.644 |
| 36 | 1.441 | 1.443 |
| 15 | 1.488 | 1.489 |
| 17 | 1.531 | 1.531 |
| 31 | 1.546 | 1.547 |
| 27 | 1.591 | 1.593 |
| 21 | 1.603 | 1.604 |
| 4 | 1.656 | 1.656 |
| 16 | 1.669 | 1.670 |
| 10 | 1.727 | 1.729 |
| 14 | 1.798 | 1.800 |
| 9 | 1.990 | 1.990 |
| 28 | 2.022 | 2.022 |
| 3 | 2.036 | 2.036 |
| 22 | 2.082 | 2.083 |
| 32 | 2.159 | 2.159 |
| 35 | 2.194 | 2.194 |
| 13 | 2.213 | 2.213 |
| 18 | 2.262 | 2.262 |

An easy hop may only rattle a vacancy between two sites. So the hops and their copies under the symmetry were added in order of their saddles, until they joined a site to its own image in another cell. That saddle, measured from the lowest vacancy, is the barrier to crossing the crystal.

| Crosses | Barrier (eV) | Set by hop |
| --- | --- | --- |
| along [1 −1 0] | 1.033 | 38 |
| within the (1 1 0) planes | 1.934 | 47 |
| in all three directions | 2.470 | 37 |

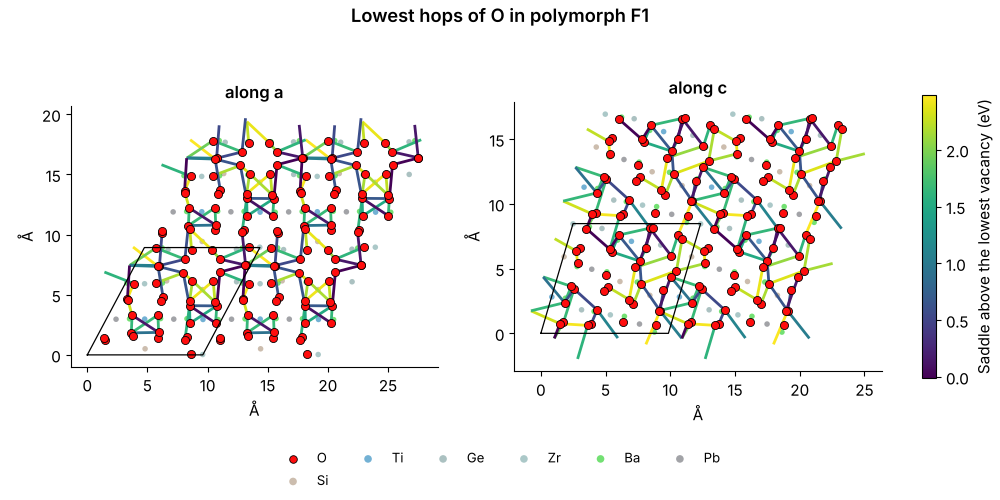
The O sites of polymorph F1 (outlined) and the hops between them whose saddles lie at most 2.47 eV above the lowest vacancy, drawn as straight lines and coloured by that height. They cross the crystal in all three directions. The black outline is the smallest cell (a, b, c = 9.98, 10.14, 10.24 Å; α, β, γ = 61°, 81°, 71°), whose axes needn't be the conventional cell's. Hops that overlap in projection may lie at different depths. Some lines join two sites that share one split vacancy.

A vacancy's strain and charge reach its images, so the limiting hop was found again in 2×2×2 cells (480 sites, 17.0 Å wide). The largest of the changes in a hop's forward barrier, its backward barrier and its saddle's height above the band's lowest point is taken as the error, or 0.01 eV if it's less.

| Hop | The band's energies in the larger box (eV) | Forward and back there (eV) | In the first box (eV) |
| --- | --- | --- | --- |
| 47 | 0.000, 0.031, 0.361, 0.244, 0.151, 0.132, 0.012, -0.756, -0.857 | 0.361, 1.218 | 0.278, 1.933 |

In hop 47 the difference between the ends, or the band's dip below its start, changes by over 0.1 eV, so the vacancy relaxed differently in the larger box.

An O vacancy crosses the crystal along [1 −1 0] over 1.03 eV, within the (1 1 0) planes over 1.93 ± 0.71 eV and in all three directions over 2.47 eV. The error is the change in the limiting hop's own barrier in a larger box,
  though a way in more directions may need an earlier row's hop too, and share its error. It leaves out any change in that hop's height above the lowest vacancy, and the potential's own error. Of the 54 bands, 2 did not converge and are left out, so an easier way may exist.

With no vacancies put in, no diffusion of O through the framework was resolved in 40 ps at up to 1625 K.

### Hops of a Ba vacancy

Taking out one Ba ion leaves a cell of charge -2, by the nominal charges, and that was given to the potential. The box was 1×2×2 cells, with 240 sites and a width of 9.5 Å. All energies are differences at one charge. In P1 the cell's 12 Ba sites are of 12 kinds, with 108 distinct hops of up to 6.5 Å. The shortest, and any others needed to join the sites, were calculated, 36 in all. A longer hop, or a way through another element's sites, can be easier, so the barriers below are upper bounds in that respect.

For each hop both ends were relaxed, and a band of seven images between them was relaxed with its highest image climbing to the saddle, until no nudged force was over 0.03 eV/Å. Each band follows, with the moving ion's fractional coordinates. Energies are measured from the lowest point of all the bands, which is the vacancy's lowest form and can lie between two sites. A band can settle on a ridge or fail to converge, so those that failed, and those within 0.25 eV of the highest crossing, were tried twice more from other starts. The lowest is kept.

Hop 1 takes the ion from the site of atom 56 in cell [0 0 0] to that of atom 49. At the highest image its neighbours are O at 2.46, O at 2.47, O at 2.59, O at 2.65, O at 2.79, O at 2.83 Å. The tries that converged had saddles at 1.120, 1.119 and 1.119 eV.

| Path (Å) | x | y | z | Energy (eV) |
| --- | --- | --- | --- | --- |
| 0.00 | 0.606 | 0.733 | 0.675 | 0.557 |
| 0.50 | 0.591 | 0.723 | 0.678 | 0.624 |
| 1.00 | 0.567 | 0.702 | 0.686 | 0.818 |
| 1.51 | 0.538 | 0.675 | 0.693 | 1.023 |
| 2.02 | 0.508 | 0.647 | 0.695 | 1.119 |
| 2.52 | 0.478 | 0.623 | 0.691 | 1.021 |
| 3.01 | 0.450 | 0.604 | 0.684 | 0.800 |
| 3.50 | 0.426 | 0.591 | 0.676 | 0.580 |
| 4.00 | 0.409 | 0.583 | 0.673 | 0.495 |

Hop 2 takes the ion from the site of atom 52 in cell [0 0 0] to that of atom 51. At the highest image its neighbours are O at 2.46, O at 2.48, O at 2.50, O at 2.51, Ti at 3.32, Ti at 3.36 Å. The tries that converged had saddles at 1.949, 1.950 and 1.949 eV.

| Path (Å) | x | y | z | Energy (eV) |
| --- | --- | --- | --- | --- |
| 0.00 | 0.642 | 0.480 | 0.337 | 0.089 |
| 0.72 | 0.655 | 0.486 | 0.340 | 0.179 |
| 1.43 | 0.676 | 0.503 | 0.342 | 0.512 |
| 2.14 | 0.711 | 0.537 | 0.342 | 1.314 |
| 2.84 | 0.751 | 0.579 | 0.341 | 1.949 |
| 3.54 | 0.790 | 0.622 | 0.340 | 1.351 |
| 4.25 | 0.824 | 0.657 | 0.339 | 0.562 |
| 4.96 | 0.846 | 0.676 | 0.340 | 0.228 |
| 5.66 | 0.857 | 0.684 | 0.341 | 0.139 |

Hop 3 takes the ion from the site of atom 56 in cell [0 0 0] to that of atom 47. At the highest image its neighbours are O at 2.44, O at 2.49, O at 2.50, O at 2.53, Si at 3.31, O at 3.47 Å. The tries that converged had saddles at 1.534, 1.537 and 1.533 eV.

| Path (Å) | x | y | z | Energy (eV) |
| --- | --- | --- | --- | --- |
| 0.00 | 0.659 | 0.711 | 0.721 | 0.472 |
| 0.67 | 0.675 | 0.683 | 0.749 | 0.594 |
| 1.31 | 0.705 | 0.632 | 0.792 | 1.116 |
| 1.95 | 0.743 | 0.572 | 0.838 | 1.533 |
| 2.36 | 0.769 | 0.534 | 0.866 | 1.362 |
| 2.78 | 0.796 | 0.500 | 0.892 | 0.996 |
| 3.20 | 0.819 | 0.473 | 0.914 | 0.681 |
| 3.61 | 0.838 | 0.455 | 0.932 | 0.518 |
| 4.04 | 0.846 | 0.447 | 0.942 | 0.501 |

Hop 4 takes the ion from the site of atom 54 in cell [1 0 0] to that of atom 47. At the highest image its neighbours are O at 2.46, O at 2.46, O at 2.62, O at 2.63, O at 2.76, O at 2.88 Å. The tries that converged had saddles at 1.238, 1.238 and 1.238 eV.

| Path (Å) | x | y | z | Energy (eV) |
| --- | --- | --- | --- | --- |
| 0.00 | 1.102 | 0.588 | 0.990 | 0.471 |
| 0.54 | 1.084 | 0.578 | 0.988 | 0.576 |
| 1.09 | 1.057 | 0.562 | 0.980 | 0.857 |
| 1.63 | 1.027 | 0.540 | 0.972 | 1.123 |
| 2.17 | 0.995 | 0.512 | 0.970 | 1.238 |
| 2.69 | 0.964 | 0.481 | 0.976 | 1.123 |
| 3.19 | 0.937 | 0.454 | 0.984 | 0.861 |
| 3.68 | 0.914 | 0.435 | 0.989 | 0.642 |
| 4.18 | 0.899 | 0.426 | 0.991 | 0.572 |

Hop 5 takes the ion from the site of atom 58 in cell [0 −1 0] to that of atom 57. At the highest image its neighbours are O at 2.46, O at 2.48, O at 2.48, O at 2.50, Ti at 3.29, Ti at 3.31 Å. The tries that converged had saddles at 2.308, 2.305 and 2.307 eV.

| Path (Å) | x | y | z | Energy (eV) |
| --- | --- | --- | --- | --- |
| 0.00 | 0.139 | -0.022 | 0.331 | 0.027 |
| 0.72 | 0.150 | -0.010 | 0.331 | 0.156 |
| 1.43 | 0.172 | 0.013 | 0.330 | 0.614 |
| 2.14 | 0.205 | 0.050 | 0.329 | 1.574 |
| 2.85 | 0.245 | 0.093 | 0.329 | 2.305 |
| 3.57 | 0.286 | 0.134 | 0.331 | 1.595 |
| 4.29 | 0.323 | 0.167 | 0.333 | 0.640 |
| 5.02 | 0.349 | 0.185 | 0.334 | 0.185 |
| 5.74 | 0.365 | 0.194 | 0.333 | 0.061 |

Hop 6 takes the ion from the site of atom 54 in cell [0 0 0] to that of atom 49. At the highest image its neighbours are O at 2.46, O at 2.47, O at 2.51, O at 2.51, Si at 3.37, Si at 3.45 Å. The tries that converged had saddles at 1.772, 1.771 and 1.772 eV.

| Path (Å) | x | y | z | Energy (eV) |
| --- | --- | --- | --- | --- |
| 0.00 | 0.157 | 0.608 | 0.949 | 0.557 |
| 0.44 | 0.164 | 0.610 | 0.936 | 0.588 |
| 0.86 | 0.180 | 0.609 | 0.914 | 0.773 |
| 1.29 | 0.201 | 0.603 | 0.887 | 1.139 |
| 1.70 | 0.226 | 0.595 | 0.859 | 1.569 |
| 2.12 | 0.251 | 0.585 | 0.829 | 1.771 |
| 2.79 | 0.292 | 0.569 | 0.782 | 1.308 |
| 3.47 | 0.328 | 0.561 | 0.741 | 0.725 |
| 4.17 | 0.350 | 0.561 | 0.713 | 0.572 |

Hop 7 takes the ion from the site of atom 50 in cell [1 0 0] to that of atom 47. At the highest image its neighbours are O at 2.42, O at 2.48, O at 2.64, O at 2.78, O at 2.79, Si at 2.94 Å. The tries that converged had saddles at 2.053, 2.053 and 2.053 eV.

| Path (Å) | x | y | z | Energy (eV) |
| --- | --- | --- | --- | --- |
| 0.00 | 1.107 | 0.324 | 0.677 | 0.468 |
| 0.81 | 1.087 | 0.342 | 0.692 | 0.720 |
| 1.61 | 1.044 | 0.366 | 0.730 | 1.587 |
| 2.41 | 0.996 | 0.386 | 0.784 | 2.053 |
| 2.98 | 0.966 | 0.393 | 0.831 | 1.754 |
| 3.56 | 0.938 | 0.399 | 0.876 | 1.002 |
| 4.14 | 0.913 | 0.403 | 0.916 | 0.384 |
| 4.71 | 0.894 | 0.406 | 0.943 | 0.096 |
| 5.29 | 0.885 | 0.407 | 0.957 | 0.041 |

Hop 8 takes the ion from the site of atom 51 in cell [−1 0 0] to that of atom 50. At the highest image its neighbours are O at 2.41, O at 2.43, O at 2.54, O at 2.67, Si at 3.04, Si at 3.06 Å.

| Path (Å) | x | y | z | Energy (eV) |
| --- | --- | --- | --- | --- |
| 0.00 | -0.127 | 0.679 | 0.356 | 0.041 |
| 0.81 | -0.115 | 0.655 | 0.379 | 0.206 |
| 1.61 | -0.095 | 0.609 | 0.421 | 0.804 |
| 2.40 | -0.065 | 0.544 | 0.479 | 1.835 |
| 3.20 | -0.020 | 0.471 | 0.541 | 2.601 |
| 3.92 | 0.026 | 0.412 | 0.593 | 1.903 |
| 4.65 | 0.070 | 0.364 | 0.634 | 0.779 |
| 5.39 | 0.098 | 0.336 | 0.657 | 0.212 |
| 6.11 | 0.108 | 0.329 | 0.662 | 0.091 |

Hop 9 takes the ion from the site of atom 55 in cell [−1 1 0] to that of atom 54. At the highest image its neighbours are O at 2.44, O at 2.45, O at 2.61, O at 2.81, Ge at 3.01, O at 3.03 Å. The tries that converged had saddles at 2.414, 2.411 and 2.411 eV.

| Path (Å) | x | y | z | Energy (eV) |
| --- | --- | --- | --- | --- |
| 0.00 | -0.110 | 1.003 | 0.677 | 0.572 |
| 0.84 | -0.094 | 0.977 | 0.689 | 0.768 |
| 1.69 | -0.053 | 0.911 | 0.727 | 1.764 |
| 2.56 | -0.001 | 0.832 | 0.780 | 2.411 |
| 3.21 | 0.035 | 0.770 | 0.830 | 2.007 |
| 3.87 | 0.067 | 0.713 | 0.880 | 1.092 |
| 4.53 | 0.094 | 0.670 | 0.924 | 0.397 |
| 5.20 | 0.114 | 0.642 | 0.953 | 0.072 |
| 5.86 | 0.119 | 0.630 | 0.965 | 0.016 |

Hop 10 takes the ion from the site of atom 49 in cell [0 0 0] to that of atom 48. At the highest image its neighbours are O at 2.45, O at 2.46, O at 2.62, O at 2.77, O at 3.02, Ge at 3.02 Å. The tries that converged had saddles at 2.280, 2.280 and 2.283 eV.

| Path (Å) | x | y | z | Energy (eV) |
| --- | --- | --- | --- | --- |
| 0.00 | 0.390 | 0.537 | 0.699 | 0.000 |
| 0.81 | 0.402 | 0.518 | 0.717 | 0.093 |
| 1.62 | 0.431 | 0.475 | 0.761 | 0.632 |
| 2.44 | 0.468 | 0.410 | 0.822 | 1.694 |
| 3.25 | 0.510 | 0.333 | 0.886 | 2.280 |
| 3.88 | 0.548 | 0.276 | 0.927 | 1.937 |
| 4.51 | 0.582 | 0.222 | 0.961 | 1.167 |
| 5.15 | 0.606 | 0.180 | 0.984 | 0.640 |
| 5.82 | 0.613 | 0.166 | 0.989 | 0.557 |

Hop 11 takes the ion from the site of atom 56 in cell [0 0 0] to that of atom 51. At the highest image its neighbours are O at 2.43, O at 2.48, O at 2.60, O at 2.62, O at 2.65, O at 2.84 Å. The tries that converged had saddles at 1.831, 1.834 and 1.831 eV.

| Path (Å) | x | y | z | Energy (eV) |
| --- | --- | --- | --- | --- |
| 0.00 | 0.647 | 0.748 | 0.668 | 0.092 |
| 0.62 | 0.662 | 0.747 | 0.638 | 0.243 |
| 1.25 | 0.688 | 0.737 | 0.599 | 0.769 |
| 1.88 | 0.719 | 0.716 | 0.561 | 1.499 |
| 2.50 | 0.754 | 0.693 | 0.520 | 1.831 |
| 3.12 | 0.788 | 0.682 | 0.476 | 1.573 |
| 3.73 | 0.818 | 0.680 | 0.428 | 1.095 |
| 4.34 | 0.843 | 0.687 | 0.382 | 0.643 |
| 4.95 | 0.858 | 0.692 | 0.354 | 0.498 |

Hop 12 takes the ion from the site of atom 57 in cell [0 0 1] to that of atom 48. At the highest image its neighbours are O at 2.42, O at 2.45, O at 2.51, O at 2.63, Ge at 3.06, Si at 3.06 Å.

| Path (Å) | x | y | z | Energy (eV) |
| --- | --- | --- | --- | --- |
| 0.00 | 0.372 | 0.199 | 1.323 | 0.000 |
| 0.79 | 0.386 | 0.199 | 1.300 | 0.154 |
| 1.60 | 0.410 | 0.194 | 1.255 | 0.843 |
| 2.41 | 0.442 | 0.185 | 1.196 | 2.071 |
| 3.22 | 0.487 | 0.174 | 1.133 | 2.900 |
| 3.92 | 0.531 | 0.168 | 1.081 | 2.172 |
| 4.61 | 0.572 | 0.164 | 1.038 | 0.908 |
| 5.29 | 0.602 | 0.160 | 1.010 | 0.186 |
| 6.01 | 0.614 | 0.155 | 1.004 | 0.025 |

Hop 13 takes the ion from the site of atom 56 in cell [0 0 0] to that of atom 53. At the highest image its neighbours are O at 2.43, O at 2.44, O at 2.62, O at 2.78, O at 2.91, Ge at 2.97 Å. The tries that converged had saddles at 2.374, 2.376 and 2.376 eV.

| Path (Å) | x | y | z | Energy (eV) |
| --- | --- | --- | --- | --- |
| 0.00 | 0.624 | 0.754 | 0.698 | 0.004 |
| 0.78 | 0.610 | 0.757 | 0.720 | 0.137 |
| 1.54 | 0.580 | 0.764 | 0.762 | 0.775 |
| 2.29 | 0.545 | 0.772 | 0.818 | 1.834 |
| 3.04 | 0.506 | 0.781 | 0.878 | 2.374 |
| 3.68 | 0.467 | 0.797 | 0.921 | 2.043 |
| 4.32 | 0.430 | 0.816 | 0.956 | 1.229 |
| 4.95 | 0.401 | 0.836 | 0.981 | 0.613 |
| 5.57 | 0.390 | 0.846 | 0.989 | 0.496 |

Hop 14 takes the ion from the site of atom 58 in cell [1 −1 0] to that of atom 55. At the highest image its neighbours are O at 2.41, O at 2.44, O at 2.52, O at 2.62, Si at 3.05, Ge at 3.05 Å.

| Path (Å) | x | y | z | Energy (eV) |
| --- | --- | --- | --- | --- |
| 0.00 | 1.132 | -0.029 | 0.340 | 0.016 |
| 0.83 | 1.118 | -0.027 | 0.361 | 0.169 |
| 1.65 | 1.094 | -0.021 | 0.403 | 0.845 |
| 2.49 | 1.064 | -0.013 | 0.462 | 2.120 |
| 3.34 | 1.019 | -0.002 | 0.530 | 3.046 |
| 4.07 | 0.972 | 0.003 | 0.585 | 2.229 |
| 4.81 | 0.929 | 0.008 | 0.630 | 0.904 |
| 5.55 | 0.901 | 0.010 | 0.655 | 0.216 |
| 6.29 | 0.890 | 0.013 | 0.662 | 0.060 |

Hop 15 takes the ion from the site of atom 54 in cell [0 0 0] to that of atom 53. At the highest image its neighbours are O at 2.42, O at 2.58, O at 2.61, O at 2.64, O at 2.67, Si at 2.85 Å.

| Path (Å) | x | y | z | Energy (eV) |
| --- | --- | --- | --- | --- |
| 0.00 | 0.140 | 0.616 | 0.980 | 0.004 |
| 0.79 | 0.158 | 0.624 | 0.975 | 0.154 |
| 1.58 | 0.198 | 0.645 | 0.973 | 0.885 |
| 2.37 | 0.245 | 0.676 | 0.980 | 2.138 |
| 3.15 | 0.290 | 0.717 | 0.988 | 2.780 |
| 3.75 | 0.319 | 0.756 | 0.992 | 2.325 |
| 4.35 | 0.346 | 0.795 | 0.993 | 1.334 |
| 4.96 | 0.371 | 0.828 | 0.995 | 0.668 |
| 5.57 | 0.381 | 0.841 | 0.997 | 0.571 |

Hop 16 takes the ion from the site of atom 53 in cell [0 0 −1] to that of atom 52. At the highest image its neighbours are O at 2.43, O at 2.45, O at 2.51, O at 2.62, Ge at 3.00, Si at 3.04 Å.

| Path (Å) | x | y | z | Energy (eV) |
| --- | --- | --- | --- | --- |
| 0.00 | 0.389 | 0.842 | 0.002 | 0.138 |
| 0.74 | 0.400 | 0.831 | 0.009 | 0.289 |
| 1.45 | 0.430 | 0.798 | 0.035 | 0.960 |
| 2.17 | 0.473 | 0.749 | 0.078 | 2.219 |
| 2.88 | 0.519 | 0.690 | 0.131 | 2.989 |
| 3.69 | 0.563 | 0.616 | 0.197 | 2.104 |
| 4.51 | 0.593 | 0.550 | 0.257 | 0.853 |
| 5.33 | 0.617 | 0.503 | 0.302 | 0.161 |
| 6.13 | 0.631 | 0.480 | 0.325 | 0.005 |

Hop 17 takes the ion from the site of atom 48 in cell [0 0 0] to that of atom 47. At the highest image its neighbours are O at 2.42, O at 2.58, O at 2.60, O at 2.63, O at 2.67, Si at 2.86 Å.

| Path (Å) | x | y | z | Energy (eV) |
| --- | --- | --- | --- | --- |
| 0.00 | 0.623 | 0.163 | 0.997 | 0.470 |
| 0.56 | 0.635 | 0.181 | 0.994 | 0.587 |
| 1.14 | 0.661 | 0.215 | 0.991 | 1.272 |
| 1.72 | 0.687 | 0.255 | 0.989 | 2.188 |
| 2.28 | 0.714 | 0.295 | 0.985 | 2.582 |
| 3.02 | 0.756 | 0.342 | 0.977 | 2.025 |
| 3.76 | 0.801 | 0.379 | 0.970 | 0.943 |
| 4.50 | 0.840 | 0.400 | 0.970 | 0.183 |
| 5.26 | 0.864 | 0.405 | 0.977 | 0.002 |

Hop 18 takes the ion from the site of atom 56 in cell [0 −1 0] to that of atom 55. At the highest image its neighbours are O at 2.43, O at 2.58, O at 2.60, O at 2.66, O at 2.67, Si at 2.84 Å.

| Path (Å) | x | y | z | Energy (eV) |
| --- | --- | --- | --- | --- |
| 0.00 | 0.642 | -0.242 | 0.683 | 0.017 |
| 0.75 | 0.661 | -0.235 | 0.688 | 0.184 |
| 1.50 | 0.700 | -0.210 | 0.688 | 0.983 |
| 2.26 | 0.746 | -0.173 | 0.682 | 2.147 |
| 3.01 | 0.790 | -0.127 | 0.676 | 2.714 |
| 3.60 | 0.818 | -0.086 | 0.674 | 2.306 |
| 4.18 | 0.844 | -0.046 | 0.672 | 1.358 |
| 4.77 | 0.869 | -0.011 | 0.671 | 0.636 |
| 5.37 | 0.881 | 0.007 | 0.669 | 0.498 |

Hop 19 takes the ion from the site of atom 50 in cell [0 0 0] to that of atom 49. At the highest image its neighbours are O at 2.42, O at 2.59, O at 2.60, O at 2.62, O at 2.64, Si at 2.86 Å.

| Path (Å) | x | y | z | Energy (eV) |
| --- | --- | --- | --- | --- |
| 0.00 | 0.118 | 0.328 | 0.668 | 0.556 |
| 0.80 | 0.139 | 0.352 | 0.670 | 0.840 |
| 1.60 | 0.178 | 0.399 | 0.670 | 2.060 |
| 2.40 | 0.215 | 0.451 | 0.674 | 2.844 |
| 3.04 | 0.252 | 0.487 | 0.681 | 2.390 |
| 3.70 | 0.292 | 0.515 | 0.688 | 1.407 |
| 4.37 | 0.329 | 0.537 | 0.690 | 0.531 |
| 5.02 | 0.357 | 0.550 | 0.685 | 0.130 |
| 5.68 | 0.368 | 0.554 | 0.682 | 0.040 |

Hop 20 takes the ion from the site of atom 57 in cell [0 0 1] to that of atom 54. At the highest image its neighbours are O at 2.43, O at 2.51, O at 2.60, O at 2.60, O at 2.63, O at 2.93 Å. The tries that converged had saddles at 2.174, 2.174 and 2.174 eV.

| Path (Å) | x | y | z | Energy (eV) |
| --- | --- | --- | --- | --- |
| 0.00 | 0.362 | 0.209 | 1.324 | 0.573 |
| 0.67 | 0.348 | 0.232 | 1.296 | 0.735 |
| 1.33 | 0.322 | 0.273 | 1.248 | 1.295 |
| 1.99 | 0.290 | 0.326 | 1.196 | 1.879 |
| 2.63 | 0.254 | 0.385 | 1.149 | 2.174 |
| 3.32 | 0.215 | 0.454 | 1.106 | 1.729 |
| 4.00 | 0.180 | 0.517 | 1.065 | 0.821 |
| 4.69 | 0.154 | 0.569 | 1.021 | 0.200 |
| 5.37 | 0.140 | 0.597 | 0.993 | 0.025 |

Hop 21 takes the ion from the site of atom 58 in cell [0 0 0] to that of atom 49. At the highest image its neighbours are O at 2.43, O at 2.48, O at 2.60, O at 2.60, O at 2.62, O at 2.93 Å. The tries that converged had saddles at 2.299, 2.299 and 2.299 eV.

| Path (Å) | x | y | z | Energy (eV) |
| --- | --- | --- | --- | --- |
| 0.00 | 0.141 | 0.961 | 0.341 | 0.557 |
| 0.87 | 0.164 | 0.925 | 0.383 | 0.895 |
| 1.72 | 0.203 | 0.864 | 0.449 | 1.782 |
| 2.56 | 0.251 | 0.788 | 0.512 | 2.299 |
| 3.12 | 0.283 | 0.732 | 0.548 | 1.995 |
| 3.69 | 0.313 | 0.678 | 0.582 | 1.238 |
| 4.25 | 0.338 | 0.631 | 0.616 | 0.562 |
| 4.82 | 0.356 | 0.592 | 0.650 | 0.164 |
| 5.37 | 0.367 | 0.573 | 0.669 | 0.061 |

Hop 22 takes the ion from the site of atom 52 in cell [0 0 1] to that of atom 47. At the highest image its neighbours are O at 2.42, O at 2.49, O at 2.59, O at 2.62, O at 2.62, O at 2.89 Å. The tries that converged had saddles at 2.251, 2.250 and 2.248 eV.

| Path (Å) | x | y | z | Energy (eV) |
| --- | --- | --- | --- | --- |
| 0.00 | 0.642 | 0.471 | 1.327 | 0.469 |
| 0.66 | 0.653 | 0.474 | 1.301 | 0.634 |
| 1.32 | 0.678 | 0.479 | 1.252 | 1.275 |
| 1.98 | 0.710 | 0.479 | 1.199 | 1.934 |
| 2.64 | 0.747 | 0.467 | 1.151 | 2.248 |
| 3.32 | 0.786 | 0.442 | 1.108 | 1.801 |
| 3.99 | 0.821 | 0.420 | 1.067 | 0.911 |
| 4.67 | 0.848 | 0.411 | 1.026 | 0.320 |
| 5.35 | 0.863 | 0.412 | 0.993 | 0.138 |

Hop 23 takes the ion from the site of atom 52 in cell [0 0 0] to that of atom 49. At the highest image its neighbours are O at 2.37, O at 2.54, O at 2.56, O at 2.64, O at 2.68, Si at 2.91 Å.

| Path (Å) | x | y | z | Energy (eV) |
| --- | --- | --- | --- | --- |
| 0.00 | 0.634 | 0.470 | 0.344 | 0.555 |
| 0.89 | 0.617 | 0.485 | 0.375 | 0.947 |
| 1.79 | 0.584 | 0.500 | 0.436 | 2.301 |
| 2.69 | 0.537 | 0.515 | 0.507 | 3.208 |
| 3.30 | 0.497 | 0.528 | 0.551 | 2.664 |
| 3.92 | 0.460 | 0.542 | 0.591 | 1.569 |
| 4.54 | 0.427 | 0.554 | 0.627 | 0.697 |
| 5.17 | 0.400 | 0.559 | 0.656 | 0.242 |
| 5.79 | 0.382 | 0.560 | 0.671 | 0.139 |

Hop 24 takes the ion from the site of atom 58 in cell [0 0 1] to that of atom 53. At the highest image its neighbours are O at 2.43, O at 2.45, O at 2.56, O at 2.56, O at 2.73, Ti at 2.95 Å.

| Path (Å) | x | y | z | Energy (eV) |
| --- | --- | --- | --- | --- |
| 0.00 | 0.139 | 0.970 | 1.323 | 0.004 |
| 0.81 | 0.155 | 0.965 | 1.308 | 0.169 |
| 1.63 | 0.189 | 0.953 | 1.272 | 1.050 |
| 2.46 | 0.239 | 0.932 | 1.226 | 2.762 |
| 3.27 | 0.294 | 0.910 | 1.173 | 3.743 |
| 4.13 | 0.335 | 0.892 | 1.106 | 2.841 |
| 4.99 | 0.362 | 0.876 | 1.049 | 1.184 |
| 5.84 | 0.380 | 0.857 | 1.014 | 0.273 |
| 6.71 | 0.388 | 0.849 | 1.000 | 0.062 |

Hop 25 takes the ion from the site of atom 57 in cell [0 0 0] to that of atom 50. At the highest image its neighbours are O at 2.43, O at 2.44, O at 2.55, O at 2.57, O at 2.74, Ti at 2.98 Å.

| Path (Å) | x | y | z | Energy (eV) |
| --- | --- | --- | --- | --- |
| 0.00 | 0.363 | 0.200 | 0.341 | 0.042 |
| 0.85 | 0.346 | 0.205 | 0.356 | 0.206 |
| 1.68 | 0.312 | 0.216 | 0.390 | 1.041 |
| 2.50 | 0.263 | 0.237 | 0.436 | 2.719 |
| 3.34 | 0.208 | 0.260 | 0.491 | 3.795 |
| 4.23 | 0.165 | 0.276 | 0.561 | 2.822 |
| 5.13 | 0.137 | 0.293 | 0.621 | 1.093 |
| 6.02 | 0.119 | 0.312 | 0.652 | 0.223 |
| 6.90 | 0.111 | 0.321 | 0.665 | 0.025 |

Hop 26 takes the ion from the site of atom 55 in cell [0 0 0] to that of atom 52. At the highest image its neighbours are O at 2.43, O at 2.44, O at 2.55, O at 2.57, O at 2.77, Ti at 2.98 Å.

| Path (Å) | x | y | z | Energy (eV) |
| --- | --- | --- | --- | --- |
| 0.00 | 0.890 | 0.015 | 0.666 | 0.138 |
| 0.91 | 0.884 | 0.037 | 0.652 | 0.304 |
| 1.82 | 0.869 | 0.088 | 0.619 | 1.121 |
| 2.71 | 0.841 | 0.165 | 0.561 | 2.769 |
| 3.58 | 0.800 | 0.249 | 0.494 | 3.672 |
| 4.45 | 0.740 | 0.328 | 0.439 | 2.585 |
| 5.30 | 0.690 | 0.398 | 0.393 | 0.905 |
| 6.15 | 0.657 | 0.444 | 0.358 | 0.145 |
| 7.01 | 0.642 | 0.461 | 0.344 | 0.016 |

Hop 27 takes the ion from the site of atom 58 in cell [1 −1 1] to that of atom 47. At the highest image its neighbours are O at 2.38, O at 2.52, O at 2.55, O at 2.66, O at 2.68, Ge at 2.96 Å.

| Path (Å) | x | y | z | Energy (eV) |
| --- | --- | --- | --- | --- |
| 0.00 | 1.133 | -0.022 | 1.323 | 0.471 |
| 0.97 | 1.115 | 0.020 | 1.297 | 0.826 |
| 1.93 | 1.081 | 0.099 | 1.235 | 2.293 |
| 2.90 | 1.031 | 0.192 | 1.160 | 3.355 |
| 3.57 | 0.988 | 0.254 | 1.115 | 2.717 |
| 4.24 | 0.948 | 0.312 | 1.075 | 1.517 |
| 4.90 | 0.914 | 0.360 | 1.039 | 0.631 |
| 5.57 | 0.891 | 0.389 | 1.007 | 0.183 |
| 6.25 | 0.876 | 0.403 | 0.989 | 0.060 |

Hop 28 takes the ion from the site of atom 55 in cell [−1 0 0] to that of atom 50. At the highest image its neighbours are O at 2.41, O at 2.41, O at 2.54, O at 2.56, O at 2.79, O at 2.86 Å.

| Path (Å) | x | y | z | Energy (eV) |
| --- | --- | --- | --- | --- |
| 0.00 | -0.113 | 0.015 | 0.668 | 0.041 |
| 0.83 | -0.105 | 0.035 | 0.659 | 0.266 |
| 1.68 | -0.087 | 0.077 | 0.643 | 1.146 |
| 2.55 | -0.051 | 0.136 | 0.624 | 2.780 |
| 3.41 | -0.004 | 0.193 | 0.610 | 3.705 |
| 4.26 | 0.044 | 0.235 | 0.624 | 2.818 |
| 5.09 | 0.081 | 0.272 | 0.644 | 1.244 |
| 5.94 | 0.101 | 0.302 | 0.659 | 0.277 |
| 6.81 | 0.112 | 0.317 | 0.667 | 0.018 |

Hop 29 takes the ion from the site of atom 51 in cell [0 −1 1] to that of atom 48. At the highest image its neighbours are O at 2.44, O at 2.44, O at 2.56, O at 2.57, O at 2.74, Ti at 3.00 Å.

| Path (Å) | x | y | z | Energy (eV) |
| --- | --- | --- | --- | --- |
| 0.00 | 0.862 | -0.297 | 1.331 | 0.002 |
| 0.87 | 0.848 | -0.280 | 1.317 | 0.122 |
| 1.76 | 0.816 | -0.233 | 1.281 | 0.873 |
| 2.64 | 0.765 | -0.163 | 1.233 | 2.584 |
| 3.53 | 0.705 | -0.083 | 1.176 | 3.729 |
| 4.42 | 0.663 | 0.003 | 1.105 | 2.766 |
| 5.33 | 0.635 | 0.080 | 1.045 | 1.065 |
| 6.25 | 0.620 | 0.131 | 1.013 | 0.261 |
| 7.18 | 0.615 | 0.152 | 1.001 | 0.092 |

Hop 30 takes the ion from the site of atom 57 in cell [0 0 0] to that of atom 52. At the highest image its neighbours are O at 2.43, O at 2.45, O at 2.47, O at 2.47, Si at 2.97, Zr at 3.04 Å.

| Path (Å) | x | y | z | Energy (eV) |
| --- | --- | --- | --- | --- |
| 0.00 | 0.363 | 0.203 | 0.339 | 0.138 |
| 0.73 | 0.383 | 0.215 | 0.341 | 0.423 |
| 1.48 | 0.419 | 0.248 | 0.347 | 2.014 |
| 2.21 | 0.460 | 0.284 | 0.351 | 4.313 |
| 2.93 | 0.506 | 0.322 | 0.353 | 5.581 |
| 3.65 | 0.550 | 0.363 | 0.351 | 4.338 |
| 4.37 | 0.590 | 0.404 | 0.347 | 2.053 |
| 5.08 | 0.623 | 0.442 | 0.343 | 0.411 |
| 5.82 | 0.641 | 0.463 | 0.341 | 0.026 |

Hop 31 takes the ion from the site of atom 54 in cell [1 0 −1] to that of atom 51. At the highest image its neighbours are O at 2.37, O at 2.52, O at 2.54, O at 2.65, O at 2.70, Ge at 2.95 Å.

| Path (Å) | x | y | z | Energy (eV) |
| --- | --- | --- | --- | --- |
| 0.00 | 1.126 | 0.609 | -0.009 | 0.090 |
| 0.84 | 1.104 | 0.607 | 0.016 | 0.292 |
| 1.67 | 1.068 | 0.611 | 0.059 | 1.090 |
| 2.49 | 1.021 | 0.631 | 0.108 | 2.540 |
| 3.31 | 0.968 | 0.651 | 0.164 | 3.480 |
| 4.05 | 0.928 | 0.666 | 0.221 | 2.827 |
| 4.79 | 0.897 | 0.677 | 0.275 | 1.554 |
| 5.54 | 0.876 | 0.689 | 0.316 | 0.723 |
| 6.28 | 0.866 | 0.695 | 0.330 | 0.572 |

Hop 32 takes the ion from the site of atom 53 in cell [0 −1 0] to that of atom 48. At the highest image its neighbours are O at 2.41, O at 2.42, O at 2.55, O at 2.55, O at 2.82, O at 2.84 Å.

| Path (Å) | x | y | z | Energy (eV) |
| --- | --- | --- | --- | --- |
| 0.00 | 0.386 | -0.148 | 0.998 | 0.001 |
| 0.87 | 0.394 | -0.135 | 1.006 | 0.252 |
| 1.73 | 0.414 | -0.107 | 1.021 | 1.202 |
| 2.57 | 0.450 | -0.070 | 1.040 | 2.866 |
| 3.42 | 0.499 | -0.029 | 1.054 | 3.832 |
| 4.30 | 0.550 | 0.027 | 1.041 | 2.874 |
| 5.19 | 0.588 | 0.086 | 1.021 | 1.171 |
| 6.08 | 0.607 | 0.130 | 1.007 | 0.247 |
| 6.95 | 0.616 | 0.151 | 0.998 | 0.004 |

Hop 33 takes the ion from the site of atom 58 in cell [1 0 0] to that of atom 51. At the highest image its neighbours are O at 2.43, O at 2.46, O at 2.47, O at 2.47, Si at 2.97, Zr at 3.04 Å.

| Path (Å) | x | y | z | Energy (eV) |
| --- | --- | --- | --- | --- |
| 0.00 | 1.138 | 0.969 | 0.326 | 0.090 |
| 0.75 | 1.118 | 0.952 | 0.323 | 0.430 |
| 1.49 | 1.084 | 0.918 | 0.318 | 2.070 |
| 2.20 | 1.044 | 0.881 | 0.314 | 4.322 |
| 2.92 | 0.999 | 0.844 | 0.312 | 5.539 |
| 3.63 | 0.955 | 0.804 | 0.315 | 4.308 |
| 4.35 | 0.915 | 0.764 | 0.318 | 2.065 |
| 5.07 | 0.880 | 0.726 | 0.325 | 0.466 |
| 5.78 | 0.860 | 0.702 | 0.334 | 0.062 |

Hop 34 takes the ion from the site of atom 57 in cell [0 1 0] to that of atom 56. At the highest image its neighbours are O at 2.38, O at 2.52, O at 2.53, O at 2.67, O at 2.67, Ge at 2.96 Å.

| Path (Å) | x | y | z | Energy (eV) |
| --- | --- | --- | --- | --- |
| 0.00 | 0.371 | 1.191 | 0.342 | 0.497 |
| 0.93 | 0.390 | 1.147 | 0.371 | 0.921 |
| 1.87 | 0.424 | 1.070 | 0.431 | 2.389 |
| 2.79 | 0.473 | 0.981 | 0.503 | 3.357 |
| 3.47 | 0.516 | 0.919 | 0.548 | 2.715 |
| 4.13 | 0.556 | 0.863 | 0.589 | 1.550 |
| 4.80 | 0.590 | 0.813 | 0.625 | 0.648 |
| 5.47 | 0.616 | 0.776 | 0.657 | 0.143 |
| 6.16 | 0.632 | 0.759 | 0.675 | 0.026 |

Hop 35 takes the ion from the site of atom 55 in cell [0 0 0] to that of atom 48. At the highest image its neighbours are O at 2.37, O at 2.51, O at 2.56, O at 2.59, Ge at 2.84, O at 2.87 Å.

| Path (Å) | x | y | z | Energy (eV) |
| --- | --- | --- | --- | --- |
| 0.00 | 0.887 | 0.014 | 0.670 | 0.001 |
| 1.09 | 0.878 | 0.008 | 0.683 | 0.508 |
| 2.15 | 0.860 | -0.003 | 0.711 | 1.280 |
| 3.21 | 0.811 | -0.003 | 0.785 | 3.293 |
| 4.26 | 0.745 | 0.011 | 0.863 | 4.840 |
| 5.33 | 0.682 | 0.049 | 0.930 | 3.446 |
| 6.41 | 0.640 | 0.091 | 0.982 | 1.582 |
| 7.48 | 0.627 | 0.124 | 0.995 | 0.559 |
| 8.57 | 0.616 | 0.155 | 0.995 | 0.017 |

Hop 36 takes the ion from the site of atom 53 in cell [0 −1 0] to that of atom 50. At the highest image its neighbours are O at 2.36, O at 2.52, O at 2.55, O at 2.62, Ge at 2.84, O at 2.91 Å.

| Path (Å) | x | y | z | Energy (eV) |
| --- | --- | --- | --- | --- |
| 0.00 | 0.387 | -0.149 | 0.994 | 0.042 |
| 1.03 | 0.376 | -0.139 | 0.980 | 0.664 |
| 2.04 | 0.355 | -0.118 | 0.950 | 1.288 |
| 3.05 | 0.307 | -0.043 | 0.878 | 3.310 |
| 4.05 | 0.244 | 0.045 | 0.804 | 4.763 |
| 5.09 | 0.181 | 0.146 | 0.739 | 3.346 |
| 6.13 | 0.138 | 0.237 | 0.688 | 1.498 |
| 7.17 | 0.124 | 0.285 | 0.673 | 0.557 |
| 8.21 | 0.112 | 0.319 | 0.671 | 0.005 |

A hop's forward barrier is its saddle less its start, and its backward one the saddle less its end. The last column is the furthest that any other atom ends from where it began, which is large when the hop rearranges its surroundings.

| Hop | Length (Å) | Start (eV) | Saddle (eV) | End (eV) | Forward (eV) | Back (eV) | Steps | Others move (Å) |
| --- | --- | --- | --- | --- | --- | --- | --- | --- |
| 1 | 3.71 | 0.557 | 1.119 | 0.495 | 0.563 | 0.624 | 57 | 0.59 |
| 2 | 3.72 | 0.089 | 1.949 | 0.139 | 1.860 | 1.810 | 82 | 0.18 |
| 3 | 3.73 | 0.472 | 1.533 | 0.501 | 1.061 | 1.032 | 73 | 0.39 |
| 4 | 3.77 | 0.471 | 1.238 | 0.572 | 0.767 | 0.666 | 70 | 0.53 |
| 5 | 3.80 | 0.027 | 2.305 | 0.061 | 2.279 | 2.245 | 103 | 0.17 |
| 6 | 3.80 | 0.557 | 1.771 | 0.572 | 1.214 | 1.199 | 71 | 0.38 |
| 7 | 3.98 | 0.468 | 2.053 | 0.041 | 1.584 | 2.012 | 93 | 0.48 |
| 8 | 4.02 | 0.041 | 2.601 | 0.091 | 2.560 | 2.510 | 111 | 0.27 |
| 9 | 4.02 | 0.572 | 2.411 | 0.016 | 1.839 | 2.395 | 113 | 0.43 |
| 10 | 4.04 | 0.000 | 2.280 | 0.557 | 2.279 | 1.723 | 105 | 0.43 |
| 11 | 4.06 | 0.092 | 1.831 | 0.498 | 1.739 | 1.333 | 72 | 0.46 |
| 12 | 4.06 | 0.000 | 2.900 | 0.025 | 2.900 | 2.875 | 101 | 0.24 |
| 13 | 4.07 | 0.004 | 2.374 | 0.496 | 2.370 | 1.878 | 88 | 0.49 |
| 14 | 4.07 | 0.016 | 3.046 | 0.060 | 3.030 | 2.985 | 106 | 0.23 |
| 15 | 4.10 | 0.004 | 2.780 | 0.571 | 2.776 | 2.209 | 90 | 0.45 |
| 16 | 4.10 | 0.138 | 2.989 | 0.005 | 2.852 | 2.985 | 109 | 0.22 |
| 17 | 4.11 | 0.470 | 2.582 | 0.002 | 2.112 | 2.580 | 81 | 0.49 |
| 18 | 4.13 | 0.017 | 2.714 | 0.498 | 2.697 | 2.217 | 106 | 0.48 |
| 19 | 4.16 | 0.556 | 2.844 | 0.040 | 2.288 | 2.803 | 86 | 0.46 |
| 20 | 4.18 | 0.573 | 2.174 | 0.025 | 1.600 | 2.149 | 77 | 0.40 |
| 21 | 4.19 | 0.557 | 2.299 | 0.061 | 1.742 | 2.238 | 95 | 0.41 |
| 22 | 4.19 | 0.469 | 2.248 | 0.138 | 1.780 | 2.110 | 95 | 0.45 |
| 23 | 4.30 | 0.555 | 3.208 | 0.139 | 2.653 | 3.069 | 80 | 0.42 |
| 24 | 4.34 | 0.004 | 3.743 | 0.062 | 3.739 | 3.681 | 94 | 0.21 |
| 25 | 4.35 | 0.042 | 3.795 | 0.025 | 3.752 | 3.769 | 85 | 0.26 |
| 26 | 4.36 | 0.138 | 3.672 | 0.016 | 3.534 | 3.656 | 96 | 0.24 |
| 27 | 4.39 | 0.471 | 3.355 | 0.060 | 2.884 | 3.295 | 106 | 0.42 |
| 28 | 4.39 | 0.041 | 3.705 | 0.018 | 3.664 | 3.687 | 100 | 0.24 |
| 29 | 4.40 | 0.002 | 3.729 | 0.092 | 3.727 | 3.637 | 103 | 0.25 |
| 30 | 4.40 | 0.138 | 5.581 | 0.026 | 5.442 | 5.554 | 84 | 0.21 |
| 31 | 4.41 | 0.090 | 3.480 | 0.572 | 3.390 | 2.908 | 121 | 0.38 |
| 32 | 4.41 | 0.001 | 3.832 | 0.004 | 3.831 | 3.828 | 124 | 0.22 |
| 33 | 4.42 | 0.090 | 5.539 | 0.062 | 5.449 | 5.477 | 83 | 0.18 |
| 34 | 4.42 | 0.497 | 3.357 | 0.026 | 2.860 | 3.331 | 93 | 0.44 |
| 35 | 4.48 | 0.001 | 4.840 | 0.017 | 4.840 | 4.824 | 145 | 0.21 |
| 36 | 4.51 | 0.042 | 4.763 | 0.005 | 4.720 | 4.758 | 136 | 0.25 |

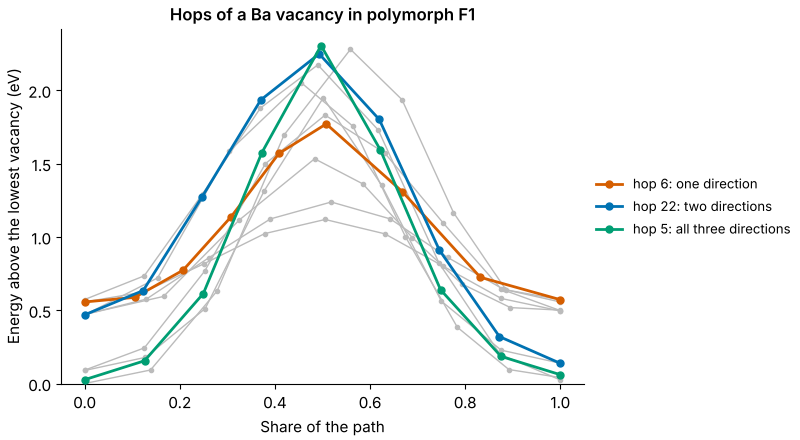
The energy along the ten lowest hops of a Ba vacancy in polymorph F1, and 1 more that opens a way across, with a point for each image of the band. The coloured ones are those that first open a way across the crystal.

The ends also give a vacancy's energy on each kind of site. Where the lowest and highest differ, the vacancy can relax in more than one way.

| Atoms | Lowest end (eV) | Highest end (eV) |
| --- | --- | --- |
| 48 | 0.000 | 0.002 |
| 53 | 0.004 | 0.005 |
| 55 | 0.016 | 0.018 |
| 57 | 0.025 | 0.027 |
| 50 | 0.040 | 0.042 |
| 58 | 0.060 | 0.062 |
| 51 | 0.089 | 0.092 |
| 52 | 0.138 | 0.139 |
| 47 | 0.468 | 0.472 |
| 56 | 0.495 | 0.501 |
| 49 | 0.555 | 0.557 |
| 54 | 0.571 | 0.573 |

An easy hop may only rattle a vacancy between two sites. So the hops and their copies under the symmetry were added in order of their saddles, until they joined a site to its own image in another cell. That saddle, measured from the lowest vacancy, is the barrier to crossing the crystal.

| Crosses | Barrier (eV) | Set by hop |
| --- | --- | --- |
| along [1 0 0] | 1.771 | 6 |
| within the (0 1 0) planes | 2.248 | 22 |
| in all three directions | 2.305 | 5 |

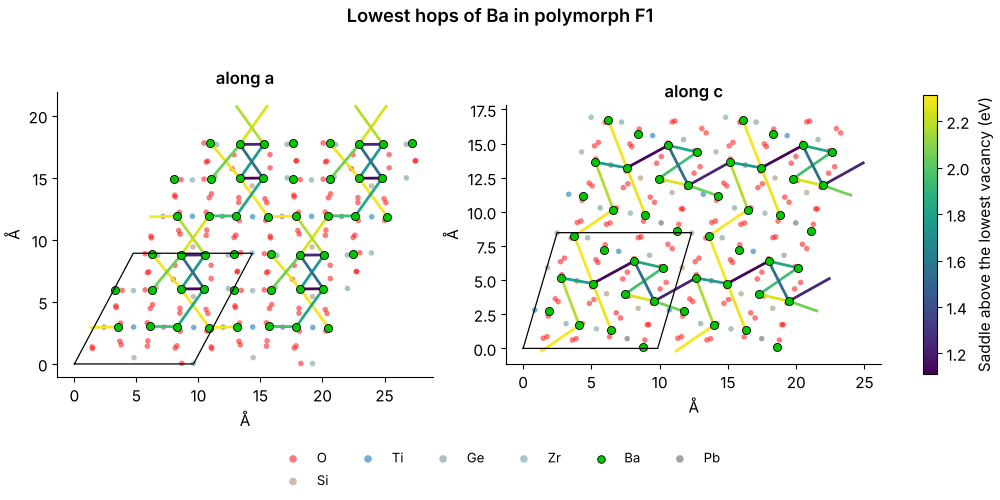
The Ba sites of polymorph F1 (outlined) and the hops between them whose saddles lie at most 2.31 eV above the lowest vacancy, drawn as straight lines and coloured by that height. They cross the crystal in all three directions. The black outline is the smallest cell (a, b, c = 9.98, 10.14, 10.24 Å; α, β, γ = 61°, 81°, 71°), whose axes needn't be the conventional cell's. Hops that overlap in projection may lie at different depths.

A vacancy's strain and charge reach its images, so the limiting hops were found again in 2×2×2 cells (480 sites, 17.0 Å wide). The largest of the changes in a hop's forward barrier, its backward barrier and its saddle's height above the band's lowest point is taken as the error, or 0.01 eV if it's less.

| Hop | The band's energies in the larger box (eV) | Forward and back there (eV) | In the first box (eV) |
| --- | --- | --- | --- |
| 5 | 0.000, 0.136, 0.595, 1.530, 2.247, 1.550, 0.625, 0.162, 0.034 | 2.247, 2.212 | 2.279, 2.245 |
| 6 | 0.000, 0.082, 0.419, 0.956, 1.276, 0.960, 0.430, 0.094, 0.011 | 1.276, 1.265 | 1.214, 1.199 |
| 22 | 0.000, 0.374, 1.257, 1.740, 1.459, 0.760, 0.139, -0.231, -0.340 | 1.740, 2.081 | 1.780, 2.110 |

A Ba vacancy crosses the crystal along [1 0 0] over 1.77 ± 0.07 eV, within the (0 1 0) planes over 2.25 ± 0.04 eV and in all three directions over 2.31 ± 0.03 eV. The error is the change in the limiting hop's own barrier in a larger box,
  though a way in more directions may need an earlier row's hop too, and share its error. It leaves out any change in that hop's height above the lowest vacancy, and the potential's own error.

With no vacancies put in, no diffusion of Ba through the framework was resolved in 40 ps at up to 1625 K.

No run with vacancies was made.

## NMR shieldings of Ba12Zr2Ti2Si3Ge3Pb2O36, polymorph F1

A magnetic field drives currents in the electrons, whose own field at a nucleus is −σB. The shielding tensor σ has principal values σ₁₁ ≤ σ₂₂ ≤ σ₃₃. Their mean is the isotropic shielding, which places a line under fast spinning. The span σ₃₃ − σ₁₁ and the skew, 3(mean − σ₂₂)/span, give the shape of a powder's line at rest. A spectrum shows shifts and not shieldings, δ = σ(reference) − σ, so each reference here is calculated too.

VASP finds the currents by linear response with gauge-including projectors (GIPAW), at a cutoff of 600 eV and with scalar relativity. It has that response neither for hybrids nor with the kinetic-energy density, so the functional is r²SCAN-L, the form of r²SCAN that takes the density's Laplacian in its place, on the structures as r²SCAN+rVV10 relaxed them. Its gaps are too narrow, which tends to stretch the differences between sites. The k-meshes are moved off Γ, which makes them converge faster, and each crystal is run on two. Their difference is the error bar, which leaves out the functional's error, vibrations and spin–orbit coupling. That last omission matters at and beside Pb.

VASP lists each atom's tensor without and with the field of the sample's own magnetisation. The first is used here, and that field is added for a sphere from the valence electrons' susceptibility, since spherical cores add nothing to another nucleus's isotropic shielding. VASP has two approximations to that susceptibility, and this is the one called vGv, whereas its own second column takes pGv. The tensors are then averaged over the crystal's symmetry, of which VASP may use only a part.

Ordering of polymorph F1: F1-1, P1, 60 atoms, standing for orderings with 100% of the polymorph's weight at 300 K.

For reference, Ba2ZrPbO6, BaGeO3, BaSiO3 and BaTiO3 are relaxed in the same way and put through the same calculation. They made up the lowest mixture of competing phases at 0 K in the learned potential of the structure search. DFT may favour another mixture, so a sample that split could hold other phases, with other spectra.

### Ba12Zr2Ti2Si3Ge3Pb2O36, polymorph F1, ordering F1-1

Within 0.02 Å its space group is P1, and its cell of 60 atoms has these vectors in Å, which fix x, y and z: a₁ = (10.0232, 0.0000, 0.0000); a₂ = (3.2315, 9.6254, 0.0000); a₃ = (1.6188, 4.7515, 8.9513). Each atom's number in VASP's tables for this cell (a supercell has its own), its site and its fractional coordinates are:

```
  1 O1    0.16022 0.40812 0.88673
  2 O2    0.38614 0.21003 0.83417
  3 O3    0.42107 0.42072 0.97230
  4 O4    0.14808 0.10500 0.99777
  5 O5    0.11584 0.28153 0.20146
  6 O6    0.37168 0.08356 0.14060
  7 O7    0.60722 0.65806 0.46034
  8 O8    0.86013 0.39283 0.53707
  9 O9    0.92059 0.56846 0.69007
 10 O10   0.65498 0.26626 0.67026
 11 O11   0.67515 0.45323 0.76688
 12 O12   0.88134 0.20439 0.82404
 13 O13   0.11074 0.78126 0.16298
 14 O14   0.37757 0.53253 0.15972
 15 O15   0.36979 0.74454 0.29516
 16 O16   0.12830 0.42716 0.37086
 17 O17   0.12746 0.63734 0.50409
 18 O18   0.39403 0.38771 0.50257
 19 O19   0.61588 0.95724 0.83728
 20 O20   0.84264 0.70663 0.88801
 21 O21   0.85209 0.89577 0.00425
 22 O22   0.58804 0.60142 0.97537
 23 O23   0.62908 0.77503 0.14331
 24 O24   0.88837 0.51541 0.20651
 25 O25   0.12843 0.08872 0.52378
 26 O26   0.38312 0.89391 0.46008
 27 O27   0.35136 0.06914 0.66331
 28 O28   0.08868 0.75152 0.68859
 29 O29   0.11839 0.95702 0.83127
 30 O30   0.34605 0.76314 0.77602
 31 O31   0.61499 0.30886 0.17179
 32 O32   0.88536 0.07069 0.15337
 33 O33   0.87336 0.20656 0.36861
 34 O34   0.62973 0.96325 0.29812
 35 O35   0.61832 0.10105 0.51009
 36 O36   0.89026 0.86070 0.49378
 37 Si1   0.50119 0.47273 0.05588
 38 Si2   0.76624 0.34723 0.69040
 39 Si3   0.00625 0.69739 0.60906
 40 Ti1   0.00296 0.33365 0.32992
 41 Ti2   0.49738 0.83761 0.33308
 42 Ge1   0.26358 0.21665 0.98282
 43 Ge2   0.73745 0.80142 0.98500
 44 Ge3   0.23939 0.95328 0.67948
 45 Zr1   0.00085 0.99747 0.00255
 46 Zr2   0.50223 0.16777 0.66403
 47 Ba1   0.87259 0.40776 0.98195
 48 Ba2   0.61571 0.15147 0.99810
 49 Ba3   0.37749 0.55852 0.67872
 50 Ba4   0.11188 0.31760 0.66948
 51 Ba5   0.86347 0.69648 0.33681
 52 Ba6   0.63805 0.46742 0.33891
 53 Ba7   0.38658 0.85203 0.99483
 54 Ba8   0.13027 0.61047 0.98388
 55 Ba9   0.88742 0.01326 0.66973
 56 Ba10  0.63481 0.75423 0.67991
 57 Ba11  0.36682 0.19941 0.33654
 58 Ba12  0.13589 0.97093 0.32824
 59 Pb1   0.25175 0.58422 0.33287
 60 Pb2   0.75202 0.08472 0.33242
```

| Site | Atoms in the cell | Neighbours (within 1.2 times either atom's nearest, as they are or scaled by covalent radii, with no atom but hydrogen between; a cation among anions lists only those) |
| --- | --- | --- |
| O1 | 1 | 1 Ge at 1.73 Å; 4 Ba at 2.61–3.02 Å |
| O2 | 1 | 1 Ge at 1.82 Å; 1 Zr at 2.09 Å; 4 Ba at 2.80–3.17 Å |
| O3 | 1 | 1 Si at 1.61 Å; 3 Ba at 2.67–2.96 Å |
| O4 | 1 | 1 Ge at 1.81 Å; 1 Zr at 2.08 Å; 3 Ba at 2.91–2.99 Å |
| O5 | 1 | 1 Ti at 1.77 Å; 4 Ba at 2.71–3.10 Å |
| O6 | 1 | 1 Ge at 1.76 Å; 1 Ti at 2.38 Å; 3 Ba at 2.75–2.95 Å |
| O7 | 1 | 1 Ti at 1.76 Å; 4 Ba at 2.69–3.00 Å |
| O8 | 1 | 1 Si at 1.64 Å; 3 Ba at 2.75–2.92 Å |
| O9 | 1 | 1 Si at 1.60 Å; 3 Ba at 2.67–2.87 Å |
| O10 | 1 | 1 Si at 1.67 Å; 1 Zr at 2.10 Å; 3 Ba at 2.87–2.99 Å |
| O11 | 1 | 1 Si at 1.61 Å; 4 Ba at 2.64–3.00 Å |
| O12 | 1 | 1 Si at 1.67 Å; 1 Zr at 2.13 Å; 3 Ba at 2.82–3.03 Å |
| O13 | 1 | 1 Zr at 2.06 Å; 1 Pb at 2.15 Å; 4 Ba at 2.92–3.21 Å |
| O14 | 1 | 1 Si at 1.67 Å; 1 Pb at 2.19 Å; 4 Ba at 2.86–3.14 Å |
| O15 | 1 | 1 Ti at 1.99 Å; 1 Pb at 2.16 Å; 3 Ba at 2.72–3.11 Å |
| O16 | 1 | 1 Ti at 1.99 Å; 1 Pb at 2.17 Å; 3 Ba at 2.70–3.06 Å |
| O17 | 1 | 1 Si at 1.66 Å; 1 Pb at 2.18 Å; 4 Ba at 2.88–3.12 Å |
| O18 | 1 | 1 Zr at 2.08 Å; 1 Pb at 2.15 Å; 4 Ba at 2.84–3.21 Å |
| O19 | 1 | 1 Ge at 1.82 Å; 1 Zr at 2.10 Å; 4 Ba at 2.78–3.13 Å |
| O20 | 1 | 1 Ge at 1.73 Å; 4 Ba at 2.62–2.98 Å |
| O21 | 1 | 1 Ge at 1.80 Å; 1 Zr at 2.06 Å; 3 Ba at 2.89–3.04 Å |
| O22 | 1 | 1 Si at 1.61 Å; 3 Ba at 2.69–2.89 Å |
| O23 | 1 | 1 Ge at 1.76 Å; 1 Ti at 2.41 Å; 3 Ba at 2.75–2.97 Å |
| O24 | 1 | 1 Ti at 1.78 Å; 4 Ba at 2.69–3.10 Å |
| O25 | 1 | 1 Ge at 1.77 Å; 1 Ti at 2.38 Å; 3 Ba at 2.75–2.97 Å |
| O26 | 1 | 1 Ti at 1.78 Å; 4 Ba at 2.67–3.14 Å |
| O27 | 1 | 1 Ge at 1.81 Å; 1 Zr at 2.06 Å; 3 Ba at 2.90–3.02 Å |
| O28 | 1 | 1 Si at 1.61 Å; 3 Ba at 2.68–2.95 Å |
| O29 | 1 | 1 Ge at 1.83 Å; 1 Zr at 2.10 Å; 4 Ba at 2.81–3.18 Å |
| O30 | 1 | 1 Ge at 1.73 Å; 4 Ba at 2.63–3.01 Å |
| O31 | 1 | 1 Si at 1.66 Å; 1 Pb at 2.20 Å; 4 Ba at 2.92–3.10 Å |
| O32 | 1 | 1 Zr at 2.07 Å; 1 Pb at 2.13 Å; 3 Ba at 2.93–3.03 Å |
| O33 | 1 | 1 Ti at 1.98 Å; 1 Pb at 2.17 Å; 3 Ba at 2.73–3.07 Å |
| O34 | 1 | 1 Ti at 2.00 Å; 1 Pb at 2.16 Å; 3 Ba at 2.71–3.07 Å |
| O35 | 1 | 1 Zr at 2.07 Å; 1 Pb at 2.13 Å; 3 Ba at 2.93–3.03 Å |
| O36 | 1 | 1 Si at 1.67 Å; 1 Pb at 2.21 Å; 4 Ba at 2.89–3.09 Å |
| Si1 | 1 | 4 O at 1.61–1.67 Å |
| Si2 | 1 | 4 O at 1.61–1.67 Å |
| Si3 | 1 | 4 O at 1.60–1.67 Å |
| Ti1 | 1 | 4 O at 1.77–1.99 Å; 1 O at 2.38 Å |
| Ti2 | 1 | 4 O at 1.76–2.00 Å; 2 O at 2.38–2.41 Å |
| Ge1 | 1 | 4 O at 1.73–1.82 Å |
| Ge2 | 1 | 4 O at 1.73–1.82 Å |
| Ge3 | 1 | 4 O at 1.73–1.83 Å |
| Zr1 | 1 | 6 O at 2.06–2.13 Å |
| Zr2 | 1 | 6 O at 2.06–2.10 Å |
| Ba1 | 1 | 9 O at 2.62–3.10 Å |
| Ba2 | 1 | 11 O at 2.71–3.13 Å |
| Ba3 | 1 | 10 O at 2.63–3.07 Å |
| Ba4 | 1 | 11 O at 2.70–3.18 Å |
| Ba5 | 1 | 10 O at 2.69–3.12 Å |
| Ba6 | 1 | 10 O at 2.69–3.14 Å |
| Ba7 | 1 | 11 O at 2.72–3.17 Å |
| Ba8 | 1 | 10 O at 2.61–3.10 Å |
| Ba9 | 1 | 11 O at 2.72–3.04 Å |
| Ba10 | 1 | 10 O at 2.64–3.14 Å |
| Ba11 | 1 | 11 O at 2.67–3.21 Å |
| Ba12 | 1 | 11 O at 2.71–3.21 Å |
| Pb1 | 1 | 6 O at 2.15–2.19 Å |
| Pb2 | 1 | 6 O at 2.13–2.21 Å |

The main mesh makes the crystal repeat after at least 20 Å, with 8 k-points. On it r²SCAN-L's least direct gap is 2.46 eV. VASP's susceptibility, in 10⁻⁶ cm³ per mole of cells, and its tensors, in ppm, are:

```
Approximate magnetic susceptibility, vGv (10^-6 cm^3/mole)
     1       -488.717911          0.473073          0.134861
     2          0.971580       -497.688477         -0.528057
     3          0.000136         -0.653016       -496.309600

CSA tensor (J. Mason, Solid State Nucl. Magn. Reson. 2, 285 (1993))
  for chemical shielding  (including the isotropic core contribution)
  BDIR labels direction of applied magnetic field (i.e. B0)
  For BDIR==1, B0 along x-axis, etc.
  Induced field listed along cartesian directions for each BDIR
 ------------------------------------------------------------------------------------------
                 EXCLUDING G=0 CONTRIBUTION              INCLUDING G=0 CONTRIBUTION
 ------------------------------------------------------------------------------------------
  ion  BDIR            X           Y           Z                X           Y           Z
          (   iso_shield        span        skew ) (   iso_shield        span        skew )
 ------------------------------------------------------------------------------------------
    1     1       3.8196      7.0259     -3.0165          14.8798      7.0151     -3.0103
          2      -6.4085     35.4853     11.4797          -6.4370     46.6499     11.4846
          3      -4.3383     31.6944    -10.4646          -4.3317     31.7006      0.7084
          (       9.6134     63.6136      0.2494 ) (      20.7460     63.6144      0.2529 )
    2     1     -10.7740    -31.4853    -21.2459           0.2862    -31.4962    -21.2398
          2     -44.8850     24.1400     67.2448         -44.9135     35.3046     67.2497
          3     -18.2800     51.8124     46.5416         -18.2734     51.8185     57.7146
          (      19.9692    149.7936      0.5745 ) (      31.1018    149.8651      0.5742 )
    3     1      47.9373    -19.8268      0.5966          58.9975    -19.8376      0.6027
          2     -27.6932     65.9533    -10.8555         -27.7216     77.1179    -10.8506
          3      10.7545      5.4618    102.6188          10.7611      5.4680    113.7918
          (      72.1698     72.7208     -0.3642 ) (      83.3024     72.8170     -0.3645 )
    4     1      71.3343     59.2289     11.7947          82.3946     59.2180     11.8008
          2      68.2008     19.1859    -24.0837          68.1723     30.3504    -24.0787
          3      12.4955    -22.8220    -29.7451          12.5021    -22.8159    -18.5720
          (      20.2584    167.2837      0.3683 ) (      31.3910    167.1932      0.3680 )
    5     1    -462.0437   -147.4934   -187.5383        -450.9834   -147.5043   -187.5321
          2    -145.4930   -356.7050    264.3007        -145.5215   -345.5404    264.3057
          3    -176.5275    263.9318   -383.7325        -176.5210    263.9379   -372.5595
          (    -400.8271    654.6308      0.7523 ) (    -389.6944    654.6269      0.7526 )
    6     1      72.3339      1.4293     -8.2643          83.3941      1.4184     -8.2582
          2       7.8442     67.9512     12.8161           7.8157     79.1158     12.8211
          3     -17.4913     11.7575     58.8771         -17.4847     11.7637     70.0501
          (      66.3874     36.8627     -0.6352 ) (      77.5200     36.8208     -0.6351 )
    7     1    -499.3821   -146.7699    190.5842        -488.3218   -146.7808    190.5903
          2    -142.5885   -376.0104   -272.8317        -142.6170   -364.8458   -272.8267
          3     184.3619   -282.3683   -420.2447         184.3685   -282.3622   -409.0717
          (    -431.8790    684.4306      0.7146 ) (    -420.7464    684.4255      0.7149 )
    8     1     114.7622     13.4605     16.5242         125.8224     13.4496     16.5303
          2      22.5804    111.4161    -33.6645          22.5520    122.5807    -33.6596
          3      19.3292    -21.7876     92.0929          19.3358    -21.7815    103.2659
          (     106.0904     72.6286     -0.7479 ) (     117.2230     72.5933     -0.7474 )
    9     1      35.4000    -25.6200     -0.6239          46.4602    -25.6309     -0.6178
          2     -32.3567     61.6840      3.7766         -32.3852     72.8485      3.7816
          3     -14.8633     -8.1935    101.2538         -14.8567     -8.1874    112.4269
          (      66.1126     86.1825     -0.4877 ) (      77.2452     86.2775     -0.4878 )
   10     1      94.7631     43.7701     -4.0176         105.8234     43.7592     -4.0115
          2      57.4395     54.5851     11.2233          57.4110     65.7496     11.2283
          3      -7.8489      9.1202     13.3349          -7.8423      9.1263     24.5079
          (      54.2277    124.5915      0.6069 ) (      65.3603    124.5027      0.6067 )
   11     1      68.7168     31.8234     13.1399          79.7770     31.8125     13.1460
          2      14.3285    113.7407    -28.5380          14.3000    124.9053    -28.5331
          3      10.4579    -47.1021     38.4742          10.4645    -47.0960     49.6472
          (      73.6439    118.8943      0.0468 ) (      84.7765    118.8762      0.0478 )
   12     1      42.8718    -10.2036      5.9467          53.9321    -10.2144      5.9528
          2     -23.6260     62.9932    -50.5819         -23.6545     74.1578    -50.5770
          3      10.2173    -36.4929     75.5889          10.2239    -36.4867     86.7619
          (      60.4846     95.1867      0.5801 ) (      71.6173     95.2064      0.5815 )
   13     1    -174.2339    -69.1162     89.2097        -163.1737    -69.1271     89.2158
          2     -85.5087   -102.6349   -151.2350         -85.5372    -91.4703   -151.2300
          3      91.1034   -149.7358    -71.0213          91.1100   -149.7297    -59.8483
          (    -115.9634    352.0899      0.9101 ) (    -104.8308    352.0767      0.9107 )
   14     1      58.1341      4.2925    -11.6422          69.1944      4.2816    -11.6361
          2       2.1566     70.2685     15.2784           2.1281     81.4331     15.2834
          3      -7.8466     18.2532    109.0886          -7.8400     18.2594    120.2616
          (      79.1637     63.1720      0.5406 ) (      90.2963     63.2400      0.5407 )
   15     1     -84.8179    146.2218      6.8201         -73.7576    146.2109      6.8262
          2     148.0628   -166.1029      6.0945         148.0344   -154.9383      6.0995
          3     -12.7220    -17.1374   -215.2135         -12.7154    -17.1313   -204.0405
          (    -155.3781    305.5459      0.5877 ) (    -144.2455    305.4797      0.5875 )
   16     1     -78.5474    143.1082     10.8768         -67.4871    143.0973     10.8829
          2     147.7533   -172.1876      6.6427         147.7248   -161.0230      6.6477
          3      -8.2365    -17.5736   -206.6295          -8.2299    -17.5675   -195.4565
          (    -152.4548    305.9584      0.5277 ) (    -141.3222    305.8886      0.5274 )
   17     1      61.2709      5.2836    -13.3755          72.3311      5.2728    -13.3694
          2       2.5353     74.3393     18.3816           2.5068     85.5039     18.3866
          3     -10.8000     21.5379    108.1872         -10.7934     21.5440    119.3602
          (      81.2658     65.4821      0.4553 ) (      92.3984     65.5392      0.4560 )
   18     1    -162.6967    -63.2692     82.0782        -151.6364    -63.2801     82.0843
          2     -81.4000   -107.1702   -142.4754         -81.4284    -96.0056   -142.4704
          3      82.4527   -139.5951    -67.5146          82.4593   -139.5890    -56.3416
          (    -112.4605    330.4263      0.8697 ) (    -101.3279    330.4144      0.8703 )
   19     1      -3.1414    -24.2074     12.5503           7.9188    -24.2183     12.5564
          2     -37.8171     21.8493    -66.5751         -37.8456     33.0139    -66.5702
          3      11.5935    -53.7269     44.6227          11.6001    -53.7208     55.7957
          (      21.1102    139.9962      0.4928 ) (      32.2428    140.0291      0.4934 )
   20     1       5.5967     15.1005      5.8635          16.6570     15.0896      5.8696
          2      -0.8191     35.4070    -10.9114          -0.8476     46.5716    -10.9064
          3       6.3319    -31.1075     -8.8836           6.3385    -31.1013      2.2894
          (      10.7067     64.2902      0.1348 ) (      21.8393     64.2805      0.1375 )
   21     1      76.6118     63.0195    -12.6959          87.6720     63.0086    -12.6898
          2      74.9157     15.9275     19.3566          74.8872     27.0920     19.3616
          3     -15.6362     14.6165    -39.9990         -15.6296     14.6227    -28.8260
          (      17.5134    178.8559      0.4937 ) (      28.6460    178.7656      0.4935 )
   22     1      53.5797    -18.3697     -0.5598          64.6400    -18.3806     -0.5537
          2     -23.5039     68.8907      6.1857         -23.5324     80.0552      6.1907
          3     -13.9514     -4.8995    105.1577         -13.9448     -4.8934    116.3307
          (      75.8760     68.0974     -0.2956 ) (      87.0086     68.1892     -0.2960 )
   23     1      72.9347      3.7954      6.2788          83.9950      3.7845      6.2849
          2      11.6680     69.6145    -17.4489          11.6395     80.7791    -17.4439
          3      16.9183    -11.4026     60.6145          16.9249    -11.3965     71.7875
          (      67.7212     37.1232     -0.9262 ) (      78.8539     37.1220     -0.9220 )
   24     1    -463.6689   -153.6636    177.5980        -452.6086   -153.6745    177.6041
          2    -151.1635   -327.6312   -250.5408        -151.1920   -316.4666   -250.5358
          3     170.8919   -251.6083   -407.7754         170.8985   -251.6021   -396.6024
          (    -399.6919    637.4568      0.7631 ) (    -388.5592    637.4550      0.7633 )
   25     1      62.5715     -0.7266     -4.8388          73.6318     -0.7375     -4.8327
          2       6.0953     62.7856     10.1260           6.0668     73.9502     10.1310
          3     -13.3588      8.5406     55.5923         -13.3522      8.5467     66.7653
          (      60.3165     26.4424     -0.5718 ) (      71.4491     26.4377     -0.5670 )
   26     1    -439.5364   -127.9077   -175.9890        -428.4762   -127.9186   -175.9829
          2    -128.3261   -332.6819    250.5161        -128.3545   -321.5173    250.5211
          3    -168.9747    256.1028   -395.8563        -168.9681    256.1090   -384.6833
          (    -389.3582    630.6888      0.6446 ) (    -378.2256    630.6862      0.6449 )
   27     1      72.6123     62.4842     12.2539          83.6726     62.4733     12.2600
          2      69.7984      9.4085    -20.6538          69.7699     20.5731    -20.6488
          3      16.3434    -17.3164    -42.8910          16.3500    -17.3102    -31.7179
          (      13.0433    176.2152      0.4490 ) (      24.1759    176.1216      0.4488 )
   28     1      50.6875    -19.8043      1.2298          61.7478    -19.8152      1.2359
          2     -26.7471     65.5572    -10.4062         -26.7756     76.7218    -10.4012
          3      10.9593      4.7143     99.6270          10.9659      4.7204    110.8000
          (      71.9572     68.0777     -0.3870 ) (      83.0899     68.1707     -0.3873 )
   29     1     -13.0392    -33.8863    -21.6856          -1.9789    -33.8972    -21.6795
          2     -46.2896     15.6952     65.1506         -46.3181     26.8598     65.1555
          3     -18.8741     47.7103     44.7310         -18.8675     47.7164     55.9040
          (      15.7957    149.0089      0.5126 ) (      26.9283    149.0798      0.5123 )
   30     1      -4.5260      4.3789     -1.9194           6.5343      4.3680     -1.9133
          2      -9.2329     26.1230      9.1158          -9.2614     37.2876      9.1208
          3      -4.3993     29.2510    -16.0909          -4.3927     29.2571     -4.9179
          (       1.8354     57.5724      0.3355 ) (      12.9680     57.5740      0.3394 )
   31     1      67.9509      1.1508     11.2737          79.0111      1.1399     11.2798
          2      -1.1333     74.1511    -11.5045          -1.1618     85.3157    -11.4995
          3       9.8517    -16.2150     99.5100           9.8583    -16.2088    110.6830
          (      80.5373     45.4726      0.6203 ) (      91.6700     45.5257      0.6208 )
   32     1    -166.7758    -60.6328    -83.9198        -155.7155    -60.6437    -83.9137
          2     -76.6008    -97.4239    139.3211         -76.6293    -86.2593    139.3261
          3     -85.4666    134.5958    -63.7048         -85.4600    134.6020    -52.5318
          (    -109.3015    322.1770      0.9281 ) (     -98.1689    322.1803      0.9287 )
   33     1     -75.3128    154.3600    -20.8064         -64.2525    154.3491    -20.8003
          2     152.9678   -176.2639      2.7102         152.9394   -165.0993      2.7152
          3       3.3711     24.6342   -218.4492           3.3777     24.6403   -207.2761
          (    -156.6753    327.0919      0.5335 ) (    -145.5427    327.0211      0.5333 )
   34     1     -72.0089    143.4874    -17.9426         -60.9486    143.4765    -17.9365
          2     145.0637   -165.8595     10.0368         145.0352   -154.6949     10.0418
          3       7.9420     31.5474   -201.7750           7.9486     31.5535   -190.6020
          (    -146.5478    308.9974      0.4877 ) (    -135.4152    308.9268      0.4874 )
   35     1    -157.6341    -60.5994    -91.7993        -146.5739    -60.6103    -91.7932
          2     -78.9309    -99.7583    147.9579         -78.9594    -88.5937    147.9629
          3     -91.1656    142.1790    -65.1565         -91.1590    142.1851    -53.9835
          (    -107.5163    343.5207      0.8414 ) (     -96.3837    343.5187      0.8420 )
   36     1      63.3256      4.4829     10.7170          74.3859      4.4721     10.7231
          2       3.7616     71.4728    -10.3666           3.7331     82.6374    -10.3616
          3       7.8602    -14.0932     96.7359           7.8668    -14.0870    107.9089
          (      77.1781     46.2404      0.3496 ) (      88.3107     46.2962      0.3503 )
   37     1     412.0503     56.7244     -0.2371         423.1106     56.7136     -0.2310
          2      57.4559    376.4292      0.6733          57.4274    387.5938      0.6783
          3      -1.7504      1.4714    370.0316          -1.7438      1.4775    381.2046
          (     386.1704    119.6673      0.4031 ) (     397.3030    119.5986      0.4023 )
   38     1     350.5210    -19.5926    -38.6823         361.5813    -19.6035    -38.6762
          2     -22.2946    408.9229     36.3992         -22.3231    420.0875     36.4042
          3     -39.6010     29.9788    390.5156         -39.5944     29.9850    401.6886
          (     383.3198    124.4779      0.2641 ) (     394.4524    124.5464      0.2638 )
   39     1     413.6518     60.1808     -1.8730         424.7121     60.1699     -1.8669
          2      61.0436    375.2734      0.3123          61.0151    386.4380      0.3173
          3      -5.2260     -1.0415    368.6855          -5.2194     -1.0353    379.8586
          (     385.8703    127.3465      0.4053 ) (     397.0029    127.2771      0.4046 )
   40     1    -249.9000   -124.3208     -6.0155        -238.8398   -124.3316     -6.0094
          2    -114.8680   -159.9893      8.4148        -114.8965   -148.8247      8.4198
          3      -8.3089      8.1203   -286.8298          -8.3024      8.1264   -275.6568
          (    -232.2397    256.1225      0.6457 ) (    -221.1071    256.1958      0.6450 )
   41     1    -260.4398   -133.2796     13.6631        -249.3795   -133.2905     13.6692
          2    -122.4608   -160.1168    -19.1268        -122.4893   -148.9522    -19.1219
          3      10.5768    -18.9420   -278.4300          10.5834    -18.9359   -267.2570
          (    -232.9955    277.1678      0.5182 ) (    -221.8629    277.2424      0.5176 )
   42     1    1285.9928    -62.3918    122.2791        1297.0531    -62.4027    122.2852
          2     -74.2029   1437.0396   -127.1477         -74.2314   1448.2042   -127.1427
          3     120.8563   -105.3787   1384.1018         120.8629   -105.3726   1395.2749
          (    1369.0447    383.5078      0.4104 ) (    1380.1774    383.5735      0.4103 )
   43     1    1280.7990    -65.0278   -123.4928        1291.8593    -65.0387   -123.4867
          2     -77.9214   1425.8966    124.0844         -77.9499   1437.0612    124.0894
          3    -124.4925    103.2564   1385.5566        -124.4859    103.2625   1396.7296
          (    1364.0841    384.1986      0.4142 ) (    1375.2167    384.2583      0.4142 )
   44     1    1301.4293    -67.8607    124.5029        1312.4896    -67.8716    124.5090
          2     -80.5945   1447.6820   -128.1340         -80.6230   1458.8466   -128.1290
          3     123.6952   -106.5799   1392.1330         123.7018   -106.5738   1403.3060
          (    1380.4148    388.5322      0.4362 ) (    1391.5474    388.5963      0.4361 )
   45     1    1770.6359    -35.8864     -3.1840        1781.6961    -35.8973     -3.1779
          2       7.6888   1791.6948      2.2556           7.6604   1802.8594      2.2605
          3      -4.9074     20.3594   1785.5520          -4.9009     20.3655   1796.7250
          (    1782.6276     42.3467      0.2831 ) (    1793.7602     42.4461      0.2801 )
   46     1    1757.6883    -53.9212      1.5629        1768.7486    -53.9321      1.5690
          2      -8.5145   1789.5616     -3.7387          -8.5429   1800.7262     -3.7337
          3      -2.3894      5.6000   1806.9255          -2.3828      5.6061   1818.0985
          (    1784.7251     70.5620     -0.9243 ) (    1795.8578     70.6491     -0.9247 )
   47     1    5190.3187     28.7516    -49.5868        5201.3790     28.7407    -49.5807
          2      35.9016   5238.8442    -71.3505          35.8731   5250.0088    -71.3455
          3     -19.6384    -47.0402   5189.8180         -19.6318    -47.0340   5200.9910
          (    5206.3270    152.1420      0.6250 ) (    5217.4596    152.1149      0.6256 )
   48     1    5089.1438    -37.8159    -18.4805        5100.2040    -37.8268    -18.4743
          2     -22.8952   5079.8205    -17.8826         -22.9237   5090.9850    -17.8776
          3     -13.0282    -15.0184   5140.3870         -13.0216    -15.0123   5151.5600
          (    5103.1171     97.8824     -0.3687 ) (    5114.2497     97.9378     -0.3683 )
   49     1    5204.5104     32.5465     35.3760        5215.5707     32.5356     35.3821
          2      51.1492   5229.6943     60.8310          51.1208   5240.8589     60.8360
          3       6.9833     39.1536   5210.0141           6.9899     39.1597   5221.1871
          (    5214.7396    130.4244      0.6623 ) (    5225.8722    130.4057      0.6631 )
   50     1    5084.6937    -27.9360     16.4287        5095.7539    -27.9469     16.4348
          2     -20.4676   5110.3752     15.2835         -20.4961   5121.5398     15.2885
          3       3.1968     23.2404   5164.2710           3.2034     23.2466   5175.4440
          (    5119.7800    103.8849     -0.0707 ) (    5130.9126    103.9863     -0.0711 )
   51     1    5169.4460     29.7719    -55.9173        5180.5062     29.7610    -55.9112
          2      56.8534   5186.5861     71.4000          56.8249   5197.7506     71.4049
          3      -3.5872     37.1681   5138.0976          -3.5806     37.1742   5149.2706
          (    5164.7099    154.4543     -0.4187 ) (    5175.8425    154.4381     -0.4182 )
   52     1    5181.3074     20.0386    -74.0569        5192.3677     20.0277    -74.0508
          2      62.4587   5157.8444     60.9491          62.4302   5169.0090     60.9541
          3     -19.3565     23.6511   5119.7053         -19.3499     23.6572   5130.8783
          (    5152.9523    154.4123     -0.5842 ) (    5164.0850    154.3243     -0.5853 )
   53     1    5097.8402    -18.7154     18.5080        5108.9005    -18.7263     18.5141
          2      -2.2443   5086.3283     10.7901          -2.2728   5097.4929     10.7951
          3       7.1505     16.7597   5145.0546           7.1571     16.7659   5156.2276
          (    5109.7410     74.9841      0.2397 ) (    5120.8736     75.0395      0.2404 )
   54     1    5207.8233     32.8354     52.3377        5218.8836     32.8245     52.3438
          2      49.0933   5233.4310     43.8990          49.0648   5244.5956     43.9040
          3      27.6272     22.6856   5184.6107          27.6338     22.6918   5195.7837
          (    5208.6217    133.9552      0.5756 ) (    5219.7543    133.9505      0.5753 )
   55     1    5079.8853    -26.4748    -22.1337        5090.9455    -26.4856    -22.1276
          2     -17.8760   5097.7636    -16.7624         -17.9045   5108.9282    -16.7574
          3     -13.9914    -16.2858   5125.3880         -13.9849    -16.2796   5136.5610
          (    5101.0123     78.0312     -0.4313 ) (    5112.1449     78.0997     -0.4313 )
   56     1    5217.4878     19.3736    -45.3154        5228.5481     19.3627    -45.3093
          2      32.1545   5235.7059    -30.4119          32.1260   5246.8705    -30.4070
          3     -20.2633     -9.9033   5194.2697         -20.2567     -9.8972   5205.4427
          (    5215.8211     99.9201      0.3112 ) (    5226.9537     99.8848      0.3108 )
   57     1    5169.7051     20.8144     40.2803        5180.7654     20.8035     40.2864
          2      56.4675   5157.0094    -55.0501          56.4390   5168.1740    -55.0451
          3      -9.8330    -27.1767   5122.9583          -9.8264    -27.1706   5134.1313
          (    5149.8909    124.6960     -0.2943 ) (    5161.0235    124.6294     -0.2946 )
   58     1    5173.3427     12.3594     42.5018        5184.4029     12.3485     42.5079
          2      47.9518   5138.1950    -54.6571          47.9233   5149.3596    -54.6522
          3     -10.8347    -25.9923   5120.1848         -10.8282    -25.9862   5131.3578
          (    5143.9075    114.0719     -0.4934 ) (    5155.0401    113.9788     -0.4943 )
   59     1    7738.4204     82.1798     30.1573        7749.4807     82.1689     30.1634
          2      62.6202   7675.9209   -186.0645          62.5917   7687.0855   -186.0595
          3      96.1292   -154.0883   7629.9177          96.1358   -154.0821   7641.0907
          (    7681.4197    377.3822     -0.6818 ) (    7692.5523    377.3642     -0.6814 )
   60     1    7743.2223     92.0168    -66.9532        7754.2826     92.0059    -66.9471
          2      69.9576   7649.1978    222.3447          69.9291   7660.3624    222.3497
          3    -113.3065    169.5434   7658.4055        -113.2999    169.5496   7669.5785
          (    7683.6086    437.2346     -0.7073 ) (    7694.7412    437.2469     -0.7068 )
```

The susceptibility's mean is -494.2. For a cell of 863.6 Å³ that is -0.950×10⁻⁶ by volume, so the sample's own field adds −(8π/3) × (-0.950) = 7.96 ppm. Atom 1's tensor without that term has the diagonal 3.82, 35.49, -10.46, whose mean is 9.61. With the term, and averaged over like atoms, O1 has 17.57 ppm. Like atoms differ by at most 0.00 ppm before they are averaged.

| Site | σ₁₁ | σ₂₂ | σ₃₃ | Isotropic |
| --- | --- | --- | --- | --- |
| O1 | -11.6 | 12.2 | 52.1 | 17.6 |
| O2 | -32.6 | -0.8 | 117.2 | 27.9 |
| O3 | 39.3 | 89.0 | 112.1 | 80.1 |
| O4 | -45.1 | 7.7 | 122.1 | 28.2 |
| O5 | -638.1 | -557.1 | 16.6 | -392.9 |
| O6 | 52.0 | 82.2 | 88.9 | 74.3 |
| O7 | -684.6 | -587.0 | -0.2 | -423.9 |
| O8 | 68.7 | 132.1 | 141.3 | 114.1 |
| O9 | 23.9 | 88.1 | 110.2 | 74.1 |
| O10 | 12.5 | 37.0 | 137.0 | 62.2 |
| O11 | 23.1 | 79.7 | 142.0 | 81.6 |
| O12 | 30.1 | 50.0 | 125.3 | 68.4 |
| O13 | -230.6 | -214.9 | 121.5 | -108.0 |
| O14 | 61.2 | 75.7 | 124.4 | 87.1 |
| O15 | -270.2 | -207.2 | 35.2 | -147.4 |
| O16 | -270.5 | -198.3 | 35.3 | -144.5 |
| O17 | 61.4 | 79.3 | 127.0 | 89.2 |
| O18 | -221.8 | -200.4 | 108.6 | -104.5 |
| O19 | -29.4 | 6.0 | 110.6 | 29.1 |
| O20 | -12.0 | 15.7 | 52.3 | 18.7 |
| O21 | -49.2 | -3.9 | 129.6 | 25.5 |
| O22 | 46.4 | 90.6 | 114.6 | 83.8 |
| O23 | 51.4 | 87.1 | 88.5 | 75.7 |
| O24 | -629.4 | -553.9 | 8.1 | -391.7 |
| O25 | 52.5 | 73.3 | 79.0 | 68.3 |
| O26 | -629.0 | -517.0 | 1.7 | -381.4 |
| O27 | -53.9 | -5.4 | 122.2 | 21.0 |
| O28 | 41.4 | 88.7 | 109.6 | 79.9 |
| O29 | -38.0 | -1.7 | 111.0 | 23.8 |
| O30 | -15.7 | 3.3 | 41.9 | 9.8 |
| O31 | 70.4 | 79.1 | 116.0 | 88.5 |
| O32 | -212.6 | -201.1 | 109.6 | -101.3 |
| O33 | -283.2 | -206.9 | 43.9 | -148.7 |
| O34 | -268.0 | -188.8 | 41.0 | -138.6 |
| O35 | -223.1 | -196.0 | 120.4 | -99.6 |
| O36 | 64.7 | 79.8 | 111.0 | 85.1 |
| Si1 | 342.4 | 378.1 | 462.0 | 394.1 |
| Si2 | 334.5 | 380.3 | 459.0 | 391.3 |
| Si3 | 338.8 | 376.7 | 466.1 | 393.8 |
| Ti1 | -324.8 | -279.4 | -68.6 | -224.3 |
| Ti2 | -339.7 | -272.9 | -62.5 | -225.0 |
| Ge1 | 1211.4 | 1324.6 | 1595.0 | 1377.0 |
| Ge2 | 1206.4 | 1319.0 | 1590.7 | 1372.0 |
| Ge3 | 1222.3 | 1331.9 | 1610.9 | 1388.4 |
| Zr1 | 1771.3 | 1786.6 | 1813.8 | 1790.6 |
| Zr2 | 1746.5 | 1814.5 | 1817.1 | 1792.7 |
| Ba1 | 5154.1 | 5182.6 | 5306.2 | 5214.3 |
| Ba2 | 5056.1 | 5123.1 | 5154.0 | 5111.1 |
| Ba3 | 5171.9 | 5193.9 | 5302.3 | 5222.7 |
| Ba4 | 5074.5 | 5130.2 | 5178.5 | 5127.7 |
| Ba5 | 5084.7 | 5194.2 | 5239.1 | 5172.7 |
| Ba6 | 5068.7 | 5191.0 | 5223.0 | 5160.9 |
| Ba7 | 5083.2 | 5111.7 | 5158.2 | 5117.7 |
| Ba8 | 5162.4 | 5190.9 | 5296.4 | 5216.6 |
| Ba9 | 5064.3 | 5120.2 | 5142.4 | 5109.0 |
| Ba10 | 5179.0 | 5213.4 | 5278.9 | 5223.8 |
| Ba11 | 5089.4 | 5170.1 | 5214.1 | 5157.9 |
| Ba12 | 5085.5 | 5170.6 | 5199.5 | 5151.9 |
| Pb1 | 7457.9 | 7775.1 | 7835.2 | 7689.4 |
| Pb2 | 7421.4 | 7794.6 | 7858.7 | 7691.6 |

The coarser mesh makes the crystal repeat after at least 10 Å, with 1 k-points. On it r²SCAN-L's least direct gap is 2.48 eV. VASP's susceptibility, in 10⁻⁶ cm³ per mole of cells, and its tensors, in ppm, are:

```
Approximate magnetic susceptibility, vGv (10^-6 cm^3/mole)
     1       -472.490758         -5.565807         12.842382
     2         -5.411496       -488.055646         36.881612
     3         13.573557         37.377116       -563.535728

CSA tensor (J. Mason, Solid State Nucl. Magn. Reson. 2, 285 (1993))
  for chemical shielding  (including the isotropic core contribution)
  BDIR labels direction of applied magnetic field (i.e. B0)
  For BDIR==1, B0 along x-axis, etc.
  Induced field listed along cartesian directions for each BDIR
 ------------------------------------------------------------------------------------------
                 EXCLUDING G=0 CONTRIBUTION              INCLUDING G=0 CONTRIBUTION
 ------------------------------------------------------------------------------------------
  ion  BDIR            X           Y           Z                X           Y           Z
          (   iso_shield        span        skew ) (   iso_shield        span        skew )
 ------------------------------------------------------------------------------------------
    1     1      63.6541      0.1643    -15.4350          74.4387      0.2690    -15.5958
          2      -4.3669     51.6167    -17.1251          -4.2581     62.6001    -17.8873
          3     -14.4246     44.4897     30.8245         -14.6102     43.7418     43.3840
          (      48.6984     51.8464     -0.2861 ) (      60.1410     50.2375     -0.2569 )
    2     1     -29.1526     -6.7652    -45.1308         -18.3680     -6.6605    -45.2916
          2     -56.4842     72.8510     78.3880         -56.3753     83.8345     77.6258
          3     -29.0437     58.4394     51.4912         -29.2293     57.6915     64.0507
          (      31.7299    188.7089      0.5941 ) (      43.1724    188.8050      0.5761 )
    3     1     113.1647    -10.6949    -56.7229         123.9493    -10.5902    -56.8837
          2     -37.7913     74.1245    -14.3935         -37.6824     85.1079    -15.1556
          3      14.6103     -3.4957    156.3198          14.4247     -4.2436    168.8793
          (     114.5363    105.5315     -0.1365 ) (     125.9788    107.1439     -0.1247 )
    4     1      71.4792     60.5676     -2.5386          82.2638     60.6723     -2.6994
          2      43.2463     50.6622    -57.1764          43.3552     61.6457    -57.9386
          3       2.1622    -46.8642    -10.2976           1.9767    -47.6121      2.2619
          (      37.2813    169.7459      0.0365 ) (      48.7238    169.8614      0.0346 )
    5     1    -459.4484   -133.2647   -182.6504        -448.6637   -133.1600   -182.8112
          2    -148.0873   -345.3844    267.4701        -147.9784   -334.4009    266.7079
          3    -184.6760    264.9218   -376.8631        -184.8616    264.1739   -364.3036
          (    -393.8986    659.0765      0.7294 ) (    -382.4561    657.7456      0.7330 )
    6     1      85.7739    -25.6309    -19.4292          96.5585    -25.5263    -19.5900
          2     -13.1775    129.5762     10.8860         -13.0686    140.5596     10.1239
          3     -34.7932    -34.3835     49.0419         -34.9787    -35.1314     61.6014
          (      88.1306    106.2135     -0.2416 ) (      99.5732    105.4536     -0.2512 )
    7     1    -484.0793   -180.8866    211.4475        -473.2947   -180.7819    211.2868
          2    -159.9819   -358.2495   -293.2444        -159.8730   -347.2660   -294.0066
          3     182.0868   -280.9747   -434.2979         181.9012   -281.7227   -421.7384
          (    -425.5422    722.9071      0.7356 ) (    -414.0997    723.4644      0.7370 )
    8     1     103.8805      7.1700      7.7478         114.6651      7.2747      7.5871
          2      -3.5528     90.3291    -34.7329          -3.4440    101.3125    -35.4950
          3       4.9471    -61.2712     94.5760           4.7616    -62.0192    107.1355
          (      96.2619     96.9436     -0.2431 ) (     107.7044     98.4822     -0.2202 )
    9     1      72.3196    -49.9126    -35.1809          83.1042    -49.8079    -35.3417
          2     -56.0684     62.9747     14.1584         -55.9595     73.9581     13.3962
          3     -31.7923    -11.7032    138.9798         -31.9779    -12.4511    151.5393
          (      91.4247    148.6128     -0.2631 ) (     102.8672    149.5952     -0.2669 )
   10     1      89.5995     34.4959    -10.9562         100.3841     34.6006    -11.1170
          2      47.3225     58.0312     15.5064          47.4313     69.0146     14.7443
          3      -7.5505     10.3589     30.3974          -7.7361      9.6110     42.9569
          (      59.3427    103.3841      0.3848 ) (      70.7852    102.1665      0.3966 )
   11     1      49.5190     -9.4073     -6.2697          60.3036     -9.3027     -6.4305
          2      -7.1622     88.4614    -44.4228          -7.0534     99.4449    -45.1849
          3       4.9096    -26.9534     47.2728           4.7240    -27.7014     59.8323
          (      61.7511     84.1484      0.4295 ) (      73.1936     84.7290      0.4439 )
   12     1      62.4637     -8.2973     -1.5723          73.2483     -8.1926     -1.7330
          2     -27.0122    105.6644    -41.6055         -26.9034    116.6478    -42.3676
          3       5.8798    -16.9830     87.5814           5.6942    -17.7310    100.1409
          (      85.2365     77.6288      0.5254 ) (      96.6790     78.9143      0.5153 )
   13     1    -127.6252   -114.4883    105.9263        -116.8406   -114.3836    105.7655
          2    -121.7690    -93.0337   -183.4657        -121.6602    -82.0503   -184.2279
          3      87.2418   -152.3105    -49.7047          87.0562   -153.0584    -37.1452
          (     -90.1212    424.7755      0.7242 ) (     -78.6787    426.0924      0.7213 )
   14     1      73.0286     32.2124    -46.1776          83.8133     32.3171    -46.3384
          2      -2.4492    103.8797     17.3924          -2.3403    114.8632     16.6302
          3     -29.2618      9.9472    126.8774         -29.4474      9.1993    139.4369
          (     101.2619    100.1169     -0.2573 ) (     112.7044    101.0899     -0.2411 )
   15     1     -93.1829    140.7111    -55.8545         -82.3983    140.8158    -56.0152
          2     114.0413   -144.9973      3.1255         114.1501   -134.0138      2.3633
          3      -4.3405    -32.7195   -249.7074          -4.5260    -33.4674   -237.1479
          (    -162.6292    274.2200      0.8850 ) (    -151.1867    273.1241      0.8941 )
   16     1     -79.3717    145.6688    -27.0921         -68.5870    145.7735    -27.2528
          2     124.1436   -145.4841      2.4936         124.2525   -134.5007      1.7315
          3       9.8830    -33.4099   -237.8289           9.6974    -34.1578   -225.2693
          (    -154.2282    281.8130      0.8685 ) (    -142.7857    282.1401      0.8556 )
   17     1      65.0927     31.7919    -52.8521          75.8773     31.8966    -53.0129
          2       1.0510     98.2396     22.9776           1.1598    109.2231     22.2154
          3     -34.0384     14.7803    126.2640         -34.2239     14.0324    138.8235
          (      96.5321    116.5787     -0.2175 ) (     107.9746    117.4278     -0.2057 )
   18     1    -118.1182   -108.3176    105.6308        -107.3336   -108.2129    105.4700
          2    -112.8617    -92.6962   -175.7466        -112.7529    -81.7128   -176.5088
          3      76.9224   -141.0510    -43.8039          76.7369   -141.7989    -31.2444
          (     -84.8728    401.8784      0.7056 ) (     -73.4302    403.2070      0.7028 )
   19     1      20.6005    -26.7154     -2.9936          31.3851    -26.6108     -3.1544
          2     -46.4361     63.3953    -58.4929         -46.3272     74.3788    -59.2550
          3       2.4696    -37.9151     58.4992           2.2840    -38.6630     71.0587
          (      47.4983    128.5455      0.2397 ) (      58.9409    129.9187      0.2380 )
   20     1     -21.0976    -33.3776    -11.7574         -10.3130    -33.2729    -11.9181
          2     -31.1724     11.2036    -38.5060         -31.0635     22.1871    -39.2682
          3      -8.9842    -14.6051     -2.7065          -9.1698    -15.3530      9.8531
          (      -4.2001     91.6878     -0.1477 ) (       7.2424     92.5845     -0.1589 )
   21     1      77.0580     53.0841    -20.1285          87.8426     53.1887    -20.2893
          2      63.7807     17.2060     27.1827          63.8896     28.1894     26.4206
          3      -9.6141     10.2154    -21.8935          -9.7997      9.4675     -9.3339
          (      24.1235    156.8538      0.3939 ) (      35.5660    155.5319      0.4041 )
   22     1      99.9196    -51.0492    -37.4407         110.7043    -50.9445    -37.6014
          2     -54.3360     69.4325      7.8056         -54.2272     80.4160      7.0434
          3     -33.6888    -13.7661    149.9403         -33.8744    -14.5140    162.4998
          (     106.4308    149.2015     -0.2719 ) (     117.8733    150.1334     -0.2773 )
   23     1      56.3221     -3.6264     -4.2377          67.1067     -3.5217     -4.3985
          2     -10.1637     51.3067    -28.6317         -10.0548     62.2902    -29.3939
          3       2.4477    -64.5092     69.4128           2.2621    -65.2571     81.9723
          (      59.0139     95.9377      0.0679 ) (      70.4564     97.7021      0.0851 )
   24     1    -450.0753   -176.5012    190.0847        -439.2907   -176.3965    189.9240
          2    -169.5230   -313.1243   -264.8569        -169.4142   -302.1408   -265.6190
          3     166.0255   -249.7239   -411.3536         165.8399   -250.4718   -398.7940
          (    -391.5177    662.0091      0.7980 ) (    -380.0752    662.4178      0.7998 )
   25     1      70.0557    -30.0574    -16.1452          80.8403    -29.9527    -16.3060
          2     -12.0628    125.0304     10.3951         -11.9539    136.0139      9.6329
          3     -27.9958    -40.1318     42.6946         -28.1814    -40.8797     55.2541
          (      79.2602    107.8797     -0.0235 ) (      90.7028    107.3404     -0.0308 )
   26     1    -433.7106   -116.0874   -177.1153        -422.9260   -115.9827   -177.2761
          2    -129.8970   -316.6146    257.3982        -129.7882   -305.6311    256.6360
          3    -180.6638    258.5640   -389.0616        -180.8493    257.8161   -376.5021
          (    -379.7956    646.0300      0.6075 ) (    -368.3530    644.6735      0.6107 )
   27     1      71.3880     65.8635     -3.8682          82.1727     65.9682     -4.0290
          2      38.5149     32.5756    -52.6196          38.6238     43.5591    -53.3817
          3       6.6030    -39.5514    -10.9115           6.4175    -40.2993      1.6480
          (      31.0174    161.7168      0.0546 ) (      42.4599    161.8311      0.0477 )
   28     1     112.2590    -11.8381    -45.5696         123.0436    -11.7334    -45.7303
          2     -36.7714     74.1485    -19.2274         -36.6625     85.1320    -19.9896
          3      14.8303      0.5717    153.4935          14.6447     -0.1762    166.0530
          (     113.3003     98.7704     -0.2474 ) (     124.7429    100.4760     -0.2291 )
   29     1     -31.0079     -7.5036    -47.6729         -20.2233     -7.3989    -47.8337
          2     -53.9127     67.3474     74.8674         -53.8038     78.3309     74.1052
          3     -28.6949     54.0167     49.4631         -28.8805     53.2688     62.0226
          (      28.6009    183.8859      0.5477 ) (      40.0434    183.9892      0.5296 )
   30     1      53.3939     -0.9993    -17.8317          64.1785     -0.8946    -17.9924
          2      -2.9658     40.9096    -20.1519          -2.8569     51.8930    -20.9141
          3     -19.6332     42.6695     20.4179         -19.8188     41.9215     32.9775
          (      38.2405     54.7419     -0.1963 ) (      49.6830     53.3519     -0.1681 )
   31     1     101.9965    -20.4096     13.8769         112.7811    -20.3050     13.7162
          2     -24.1612     86.9965    -21.9098         -24.0523     97.9800    -22.6720
          3       9.0909    -14.0461    116.7190           8.9053    -14.7940    129.2785
          (     101.9040     68.2565      0.1422 ) (     113.3465     69.5178      0.1383 )
   32     1    -169.7309    -66.3853    -86.2999        -158.9462    -66.2806    -86.4607
          2     -70.1990   -113.1968    178.5644         -70.0901   -102.2134    177.8023
          3    -100.6973    157.1322    -55.8382        -100.8829    156.3843    -43.2787
          (    -112.9220    386.4365      0.7757 ) (    -101.4794    385.2395      0.7832 )
   33     1    -101.2452    184.3941    -65.9248         -90.4606    184.4987    -66.0856
          2     161.6393   -188.2140    -28.8610         161.7481   -177.2306    -29.6232
          3     -23.0456     10.4655   -247.1369         -23.2311      9.7176   -234.5773
          (    -178.8654    367.8772      0.5612 ) (    -167.4228    367.9059      0.5563 )
   34     1     -94.6421    165.6986    -60.4379         -83.8575    165.8033    -60.5986
          2     147.8434   -167.7637    -18.5966         147.9523   -156.7802    -19.3588
          3     -14.3409     19.0478   -224.8210         -14.5264     18.2999   -212.2615
          (    -162.4089    332.8509      0.5241 ) (    -150.9664    332.7455      0.5194 )
   35     1    -138.8540    -68.6386    -85.8567        -128.0694    -68.5339    -86.0175
          2     -75.9620   -120.8286    191.5862         -75.8532   -109.8452    190.8240
          3    -106.1707    169.2898    -55.0024        -106.3563    168.5419    -42.4429
          (    -104.8950    417.8000      0.6043 ) (     -93.4525    416.5935      0.6109 )
   36     1     101.3152    -17.1417     15.0948         112.0998    -17.0370     14.9341
          2     -19.3431     87.3035    -18.4893         -19.2342     98.2869    -19.2514
          3       9.4797    -11.5022    116.6981           9.2941    -12.2501    129.2576
          (     101.7723     60.3010      0.2280 ) (     113.2148     61.5887      0.2262 )
   37     1     420.8311     66.0585     -6.4984         431.6157     66.1632     -6.6591
          2      54.2495    370.3025      5.0159          54.3584    381.2859      4.2538
          3       0.9102      1.5675    363.7499           0.7247      0.8196    376.3095
          (     384.9612    131.0321      0.4733 ) (     396.4037    131.0170      0.4513 )
   38     1     340.1382    -21.8522    -34.3375         350.9228    -21.7475    -34.4982
          2     -32.0245    393.9023     38.9472         -31.9157    404.8858     38.1850
          3     -41.3840     19.7070    385.5701         -41.5696     18.9591    398.1296
          (     373.2035    122.7272      0.2693 ) (     384.6461    122.8241      0.2455 )
   39     1     423.4044     66.6295     -4.6353         434.1890     66.7342     -4.7961
          2      57.6655    371.4443      3.6341          57.7743    382.4278      2.8720
          3      -3.1481     -3.5793    359.9671          -3.3337     -4.3272    372.5266
          (     384.9386    134.9762      0.5537 ) (     396.3812    135.0641      0.5310 )
   40     1    -256.4606   -148.7944    -54.7074        -245.6760   -148.6897    -54.8681
          2    -115.8174   -153.4840     16.0275        -115.7085   -142.5005     15.2653
          3     -21.1461     -0.7884   -266.8878         -21.3317     -1.5364   -254.3283
          (    -225.6108    296.1714      0.3700 ) (    -214.1683    296.1142      0.3559 )
   41     1    -261.8031   -137.3856    -51.4018        -251.0185   -137.2809    -51.5626
          2    -122.8095   -157.9325     -0.6305        -122.7006   -146.9491     -1.3926
          3      -2.2179    -31.8709   -250.6742          -2.4035    -32.6188   -238.1146
          (    -223.4699    289.2265      0.1884 ) (    -212.0274    289.2720      0.1749 )
   42     1    1286.2017    -61.0028    123.8695        1296.9863    -60.8982    123.7088
          2     -57.8916   1451.6645   -120.3559         -57.7827   1462.6480   -121.1181
          3      98.5668   -104.1163   1375.9102          98.3812   -104.8642   1388.4697
          (    1371.2588    367.7664      0.3706 ) (    1382.7013    368.3138      0.3752 )
   43     1    1247.4509    -73.9860   -112.7914        1258.2355    -73.8813   -112.9522
          2    -107.7592   1380.1064    134.2290        -107.6504   1391.0899    133.4668
          3    -122.5191     76.2234   1375.0875        -122.7047     75.4755   1387.6470
          (    1334.2149    380.7673      0.4621 ) (    1345.6574    380.9110      0.4545 )
   44     1    1301.0191    -67.8504    128.8699        1311.8037    -67.7458    128.7092
          2     -64.5583   1463.6098   -118.9410         -64.4495   1474.5932   -119.7032
          3     103.0266   -106.2461   1383.8947         102.8411   -106.9940   1396.4542
          (    1382.8412    376.2547      0.3821 ) (    1394.2837    376.7287      0.3867 )
   45     1    1702.7711    -50.8892    -23.2347        1713.5557    -50.7846    -23.3955
          2      68.4223   1846.2079     36.2163          68.5311   1857.1913     35.4541
          3     -37.4412      8.7796   1899.2675         -37.6267      8.0317   1911.8270
          (    1816.0822    213.5045     -0.3406 ) (    1827.5247    214.7108     -0.3404 )
   46     1    1676.9978    -85.9064     -9.9638        1687.7824    -85.8017    -10.1245
          2      25.3404   1818.8457     12.9579          25.4493   1829.8292     12.1957
          3     -45.3500    -25.7779   1898.5644         -45.5356    -26.5258   1911.1239
          (    1798.1360    234.7343     -0.3438 ) (    1809.5785    236.5831     -0.3344 )
   47     1    5126.4751      1.5607   -100.4625        5137.2597      1.6654   -100.6233
          2      28.5754   5300.8284    -87.7245          28.6842   5311.8118    -88.4867
          3     -25.0234    -64.5743   5155.7049         -25.2090    -65.3222   5168.2644
          (    5194.3361    270.6079      0.2477 ) (    5205.7787    271.2271      0.2505 )
   48     1    5154.0004    -57.6842    -29.0389        5164.7850    -57.5795    -29.1996
          2     -42.8242   5175.7808    -38.7614         -42.7153   5186.7642    -39.5235
          3      33.4741    -21.7258   5170.8261          33.2886    -22.4737   5183.3856
          (    5166.8691    119.5262      0.0564 ) (    5178.3116    120.2977      0.0412 )
   49     1    5347.5443     25.0026     -9.4457        5358.3289     25.1073     -9.6065
          2     -29.3768   5290.3525     53.4394         -29.2679   5301.3359     52.6772
          3       5.1139     39.4734   5168.9307           4.9284     38.7255   5181.4902
          (    5268.9425    194.5513     -0.5699 ) (    5280.3850    192.4795     -0.5644 )
   50     1    5291.2568    -96.4182    -35.7634        5302.0414    -96.3135    -35.9242
          2     -92.7486   5188.0450     -3.3284         -92.6398   5199.0284     -4.0906
          3     -78.1039    -15.6748   5180.2563         -78.2895    -16.4227   5192.8158
          (    5219.8527    249.0012      0.3454 ) (    5231.2952    248.9608      0.3293 )
   51     1    5237.4142    -10.0271    -88.5385        5248.1988     -9.9224    -88.6993
          2       6.5789   5268.4477     37.8425           6.6877   5279.4312     37.0803
          3     -41.5114     28.0891   5175.3529         -41.6969     27.3412   5187.9125
          (    5227.0716    165.9171     -0.5455 ) (    5238.5141    164.6323     -0.5484 )
   52     1    5262.5865    -26.8228   -108.4095        5273.3711    -26.7181   -108.5702
          2       7.5695   5264.2175     30.5675           7.6784   5275.2009     29.8053
          3     -57.0941     15.1818   5161.0964         -57.2797     14.4339   5173.6559
          (    5229.3001    203.2108     -0.4277 ) (    5240.7426    202.1343     -0.4261 )
   53     1    5313.4536    -84.7501    -39.5761        5324.2382    -84.6454    -39.7369
          2     -66.2526   5189.7640    -13.8762         -66.1438   5200.7475    -14.6384
          3     -76.8672    -29.7702   5165.6809         -77.0527    -30.5181   5178.2404
          (    5222.9662    248.1572      0.2984 ) (    5234.4087    247.9118      0.2856 )
   54     1    5346.7169     23.9436      6.0673        5357.5015     24.0483      5.9065
          2     -29.2775   5276.8199     32.2490         -29.1686   5287.8034     31.4868
          3      28.9591     17.6703   5154.6799          28.7735     16.9224   5167.2394
          (    5259.4056    200.1052     -0.3345 ) (    5270.8481    198.0699     -0.3275 )
   55     1    5183.5882    -44.8365    -23.3554        5194.3728    -44.7318    -23.5162
          2     -48.9462   5173.2857    -41.2548         -48.8373   5184.2692    -42.0170
          3      41.6724    -18.7911   5149.9319          41.4868    -19.5390   5162.4915
          (    5168.9353    114.5211      0.4306 ) (    5180.3778    114.8940      0.4069 )
   56     1    5179.2308    -15.2103    -94.3460        5190.0154    -15.1056    -94.5067
          2      29.7831   5303.8451    -42.4241          29.8919   5314.8286    -43.1863
          3     -29.3853    -26.8995   5148.9058         -29.5709    -27.6474   5161.4653
          (    5210.6605    216.9433     -0.1218 ) (    5222.1031    216.8430     -0.1184 )
   57     1    5212.3755     18.6477     53.9939        5223.1601     18.7524     53.8331
          2      58.2387   5211.6397    -81.6686          58.3476   5222.6232    -82.4307
          3       9.4711    -43.2091   5175.4015           9.2855    -43.9571   5187.9610
          (    5199.8056    156.4938     -0.5889 ) (    5211.2481    157.3314     -0.5801 )
   58     1    5207.1956      5.4591     60.4648        5217.9802      5.5638     60.3041
          2      54.1412   5197.8574    -76.1474          54.2501   5208.8409    -76.9095
          3       6.1522    -42.3524   5175.0641           5.9667    -43.1003   5187.6236
          (    5193.3724    140.5860     -0.7142 ) (    5204.8149    141.7808     -0.6954 )
   59     1    7788.4973     44.5925     33.6462        7799.2819     44.6972     33.4854
          2     115.0599   7602.7241   -180.6178         115.1687   7613.7075   -181.3799
          3     200.9076   -228.3096   7659.2031         200.7221   -229.0575   7671.7626
          (    7683.4748    491.8610     -0.7223 ) (    7694.9174    492.6687     -0.7221 )
   60     1    7782.3384    109.1704   -101.3510        7793.1230    109.2751   -101.5118
          2      34.9027   7666.2929    257.3562          35.0116   7677.2763    256.5941
          3    -223.7514    306.9629   7745.6203        -223.9370    306.2150   7758.1798
          (    7731.4172    661.6048     -0.3817 ) (    7742.8597    660.7883     -0.3796 )
```

The susceptibility's mean is -508.0. For a cell of 863.6 Å³ that is -0.977×10⁻⁶ by volume, so the sample's own field adds −(8π/3) × (-0.977) = 8.18 ppm. Atom 1's tensor without that term has the diagonal 63.65, 51.62, 30.82, whose mean is 48.70. With the term, and averaged over like atoms, O1 has 56.88 ppm. Like atoms differ by at most 0.00 ppm before they are averaged.

| Site | σ₁₁ | σ₂₂ | σ₃₃ | Isotropic |
| --- | --- | --- | --- | --- |
| O1 | 29.3 | 61.3 | 80.0 | 56.9 |
| O2 | -36.3 | 3.5 | 152.6 | 39.9 |
| O3 | 67.1 | 127.2 | 173.9 | 122.7 |
| O4 | -38.4 | 43.4 | 131.4 | 45.5 |
| O5 | -634.5 | -546.3 | 23.6 | -385.7 |
| O6 | 39.1 | 105.1 | 144.8 | 96.3 |
| O7 | -690.2 | -595.0 | 33.1 | -417.4 |
| O8 | 51.7 | 111.8 | 149.9 | 104.4 |
| O9 | 18.3 | 112.8 | 167.7 | 99.6 |
| O10 | 23.0 | 54.1 | 125.4 | 67.5 |
| O11 | 33.8 | 57.5 | 118.5 | 69.9 |
| O12 | 60.8 | 79.9 | 139.5 | 93.4 |
| O13 | -243.6 | -184.4 | 182.2 | -81.9 |
| O14 | 54.8 | 117.7 | 155.8 | 109.4 |
| O15 | -250.5 | -235.7 | 22.9 | -154.4 |
| O16 | -246.7 | -226.8 | 35.3 | -146.0 |
| O17 | 41.9 | 112.9 | 159.3 | 104.7 |
| O18 | -230.9 | -171.1 | 172.0 | -76.7 |
| O19 | -4.0 | 45.4 | 125.6 | 55.7 |
| O20 | -44.7 | 8.9 | 47.8 | 4.0 |
| O21 | -35.2 | 11.5 | 120.6 | 32.3 |
| O22 | 32.7 | 128.4 | 182.7 | 114.6 |
| O23 | 19.9 | 64.5 | 117.2 | 67.2 |
| O24 | -626.2 | -559.9 | 36.0 | -383.3 |
| O25 | 33.1 | 88.5 | 140.7 | 87.4 |
| O26 | -628.6 | -502.8 | 16.5 | -371.6 |
| O27 | -40.3 | 36.5 | 121.4 | 39.2 |
| O28 | 67.6 | 129.2 | 167.7 | 121.5 |
| O29 | -38.9 | 4.1 | 145.2 | 36.8 |
| O30 | 18.0 | 49.6 | 71.7 | 46.4 |
| O31 | 77.1 | 106.9 | 146.3 | 110.1 |
| O32 | -247.3 | -205.2 | 138.3 | -104.7 |
| O33 | -320.5 | -239.0 | 47.4 | -170.7 |
| O34 | -291.8 | -211.9 | 41.0 | -154.2 |
| O35 | -262.8 | -181.5 | 154.1 | -96.7 |
| O36 | 81.6 | 105.4 | 142.9 | 110.0 |
| Si1 | 337.6 | 373.3 | 468.6 | 393.1 |
| Si2 | 325.0 | 371.2 | 448.0 | 381.4 |
| Si3 | 337.7 | 369.0 | 472.7 | 393.1 |
| Ti1 | -347.8 | -252.8 | -51.6 | -217.4 |
| Ti2 | -351.4 | -232.4 | -62.1 | -215.3 |
| Ge1 | 1218.4 | 1333.5 | 1586.5 | 1379.4 |
| Ge2 | 1180.8 | 1284.5 | 1561.8 | 1342.4 |
| Ge3 | 1227.0 | 1342.6 | 1603.5 | 1391.0 |
| Zr1 | 1704.8 | 1848.7 | 1919.4 | 1824.3 |
| Zr2 | 1674.9 | 1832.8 | 1911.2 | 1806.3 |
| Ba1 | 5078.2 | 5180.0 | 5349.4 | 5202.5 |
| Ba2 | 5115.8 | 5173.3 | 5236.0 | 5175.1 |
| Ba3 | 5162.5 | 5313.5 | 5355.4 | 5277.1 |
| Ba4 | 5117.3 | 5200.5 | 5366.3 | 5228.0 |
| Ba5 | 5137.7 | 5265.4 | 5302.7 | 5235.3 |
| Ba6 | 5121.9 | 5266.3 | 5324.3 | 5237.5 |
| Ba7 | 5119.1 | 5207.4 | 5367.0 | 5231.1 |
| Ba8 | 5157.5 | 5289.4 | 5355.9 | 5267.6 |
| Ba9 | 5127.6 | 5161.4 | 5242.4 | 5177.1 |
| Ba10 | 5106.0 | 5227.5 | 5323.0 | 5218.8 |
| Ba11 | 5114.2 | 5238.4 | 5271.4 | 5208.0 |
| Ba12 | 5114.3 | 5234.5 | 5255.9 | 5201.6 |
| Pb1 | 7386.2 | 7810.3 | 7878.5 | 7691.7 |
| Pb2 | 7367.2 | 7823.3 | 8028.3 | 7739.6 |

| Site | Atoms | Isotropic shielding (ppm) | Span (ppm) | Skew |
| --- | --- | --- | --- | --- |
| O1 | 1 | 17.6 ± 39.3 | 63.6 ± 13.0 | +0.25 |
| O2 | 1 | 27.9 ± 12.0 | 149.9 ± 39.1 | +0.57 |
| O3 | 1 | 80.1 ± 42.6 | 72.8 ± 34.0 | -0.36 |
| O4 | 1 | 28.2 ± 17.2 | 167.2 ± 2.6 | +0.37 |
| O5 | 1 | -392.9 ± 7.2 | 654.6 ± 3.5 | +0.75 |
| O6 | 1 | 74.3 ± 22.0 | 36.8 ± 68.9 | -0.64 |
| O7 | 1 | -423.9 ± 6.6 | 684.4 ± 38.9 | +0.71 |
| O8 | 1 | 114.1 ± 9.6 | 72.6 ± 25.5 | -0.75 |
| O9 | 1 | 74.1 ± 25.5 | 86.3 ± 63.2 | -0.49 |
| O10 | 1 | 62.2 ± 5.3 | 124.5 ± 22.1 | +0.61 |
| O11 | 1 | 81.6 ± 11.7 | 118.9 ± 34.3 | +0.05 |
| O12 | 1 | 68.4 ± 25.0 | 95.2 ± 16.5 | +0.58 |
| O13 | 1 | -108.0 ± 26.1 | 352.1 ± 73.7 | +0.91 |
| O14 | 1 | 87.1 ± 22.3 | 63.3 ± 37.8 | +0.54 |
| O15 | 1 | -147.4 ± 7.0 | 305.5 ± 32.1 | +0.59 |
| O16 | 1 | -144.5 ± 1.6 | 305.9 ± 23.9 | +0.53 |
| O17 | 1 | 89.2 ± 15.5 | 65.6 ± 51.8 | +0.46 |
| O18 | 1 | -104.5 ± 27.8 | 330.4 ± 72.5 | +0.87 |
| O19 | 1 | 29.1 ± 26.6 | 140.0 ± 10.3 | +0.49 |
| O20 | 1 | 18.7 ± 14.7 | 64.3 ± 28.1 | +0.14 |
| O21 | 1 | 25.5 ± 6.8 | 178.8 ± 23.0 | +0.49 |
| O22 | 1 | 83.8 ± 30.8 | 68.2 ± 81.8 | -0.30 |
| O23 | 1 | 75.7 ± 8.5 | 37.1 ± 60.2 | -0.92 |
| O24 | 1 | -391.7 ± 8.4 | 637.4 ± 24.8 | +0.76 |
| O25 | 1 | 68.3 ± 19.2 | 26.5 ± 81.1 | -0.57 |
| O26 | 1 | -381.4 ± 9.8 | 630.7 ± 14.3 | +0.64 |
| O27 | 1 | 21.0 ± 18.2 | 176.1 ± 14.3 | +0.45 |
| O28 | 1 | 79.9 ± 41.6 | 68.2 ± 32.0 | -0.39 |
| O29 | 1 | 23.8 ± 13.0 | 149.1 ± 35.0 | +0.51 |
| O30 | 1 | 9.8 ± 36.6 | 57.6 ± 3.9 | +0.34 |
| O31 | 1 | 88.5 ± 21.6 | 45.5 ± 23.7 | +0.62 |
| O32 | 1 | -101.3 ± 3.4 | 322.2 ± 63.3 | +0.93 |
| O33 | 1 | -148.7 ± 22.0 | 327.0 ± 40.9 | +0.53 |
| O34 | 1 | -138.6 ± 15.6 | 308.9 ± 23.9 | +0.49 |
| O35 | 1 | -99.6 ± 2.8 | 343.5 ± 73.3 | +0.84 |
| O36 | 1 | 85.1 ± 24.8 | 46.3 ± 15.0 | +0.35 |
| Si1 | 1 | 394.1 ± 1.0 | 119.6 ± 11.4 | +0.40 |
| Si2 | 1 | 391.3 ± 9.9 | 124.6 ± 1.6 | +0.26 |
| Si3 | 1 | 393.8 ± 0.7 | 127.3 ± 7.7 | +0.40 |
| Ti1 | 1 | -224.3 ± 6.9 | 256.2 ± 40.0 | +0.65 |
| Ti2 | 1 | -225.0 ± 9.7 | 277.2 ± 12.1 | +0.52 |
| Ge1 | 1 | 1377.0 ± 2.4 | 383.6 ± 15.4 | +0.41 |
| Ge2 | 1 | 1372.0 ± 29.6 | 384.3 ± 3.3 | +0.41 |
| Ge3 | 1 | 1388.4 ± 2.6 | 388.6 ± 12.0 | +0.44 |
| Zr1 | 1 | 1790.6 ± 33.7 | 42.5 ± 172.1 | +0.28 |
| Zr2 | 1 | 1792.7 ± 13.6 | 70.7 ± 165.6 | -0.92 |
| Ba1 | 1 | 5214.3 ± 11.8 | 152.1 ± 119.1 | +0.63 |
| Ba2 | 1 | 5111.1 ± 64.0 | 97.9 ± 22.2 | -0.37 |
| Ba3 | 1 | 5222.7 ± 54.4 | 130.4 ± 62.4 | +0.66 |
| Ba4 | 1 | 5127.7 ± 100.3 | 104.0 ± 145.0 | -0.07 |
| Ba5 | 1 | 5172.7 ± 62.6 | 154.5 ± 10.5 | -0.42 |
| Ba6 | 1 | 5160.9 ± 76.6 | 154.3 ± 48.1 | -0.59 |
| Ba7 | 1 | 5117.7 ± 113.4 | 75.0 ± 173.0 | +0.24 |
| Ba8 | 1 | 5216.6 ± 51.0 | 134.0 ± 64.4 | +0.58 |
| Ba9 | 1 | 5109.0 ± 68.1 | 78.1 ± 36.7 | -0.43 |
| Ba10 | 1 | 5223.8 ± 4.9 | 99.9 ± 117.1 | +0.31 |
| Ba11 | 1 | 5157.9 ± 50.1 | 124.6 ± 32.5 | -0.29 |
| Ba12 | 1 | 5151.9 ± 49.7 | 114.0 ± 27.5 | -0.49 |
| Pb1 | 1 | 7689.4 ± 2.3 | 377.4 ± 115.0 | -0.68 |
| Pb2 | 1 | 7691.6 ± 48.0 | 437.3 ± 223.8 | -0.71 |

### Ba2ZrPbO6, a competing phase

Within 0.02 Å its space group is P-1, and its cell of 10 atoms has these vectors in Å, which fix x, y and z: a₁ = (5.9701, 0.0000, 0.0000); a₂ = (2.9653, 5.1842, 0.0000); a₃ = (2.9739, 1.7316, 4.8827). Each atom's number in VASP's tables for this cell (a supercell has its own), its site and its fractional coordinates are:

```
  1 O1    0.78146 0.70952 0.25845
  2 O2    0.28432 0.75587 0.22475
  3 O3    0.26150 0.77157 0.71932
  4 O3    0.73850 0.22843 0.28068
  5 O1    0.21854 0.29048 0.74155
  6 O2    0.71568 0.24412 0.77525
  7 Zr1   0.50000 0.50000 0.50000
  8 Ba1   0.25043 0.24926 0.25021
  9 Ba1   0.74957 0.75074 0.74979
 10 Pb1   0.00000 0.00000 0.00000
```

| Site | Atoms in the cell | Neighbours (within 1.2 times either atom's nearest, as they are or scaled by covalent radii, with no atom but hydrogen between; a cation among anions lists only those) |
| --- | --- | --- |
| O1 | 2 | 1 Zr at 2.08 Å; 1 Pb at 2.16 Å; 4 Ba at 2.78–3.21 Å |
| O2 | 2 | 1 Zr at 2.08 Å; 1 Pb at 2.16 Å; 4 Ba at 2.81–3.17 Å |
| O3 | 2 | 1 Zr at 2.08 Å; 1 Pb at 2.16 Å; 4 Ba at 2.83–3.15 Å |
| Zr1 | 1 | 6 O at 2.08 Å |
| Ba1 | 2 | 12 O at 2.78–3.21 Å |
| Pb1 | 1 | 6 O at 2.16 Å |

The main mesh makes the crystal repeat after at least 29.9 Å, with 125 k-points. On it r²SCAN-L's least direct gap is 2.66 eV. VASP's susceptibility, in 10⁻⁶ cm³ per mole of cells, and its tensors, in ppm, are:

```
Approximate magnetic susceptibility, vGv (10^-6 cm^3/mole)
     1        -81.309901          0.200563          0.370708
     2          0.236725        -81.265388          0.646920
     3          0.278057          0.773101        -81.756443

CSA tensor (J. Mason, Solid State Nucl. Magn. Reson. 2, 285 (1993))
  for chemical shielding  (including the isotropic core contribution)
  BDIR labels direction of applied magnetic field (i.e. B0)
  For BDIR==1, B0 along x-axis, etc.
  Induced field listed along cartesian directions for each BDIR
 ------------------------------------------------------------------------------------------
                 EXCLUDING G=0 CONTRIBUTION              INCLUDING G=0 CONTRIBUTION
 ------------------------------------------------------------------------------------------
  ion  BDIR            X           Y           Z                X           Y           Z
          (   iso_shield        span        skew ) (   iso_shield        span        skew )
 ------------------------------------------------------------------------------------------
    1     1     -62.3511     64.2715   -107.1525         -50.7409     64.2532   -107.1811
          2      64.8091   -144.2813    -56.0804          64.7769   -132.6976    -56.1050
          3    -104.4057    -59.1631   -111.8763        -104.4315    -59.2131   -100.2633
          (    -106.1696    255.4741      0.8641 ) (     -94.5673    255.5416      0.8637 )
    2     1     -68.1703    -72.0979     99.8327         -56.5601    -72.1162     99.8041
          2     -75.1356   -149.5534    -54.2891         -75.1679   -137.9697    -54.3137
          3      98.6204    -60.1829    -98.4986          98.5946    -60.2330    -86.8856
          (    -105.4074    251.7643      0.9113 ) (     -93.8051    251.8064      0.9110 )
    3     1    -191.1354      1.8931     -2.5408        -179.5252      1.8748     -2.5694
          2      -3.8493    -18.2626    113.5091          -3.8816     -6.6789    113.4845
          3       3.2175    112.3133   -104.6328           3.1917    112.2633    -93.0198
          (    -104.6769    250.6569      0.9285 ) (     -93.0746    250.6036      0.9283 )
    4     1    -191.1354      1.8931     -2.5408        -179.5252      1.8748     -2.5694
          2      -3.8493    -18.2626    113.5091          -3.8816     -6.6789    113.4845
          3       3.2175    112.3133   -104.6328           3.1917    112.2633    -93.0198
          (    -104.6769    250.6569      0.9285 ) (     -93.0746    250.6036      0.9283 )
    5     1     -62.3511     64.2715   -107.1525         -50.7409     64.2532   -107.1811
          2      64.8091   -144.2813    -56.0804          64.7769   -132.6976    -56.1050
          3    -104.4057    -59.1631   -111.8763        -104.4315    -59.2131   -100.2633
          (    -106.1696    255.4741      0.8641 ) (     -94.5673    255.5416      0.8637 )
    6     1     -68.1703    -72.0979     99.8327         -56.5601    -72.1162     99.8041
          2     -75.1356   -149.5534    -54.2891         -75.1679   -137.9697    -54.3137
          3      98.6204    -60.1829    -98.4986          98.5946    -60.2330    -86.8856
          (    -105.4074    251.7643      0.9113 ) (     -93.8051    251.8064      0.9110 )
    7     1    1658.4361     -6.1024      4.1308        1670.0463     -6.1207      4.1022
          2      10.7821   1652.0587    -13.9226          10.7499   1663.6424    -13.9472
          3     -10.5892      5.5418   1654.8010         -10.6150      5.4917   1666.4141
          (    1655.0986     13.1156      0.2196 ) (    1666.7009     13.1880      0.2148 )
    8     1    5095.2857    -51.7687     -8.4459        5106.8959    -51.7870     -8.4745
          2     -20.6476   5132.0543    -26.8441         -20.6799   5143.6380    -26.8687
          3     -36.0117      9.8235   5117.8570         -36.0375      9.7734   5129.4700
          (    5115.0657     91.8705     -0.3979 ) (    5126.6680     91.9258     -0.3989 )
    9     1    5095.2857    -51.7687     -8.4459        5106.8959    -51.7870     -8.4745
          2     -20.6476   5132.0543    -26.8441         -20.6799   5143.6380    -26.8687
          3     -36.0117      9.8235   5117.8570         -36.0375      9.7734   5129.4700
          (    5115.0657     91.8705     -0.3979 ) (    5126.6680     91.9258     -0.3989 )
   10     1    7551.4336     10.7909     -7.6673        7563.0438     10.7726     -7.6959
          2      -8.0069   7550.0518     11.3066          -8.0391   7561.6355     11.2820
          3       9.0218    -10.8645   7550.4473           8.9960    -10.9146   7562.0603
          (    7550.6443      3.3645      0.3592 ) (    7562.2466      3.3136      0.3327 )
```

The susceptibility's mean is -81.4. For a cell of 151.1 Å³ that is -0.895×10⁻⁶ by volume, so the sample's own field adds −(8π/3) × (-0.895) = 7.50 ppm. Atom 1's tensor without that term has the diagonal -62.35, -144.28, -111.88, whose mean is -106.17. With the term, and averaged over like atoms, O1 has -98.67 ppm. Like atoms differ by at most 0.00 ppm before they are averaged.

| Site | σ₁₁ | σ₂₂ | σ₃₃ | Isotropic |
| --- | --- | --- | --- | --- |
| O1 | -189.7 | -172.3 | 65.9 | -98.7 |
| O2 | -185.6 | -174.4 | 66.2 | -97.9 |
| O3 | -183.7 | -174.7 | 66.9 | -97.2 |
| Zr1 | 1656.5 | 1661.7 | 1669.7 | 1662.6 |
| Ba1 | 5070.5 | 5134.8 | 5162.4 | 5122.6 |
| Pb1 | 7556.7 | 7557.8 | 7560.0 | 7558.1 |

The coarser mesh makes the crystal repeat after at least 23.9 Å, with 64 k-points. On it r²SCAN-L's least direct gap is 2.75 eV. VASP's susceptibility, in 10⁻⁶ cm³ per mole of cells, and its tensors, in ppm, are:

```
Approximate magnetic susceptibility, vGv (10^-6 cm^3/mole)
     1        -83.151997         -2.825343         -1.669175
     2         -2.828829        -79.573759          0.080778
     3         -1.794390         -0.247812        -79.897616

CSA tensor (J. Mason, Solid State Nucl. Magn. Reson. 2, 285 (1993))
  for chemical shielding  (including the isotropic core contribution)
  BDIR labels direction of applied magnetic field (i.e. B0)
  For BDIR==1, B0 along x-axis, etc.
  Induced field listed along cartesian directions for each BDIR
 ------------------------------------------------------------------------------------------
                 EXCLUDING G=0 CONTRIBUTION              INCLUDING G=0 CONTRIBUTION
 ------------------------------------------------------------------------------------------
  ion  BDIR            X           Y           Z                X           Y           Z
          (   iso_shield        span        skew ) (   iso_shield        span        skew )
 ------------------------------------------------------------------------------------------
    1     1     -62.1094     63.6071   -107.2749         -50.2765     63.9066   -107.0982
          2      63.6080   -144.3839    -57.3759          63.8923   -132.9486    -57.3525
          3    -104.9042    -59.3224   -112.1647        -104.7187    -59.2728   -100.7175
          (    -106.2194    256.5377      0.8510 ) (     -94.6475    256.3863      0.8548 )
    2     1     -68.6923    -73.2317     99.4591         -56.8593    -72.9323     99.6358
          2     -75.5095   -149.7784    -54.1521         -75.2251   -138.3431    -54.1287
          3      98.4275    -59.3096    -97.5447          98.6130    -59.2600    -86.0975
          (    -105.3385    252.7981      0.8935 ) (     -93.7666    252.5910      0.8973 )
    3     1    -192.1563      1.7379     -2.6399        -180.3233      2.0374     -2.4632
          2      -3.7260    -17.9616    113.1199          -3.4417     -6.5263    113.1433
          3       2.1144    112.0572   -104.3950           2.2999    112.1068    -92.9478
          (    -104.8376    251.5949      0.9173 ) (     -93.2658    251.2302      0.9206 )
    4     1    -192.1563      1.7379     -2.6399        -180.3233      2.0374     -2.4632
          2      -3.7260    -17.9616    113.1199          -3.4417     -6.5263    113.1433
          3       2.1144    112.0572   -104.3950           2.2999    112.1068    -92.9478
          (    -104.8376    251.5949      0.9173 ) (     -93.2658    251.2302      0.9206 )
    5     1     -62.1094     63.6071   -107.2749         -50.2765     63.9066   -107.0982
          2      63.6080   -144.3839    -57.3759          63.8923   -132.9486    -57.3525
          3    -104.9042    -59.3224   -112.1647        -104.7187    -59.2728   -100.7175
          (    -106.2194    256.5377      0.8510 ) (     -94.6475    256.3863      0.8548 )
    6     1     -68.6923    -73.2317     99.4591         -56.8593    -72.9323     99.6358
          2     -75.5095   -149.7784    -54.1521         -75.2251   -138.3431    -54.1287
          3      98.4275    -59.3096    -97.5447          98.6130    -59.2600    -86.0975
          (    -105.3385    252.7981      0.8935 ) (     -93.7666    252.5910      0.8973 )
    7     1    1659.9286     -4.2516      5.3509        1671.7615     -3.9521      5.5277
          2      12.0480   1651.7762    -12.7512          12.3324   1663.2115    -12.7278
          3      -9.5362      5.4298   1654.5058          -9.3507      5.4794   1665.9530
          (    1655.4035     14.0881      0.1868 ) (    1666.9754     14.5397      0.1775 )
    8     1    5096.2709    -52.5290     -9.0879        5108.1038    -52.2295     -8.9111
          2     -21.4079   5133.9138    -27.0180         -21.1236   5145.3491    -26.9947
          3     -36.6523      9.4239   5119.9452         -36.4668      9.4735   5131.3924
          (    5116.7099     93.9127     -0.4112 ) (    5128.2818     93.1556     -0.4095 )
    9     1    5096.2709    -52.5290     -9.0879        5108.1038    -52.2295     -8.9111
          2     -21.4079   5133.9138    -27.0180         -21.1236   5145.3491    -26.9947
          3     -36.6523      9.4239   5119.9452         -36.4668      9.4735   5131.3924
          (    5116.7099     93.9127     -0.4112 ) (    5128.2818     93.1556     -0.4095 )
   10     1    7548.3267      5.7890    -11.3333        7560.1597      6.0885    -11.1565
          2     -13.0583   7551.5948      9.0762         -12.7740   7563.0301      9.0995
          3       5.4449    -13.0353   7553.9605           5.6304    -12.9857   7565.4076
          (    7551.2940     10.6838     -0.7439 ) (    7562.8658     10.0616     -0.7039 )
```

The susceptibility's mean is -80.9. For a cell of 151.1 Å³ that is -0.889×10⁻⁶ by volume, so the sample's own field adds −(8π/3) × (-0.889) = 7.44 ppm. Atom 1's tensor without that term has the diagonal -62.11, -144.38, -112.16, whose mean is -106.22. With the term, and averaged over like atoms, O1 has -98.77 ppm. Like atoms differ by at most 0.00 ppm before they are averaged.

| Site | σ₁₁ | σ₂₂ | σ₃₃ | Isotropic |
| --- | --- | --- | --- | --- |
| O1 | -190.5 | -171.8 | 65.9 | -98.8 |
| O2 | -186.4 | -173.4 | 66.2 | -97.9 |
| O3 | -184.5 | -174.4 | 66.8 | -97.4 |
| Zr1 | 1656.0 | 1662.0 | 1670.5 | 1662.8 |
| Ba1 | 5071.1 | 5136.9 | 5164.4 | 5124.2 |
| Pb1 | 7552.5 | 7561.1 | 7562.6 | 7558.7 |

| Site | Atoms | Isotropic shielding (ppm) | Span (ppm) | Skew |
| --- | --- | --- | --- | --- |
| O1 | 2 | -98.7 ± 0.1 | 255.6 ± 0.9 | +0.86 |
| O2 | 2 | -97.9 ± <0.1 | 251.8 ± 0.8 | +0.91 |
| O3 | 2 | -97.2 ± 0.2 | 250.6 ± 0.7 | +0.93 |
| Zr1 | 1 | 1662.6 ± 0.3 | 13.2 ± 1.3 | +0.21 |
| Ba1 | 2 | 5122.6 ± 1.6 | 91.9 ± 1.3 | -0.40 |
| Pb1 | 1 | 7558.1 ± 0.6 | 3.3 ± 6.9 | +0.30 |

### BaGeO3, a competing phase

Within 0.02 Å its space group is C2/c, and its cell of 30 atoms has these vectors in Å, which fix x, y and z: a₁ = (6.5701, -3.8030, 0.0000); a₂ = (6.5701, 3.8030, 0.0000); a₃ = (-4.2932, 0.0000, 10.8532). Each atom's number in VASP's tables for this cell (a supercell has its own), its site and its fractional coordinates are:

```
  1 O1    0.53425 0.71639 0.60275
  2 O2    0.88406 0.01977 0.60728
  3 O3    0.18569 0.36989 0.61090
  4 O4    0.80426 0.41705 0.74866
  5 O5    0.36165 0.63835 0.75000
  6 O4    0.58295 0.19574 0.75134
  7 O3    0.63011 0.81431 0.88910
  8 O2    0.98023 0.11594 0.89272
  9 O1    0.28361 0.46575 0.89724
 10 O1    0.71639 0.53425 0.10276
 11 O2    0.01977 0.88406 0.10728
 12 O3    0.36989 0.18569 0.11090
 13 O4    0.41705 0.80426 0.24866
 14 O5    0.63835 0.36165 0.25000
 15 O4    0.19574 0.58295 0.25134
 16 O3    0.81431 0.63011 0.38910
 17 O2    0.11594 0.98023 0.39272
 18 O1    0.46575 0.28361 0.39724
 19 Ge1   0.58226 0.66786 0.74681
 20 Ge2   0.83349 0.16651 0.75000
 21 Ge1   0.33214 0.41774 0.75319
 22 Ge1   0.66786 0.58226 0.24681
 23 Ge2   0.16651 0.83349 0.25000
 24 Ge1   0.41774 0.33214 0.25319
 25 Ba1   0.50000 0.00000 0.50000
 26 Ba2   0.15535 0.67183 0.50080
 27 Ba2   0.32817 0.84465 0.99920
 28 Ba1   0.00000 0.50000 0.00000
 29 Ba2   0.67183 0.15535 0.00080
 30 Ba2   0.84465 0.32817 0.49920
```

| Site | Atoms in the cell | Neighbours (within 1.2 times either atom's nearest, as they are or scaled by covalent radii, with no atom but hydrogen between; a cation among anions lists only those) |
| --- | --- | --- |
| O1 | 4 | 1 Ge at 1.72 Å; 3 Ba at 2.65–2.89 Å |
| O2 | 4 | 1 Ge at 1.72 Å; 3 Ba at 2.62–2.85 Å |
| O3 | 4 | 1 Ge at 1.72 Å; 3 Ba at 2.63–2.87 Å |
| O4 | 4 | 2 Ge at 1.81 Å; 2 Ba at 2.85–2.86 Å |
| O5 | 2 | 2 Ge at 1.81 Å; 2 Ba at 2.85 Å |
| Ge1 | 4 | 4 O at 1.72–1.81 Å |
| Ge2 | 2 | 4 O at 1.72–1.81 Å |
| Ba1 | 2 | 8 O at 2.65–2.87 Å |
| Ba2 | 4 | 8 O at 2.62–2.89 Å |

The main mesh makes the crystal repeat after at least 22.8 Å, with 24 k-points. On it r²SCAN-L's least direct gap is 4.21 eV. VASP's susceptibility, in 10⁻⁶ cm³ per mole of cells, and its tensors, in ppm, are:

```
Approximate magnetic susceptibility, vGv (10^-6 cm^3/mole)
     1       -281.843529          0.000000          0.573308
     2          0.000000       -281.265747          0.000000
     3          0.573313          0.000000       -268.059304

CSA tensor (J. Mason, Solid State Nucl. Magn. Reson. 2, 285 (1993))
  for chemical shielding  (including the isotropic core contribution)
  BDIR labels direction of applied magnetic field (i.e. B0)
  For BDIR==1, B0 along x-axis, etc.
  Induced field listed along cartesian directions for each BDIR
 ------------------------------------------------------------------------------------------
                 EXCLUDING G=0 CONTRIBUTION              INCLUDING G=0 CONTRIBUTION
 ------------------------------------------------------------------------------------------
  ion  BDIR            X           Y           Z                X           Y           Z
          (   iso_shield        span        skew ) (   iso_shield        span        skew )
 ------------------------------------------------------------------------------------------
    1     1      96.1886     12.9265    -19.8168         105.6849     12.9265    -19.8303
          2      12.9207     82.3635    -10.2277          12.9207     91.8447    -10.2277
          3      -6.6791     -2.8820     39.8074          -6.6923     -2.8820     49.0939
          (      72.7865     70.6082     -0.0793 ) (      82.2078     70.8050     -0.0818 )
    2     1      77.4170      1.2041      0.9277          86.9132      1.2041      0.9142
          2       1.1510    104.2285     21.2559           1.1510    113.7097     21.2559
          3       0.4566      5.2600     31.1102           0.4435      5.2600     40.3967
          (      70.9186     77.8385     -0.2485 ) (      80.3399     78.0212     -0.2508 )
    3     1      96.3244    -10.0406     19.0236         105.8206    -10.0406     19.0101
          2     -10.3201     79.6047    -12.6312         -10.3201     89.0859    -12.6312
          3       5.7285     -3.9259     35.0309           5.7153     -3.9259     44.3174
          (      70.3200     72.4858     -0.1892 ) (      79.7413     72.6652     -0.1913 )
    4     1     139.2568     -3.4490     -0.3129         148.7530     -3.4490     -0.3264
          2      -3.5793    136.3742     -0.3068          -3.5793    145.8554     -0.3068
          3      -0.6381      0.3132    149.4818          -0.6513      0.3132    158.7683
          (     141.7042     15.4933      0.0214 ) (     151.1255     15.2963      0.0082 )
    5     1     132.0736      0.0000     -0.1416         141.5698      0.0000     -0.1551
          2       0.0000    137.8911      0.0000           0.0000    147.3723      0.0000
          3       0.1900     -0.0000    148.8598           0.1768     -0.0000    158.1463
          (     139.6082     16.7863      0.3069 ) (     149.0295     16.5765      0.2999 )
    6     1     139.2568      3.4490     -0.3129         148.7530      3.4490     -0.3264
          2       3.5793    136.3742      0.3068           3.5793    145.8554      0.3068
          3      -0.6381     -0.3132    149.4818          -0.6513     -0.3132    158.7683
          (     141.7042     15.4933      0.0214 ) (     151.1255     15.2963      0.0082 )
    7     1      96.3244     10.0406     19.0236         105.8206     10.0406     19.0101
          2      10.3201     79.6047     12.6312          10.3201     89.0859     12.6312
          3       5.7285      3.9259     35.0309           5.7153      3.9259     44.3174
          (      70.3200     72.4858     -0.1892 ) (      79.7413     72.6652     -0.1913 )
    8     1      77.4170     -1.2041      0.9277          86.9132     -1.2041      0.9142
          2      -1.1510    104.2285    -21.2559          -1.1510    113.7097    -21.2559
          3       0.4566     -5.2600     31.1102           0.4435     -5.2600     40.3967
          (      70.9186     77.8385     -0.2485 ) (      80.3399     78.0212     -0.2508 )
    9     1      96.1886    -12.9265    -19.8168         105.6849    -12.9265    -19.8303
          2     -12.9207     82.3635     10.2277         -12.9207     91.8447     10.2277
          3      -6.6791      2.8820     39.8074          -6.6923      2.8820     49.0939
          (      72.7865     70.6082     -0.0793 ) (      82.2078     70.8050     -0.0818 )
   10     1      96.1886    -12.9265    -19.8168         105.6849    -12.9265    -19.8303
          2     -12.9207     82.3635     10.2277         -12.9207     91.8447     10.2277
          3      -6.6791      2.8820     39.8074          -6.6923      2.8820     49.0939
          (      72.7865     70.6082     -0.0793 ) (      82.2078     70.8050     -0.0818 )
   11     1      77.4170     -1.2041      0.9277          86.9132     -1.2041      0.9142
          2      -1.1510    104.2285    -21.2559          -1.1510    113.7097    -21.2559
          3       0.4566     -5.2600     31.1102           0.4435     -5.2600     40.3967
          (      70.9186     77.8385     -0.2485 ) (      80.3399     78.0212     -0.2508 )
   12     1      96.3244     10.0406     19.0236         105.8206     10.0406     19.0101
          2      10.3201     79.6047     12.6312          10.3201     89.0859     12.6312
          3       5.7285      3.9259     35.0309           5.7153      3.9259     44.3174
          (      70.3200     72.4858     -0.1892 ) (      79.7413     72.6652     -0.1913 )
   13     1     139.2568      3.4490     -0.3129         148.7530      3.4490     -0.3264
          2       3.5793    136.3742      0.3068           3.5793    145.8554      0.3068
          3      -0.6381     -0.3132    149.4818          -0.6513     -0.3132    158.7683
          (     141.7042     15.4933      0.0214 ) (     151.1255     15.2963      0.0082 )
   14     1     132.0736      0.0000     -0.1416         141.5698      0.0000     -0.1551
          2       0.0000    137.8911      0.0000           0.0000    147.3723      0.0000
          3       0.1900     -0.0000    148.8598           0.1768     -0.0000    158.1463
          (     139.6082     16.7863      0.3069 ) (     149.0295     16.5765      0.2999 )
   15     1     139.2568     -3.4490     -0.3129         148.7530     -3.4490     -0.3264
          2      -3.5793    136.3742     -0.3068          -3.5793    145.8554     -0.3068
          3      -0.6381      0.3132    149.4818          -0.6513      0.3132    158.7683
          (     141.7042     15.4933      0.0214 ) (     151.1255     15.2963      0.0082 )
   16     1      96.3244    -10.0406     19.0236         105.8206    -10.0406     19.0101
          2     -10.3201     79.6047    -12.6312         -10.3201     89.0859    -12.6312
          3       5.7285     -3.9259     35.0309           5.7153     -3.9259     44.3174
          (      70.3200     72.4858     -0.1892 ) (      79.7413     72.6652     -0.1913 )
   17     1      77.4170      1.2041      0.9277          86.9132      1.2041      0.9142
          2       1.1510    104.2285     21.2559           1.1510    113.7097     21.2559
          3       0.4566      5.2600     31.1102           0.4435      5.2600     40.3967
          (      70.9186     77.8385     -0.2485 ) (      80.3399     78.0212     -0.2508 )
   18     1      96.1886     12.9265    -19.8168         105.6849     12.9265    -19.8303
          2      12.9207     82.3635    -10.2277          12.9207     91.8447    -10.2277
          3      -6.6791     -2.8820     39.8074          -6.6923     -2.8820     49.0939
          (      72.7865     70.6082     -0.0793 ) (      82.2078     70.8050     -0.0818 )
   19     1    1226.1282     35.6837      1.8187        1235.6244     35.6837      1.8052
          2      36.4859   1185.4668     -2.1985          36.4859   1194.9481     -2.1985
          3       0.5838     -2.3090   1603.4652           0.5706     -2.3090   1612.7517
          (    1338.3534    439.1154      0.6226 ) (    1347.7747    438.9167      0.6224 )
   20     1    1167.0928     -0.0000      6.5135        1176.5890     -0.0000      6.5000
          2       0.0000   1247.6622      0.0000           0.0000   1257.1434      0.0000
          3       4.1764      0.0000   1592.6452           4.1633      0.0000   1601.9317
          (    1335.8001    425.6866      0.6211 ) (    1345.2214    425.4763      0.6210 )
   21     1    1226.1282    -35.6837      1.8187        1235.6244    -35.6837      1.8052
          2     -36.4859   1185.4668      2.1985         -36.4859   1194.9481      2.1985
          3       0.5838      2.3090   1603.4652           0.5706      2.3090   1612.7517
          (    1338.3534    439.1154      0.6226 ) (    1347.7747    438.9167      0.6224 )
   22     1    1226.1282    -35.6837      1.8187        1235.6244    -35.6837      1.8052
          2     -36.4859   1185.4668      2.1985         -36.4859   1194.9481      2.1985
          3       0.5838      2.3090   1603.4652           0.5706      2.3090   1612.7517
          (    1338.3534    439.1154      0.6226 ) (    1347.7747    438.9167      0.6224 )
   23     1    1167.0928     -0.0000      6.5135        1176.5890     -0.0000      6.5000
          2       0.0000   1247.6622      0.0000           0.0000   1257.1434      0.0000
          3       4.1764      0.0000   1592.6452           4.1633      0.0000   1601.9317
          (    1335.8001    425.6866      0.6211 ) (    1345.2214    425.4763      0.6210 )
   24     1    1226.1282     35.6837      1.8187        1235.6244     35.6837      1.8052
          2      36.4859   1185.4668     -2.1985          36.4859   1194.9481     -2.1985
          3       0.5838     -2.3090   1603.4652           0.5706     -2.3090   1612.7517
          (    1338.3534    439.1154      0.6226 ) (    1347.7747    438.9167      0.6224 )
   25     1    5235.8482     66.4288     -2.0537        5245.3444     66.4288     -2.0673
          2      65.5390   5147.1527     -6.3915          65.5390   5156.6339     -6.3915
          3     -12.6045    -14.5958   5164.2143         -12.6176    -14.5958   5173.5008
          (    5182.4051    160.8603      0.3496 ) (    5191.8264    160.8700      0.3521 )
   26     1    5163.2755    -25.3292      1.1974        5172.7717    -25.3292      1.1839
          2     -24.8050   5202.9595     -1.9489         -24.8050   5212.4407     -1.9489
          3       7.7239      2.0021   5166.4969           7.7107      2.0021   5175.7834
          (    5177.5773     65.0111      0.4689 ) (    5186.9986     65.0074      0.4748 )
   27     1    5163.2755     25.3292      1.1974        5172.7717     25.3292      1.1839
          2      24.8050   5202.9595      1.9489          24.8050   5212.4407      1.9489
          3       7.7239     -2.0021   5166.4969           7.7107     -2.0021   5175.7834
          (    5177.5773     65.0111      0.4689 ) (    5186.9986     65.0074      0.4748 )
   28     1    5235.8482    -66.4288     -2.0537        5245.3444    -66.4288     -2.0673
          2     -65.5390   5147.1527      6.3915         -65.5390   5156.6339      6.3915
          3     -12.6045     14.5958   5164.2143         -12.6176     14.5958   5173.5008
          (    5182.4051    160.8603      0.3496 ) (    5191.8264    160.8700      0.3521 )
   29     1    5163.2755     25.3292      1.1974        5172.7717     25.3292      1.1839
          2      24.8050   5202.9595      1.9489          24.8050   5212.4407      1.9489
          3       7.7239     -2.0021   5166.4969           7.7107     -2.0021   5175.7834
          (    5177.5773     65.0111      0.4689 ) (    5186.9986     65.0074      0.4748 )
   30     1    5163.2755    -25.3292      1.1974        5172.7717    -25.3292      1.1839
          2     -24.8050   5202.9595     -1.9489         -24.8050   5212.4407     -1.9489
          3       7.7239      2.0021   5166.4969           7.7107      2.0021   5175.7834
          (    5177.5773     65.0111      0.4689 ) (    5186.9986     65.0074      0.4748 )
```

The susceptibility's mean is -277.1. For a cell of 542.4 Å³ that is -0.848×10⁻⁶ by volume, so the sample's own field adds −(8π/3) × (-0.848) = 7.11 ppm. Atom 1's tensor without that term has the diagonal 96.19, 82.36, 39.81, whose mean is 72.79. With the term, and averaged over like atoms, O1 has 79.89 ppm. Like atoms differ by at most 0.00 ppm before they are averaged.

| Site | σ₁₁ | σ₂₂ | σ₃₃ | Isotropic |
| --- | --- | --- | --- | --- |
| O1 | 43.4 | 81.9 | 114.4 | 79.9 |
| O2 | 35.7 | 84.6 | 113.8 | 78.0 |
| O3 | 38.7 | 82.1 | 111.5 | 77.4 |
| O4 | 141.2 | 148.8 | 156.4 | 148.8 |
| O5 | 139.3 | 145.1 | 155.7 | 146.7 |
| Ge1 | 1171.6 | 1254.4 | 1610.4 | 1345.5 |
| Ge2 | 1174.3 | 1254.9 | 1599.6 | 1342.9 |
| Ba1 | 5118.6 | 5170.5 | 5279.4 | 5189.5 |
| Ba2 | 5157.4 | 5174.3 | 5222.4 | 5184.7 |

The coarser mesh makes the crystal repeat after at least 13.1 Å, with 8 k-points. On it r²SCAN-L's least direct gap is 4.59 eV. The ground state ran out of cycles before it met its tolerance, and is used because its last five changed the energy by at most 3.7 μeV per atom. VASP's susceptibility, in 10⁻⁶ cm³ per mole of cells, and its tensors, in ppm, are:

```
Approximate magnetic susceptibility, vGv (10^-6 cm^3/mole)
     1       -289.758261          0.000000         -0.344940
     2          0.000000       -285.302418          0.000000
     3         -0.406221          0.000000       -272.729116

CSA tensor (J. Mason, Solid State Nucl. Magn. Reson. 2, 285 (1993))
  for chemical shielding  (including the isotropic core contribution)
  BDIR labels direction of applied magnetic field (i.e. B0)
  For BDIR==1, B0 along x-axis, etc.
  Induced field listed along cartesian directions for each BDIR
 ------------------------------------------------------------------------------------------
                 EXCLUDING G=0 CONTRIBUTION              INCLUDING G=0 CONTRIBUTION
 ------------------------------------------------------------------------------------------
  ion  BDIR            X           Y           Z                X           Y           Z
          (   iso_shield        span        skew ) (   iso_shield        span        skew )
 ------------------------------------------------------------------------------------------
    1     1      97.1200     13.0928    -20.0075         106.7789     13.0928    -19.9906
          2      13.1838     91.0946     -5.0930          13.1838    100.5928     -5.0930
          3      -6.4236     -1.1176     49.4167          -6.3999     -1.1176     58.7593
          (      79.2105     64.1168     -0.1080 ) (      88.7103     64.3304     -0.1095 )
    2     1      78.8989      1.2926      1.2267          88.5579      1.2926      1.2436
          2       1.1260    108.9784     24.5414           1.1260    118.4765     24.5414
          3       0.4992      6.6056     39.1783           0.5229      6.6056     48.5209
          (      75.6852     76.4978     -0.1242 ) (      85.1851     76.6410     -0.1302 )
    3     1      96.8075    -10.3199     18.7701         106.4665    -10.3199     18.7870
          2     -10.3630     85.3516     -9.4811         -10.3630     94.8497     -9.4811
          3       5.2183     -2.7391     43.0610           5.2420     -2.7391     52.4036
          (      75.0734     65.6145     -0.1920 ) (      84.5733     65.8805     -0.1930 )
    4     1     139.9511     -3.1966     -0.2955         149.6100     -3.1966     -0.2786
          2      -3.5199    137.4166     -0.5168          -3.5199    146.9148     -0.5168
          3      -0.6553      0.2332    152.0841          -0.6316      0.2332    161.4267
          (     143.1506     17.0171      0.1564 ) (     152.6505     16.8086      0.1390 )
    5     1     132.1270      0.0000     -0.1434         141.7859      0.0000     -0.1265
          2       0.0000    152.4181     -0.0000           0.0000    161.9163     -0.0000
          3       0.3856      0.0000    150.7255           0.4093      0.0000    160.0680
          (     145.0902     20.2919     -0.8332 ) (     154.5901     20.1314     -0.8165 )
    6     1     139.9511      3.1966     -0.2955         149.6100      3.1966     -0.2786
          2       3.5199    137.4166      0.5168           3.5199    146.9148      0.5168
          3      -0.6553     -0.2332    152.0841          -0.6316     -0.2332    161.4267
          (     143.1506     17.0171      0.1564 ) (     152.6505     16.8086      0.1390 )
    7     1      96.8075     10.3199     18.7701         106.4665     10.3199     18.7870
          2      10.3630     85.3516      9.4811          10.3630     94.8497      9.4811
          3       5.2183      2.7391     43.0610           5.2420      2.7391     52.4036
          (      75.0734     65.6145     -0.1920 ) (      84.5733     65.8805     -0.1930 )
    8     1      78.8989     -1.2926      1.2267          88.5579     -1.2926      1.2436
          2      -1.1260    108.9784    -24.5414          -1.1260    118.4765    -24.5414
          3       0.4992     -6.6056     39.1783           0.5229     -6.6056     48.5209
          (      75.6852     76.4978     -0.1242 ) (      85.1851     76.6410     -0.1302 )
    9     1      97.1200    -13.0928    -20.0075         106.7789    -13.0928    -19.9906
          2     -13.1838     91.0946      5.0930         -13.1838    100.5928      5.0930
          3      -6.4236      1.1176     49.4167          -6.3999      1.1176     58.7593
          (      79.2105     64.1168     -0.1080 ) (      88.7103     64.3304     -0.1095 )
   10     1      97.1200    -13.0928    -20.0075         106.7789    -13.0928    -19.9906
          2     -13.1838     91.0946      5.0930         -13.1838    100.5928      5.0930
          3      -6.4236      1.1176     49.4167          -6.3999      1.1176     58.7593
          (      79.2105     64.1168     -0.1080 ) (      88.7103     64.3304     -0.1095 )
   11     1      78.8989     -1.2926      1.2267          88.5579     -1.2926      1.2436
          2      -1.1260    108.9784    -24.5414          -1.1260    118.4765    -24.5414
          3       0.4992     -6.6056     39.1783           0.5229     -6.6056     48.5209
          (      75.6852     76.4978     -0.1242 ) (      85.1851     76.6410     -0.1302 )
   12     1      96.8075     10.3199     18.7701         106.4665     10.3199     18.7870
          2      10.3630     85.3516      9.4811          10.3630     94.8497      9.4811
          3       5.2183      2.7391     43.0610           5.2420      2.7391     52.4036
          (      75.0734     65.6145     -0.1920 ) (      84.5733     65.8805     -0.1930 )
   13     1     139.9511      3.1966     -0.2955         149.6100      3.1966     -0.2786
          2       3.5199    137.4166      0.5168           3.5199    146.9148      0.5168
          3      -0.6553     -0.2332    152.0841          -0.6316     -0.2332    161.4267
          (     143.1506     17.0171      0.1564 ) (     152.6505     16.8086      0.1390 )
   14     1     132.1270      0.0000     -0.1434         141.7859      0.0000     -0.1265
          2       0.0000    152.4181     -0.0000           0.0000    161.9163     -0.0000
          3       0.3856      0.0000    150.7255           0.4093      0.0000    160.0680
          (     145.0902     20.2919     -0.8332 ) (     154.5901     20.1314     -0.8165 )
   15     1     139.9511     -3.1966     -0.2955         149.6100     -3.1966     -0.2786
          2      -3.5199    137.4166     -0.5168          -3.5199    146.9148     -0.5168
          3      -0.6553      0.2332    152.0841          -0.6316      0.2332    161.4267
          (     143.1506     17.0171      0.1564 ) (     152.6505     16.8086      0.1390 )
   16     1      96.8075    -10.3199     18.7701         106.4665    -10.3199     18.7870
          2     -10.3630     85.3516     -9.4811         -10.3630     94.8497     -9.4811
          3       5.2183     -2.7391     43.0610           5.2420     -2.7391     52.4036
          (      75.0734     65.6145     -0.1920 ) (      84.5733     65.8805     -0.1930 )
   17     1      78.8989      1.2926      1.2267          88.5579      1.2926      1.2436
          2       1.1260    108.9784     24.5414           1.1260    118.4765     24.5414
          3       0.4992      6.6056     39.1783           0.5229      6.6056     48.5209
          (      75.6852     76.4978     -0.1242 ) (      85.1851     76.6410     -0.1302 )
   18     1      97.1200     13.0928    -20.0075         106.7789     13.0928    -19.9906
          2      13.1838     91.0946     -5.0930          13.1838    100.5928     -5.0930
          3      -6.4236     -1.1176     49.4167          -6.3999     -1.1176     58.7593
          (      79.2105     64.1168     -0.1080 ) (      88.7103     64.3304     -0.1095 )
   19     1    1226.2380     35.6551      1.8333        1235.8969     35.6551      1.8502
          2      38.7128   1187.1065     -2.5678          38.7128   1196.6047     -2.5678
          3       0.4438     -2.5663   1604.2731           0.4675     -2.5663   1613.6156
          (    1339.2059    439.6539      0.6176 ) (    1348.7057    439.4557      0.6171 )
   20     1    1166.9567      0.0000      6.5159        1176.6156      0.0000      6.5328
          2       0.0000   1248.0098      0.0000           0.0000   1257.5080      0.0000
          3       4.1256      0.0000   1593.0501           4.1493      0.0000   1602.3927
          (    1336.0055    426.2263      0.6194 ) (    1345.5054    425.9110      0.6198 )
   21     1    1226.2380    -35.6551      1.8333        1235.8969    -35.6551      1.8502
          2     -38.7128   1187.1065      2.5678         -38.7128   1196.6047      2.5678
          3       0.4438      2.5663   1604.2731           0.4675      2.5663   1613.6156
          (    1339.2059    439.6539      0.6176 ) (    1348.7057    439.4557      0.6171 )
   22     1    1226.2380    -35.6551      1.8333        1235.8969    -35.6551      1.8502
          2     -38.7128   1187.1065      2.5678         -38.7128   1196.6047      2.5678
          3       0.4438      2.5663   1604.2731           0.4675      2.5663   1613.6156
          (    1339.2059    439.6539      0.6176 ) (    1348.7057    439.4557      0.6171 )
   23     1    1166.9567      0.0000      6.5159        1176.6156      0.0000      6.5328
          2       0.0000   1248.0098      0.0000           0.0000   1257.5080      0.0000
          3       4.1256      0.0000   1593.0501           4.1493      0.0000   1602.3927
          (    1336.0055    426.2263      0.6194 ) (    1345.5054    425.9110      0.6198 )
   24     1    1226.2380     35.6551      1.8333        1235.8969     35.6551      1.8502
          2      38.7128   1187.1065     -2.5678          38.7128   1196.6047     -2.5678
          3       0.4438     -2.5663   1604.2731           0.4675     -2.5663   1613.6156
          (    1339.2059    439.6539      0.6176 ) (    1348.7057    439.4557      0.6171 )
   25     1    5236.1227     66.3662     -2.6638        5245.7816     66.3662     -2.6469
          2      63.8712   5151.2400     -3.2443          63.8712   5160.7381     -3.2443
          3     -11.5300    -11.9262   5174.5366         -11.5063    -11.9262   5183.8792
          (    5187.2998    156.6356      0.2599 ) (    5196.7996    156.7190      0.2626 )
   26     1    5164.8140    -25.6614      1.5934        5174.4729    -25.6614      1.6103
          2     -23.6392   5208.4815      2.7736         -23.6392   5217.9797      2.7736
          3       7.3127      4.8815   5175.5167           7.3364      4.8815   5184.8593
          (    5182.9374     67.2935      0.2725 ) (    5192.4373     67.2114      0.2787 )
   27     1    5164.8140     25.6614      1.5934        5174.4729     25.6614      1.6103
          2      23.6392   5208.4815     -2.7736          23.6392   5217.9797     -2.7736
          3       7.3127     -4.8815   5175.5167           7.3364     -4.8815   5184.8593
          (    5182.9374     67.2935      0.2725 ) (    5192.4373     67.2114      0.2787 )
   28     1    5236.1227    -66.3662     -2.6638        5245.7816    -66.3662     -2.6469
          2     -63.8712   5151.2400      3.2443         -63.8712   5160.7381      3.2443
          3     -11.5300     11.9262   5174.5366         -11.5063     11.9262   5183.8792
          (    5187.2998    156.6356      0.2599 ) (    5196.7996    156.7190      0.2626 )
   29     1    5164.8140     25.6614      1.5934        5174.4729     25.6614      1.6103
          2      23.6392   5208.4815     -2.7736          23.6392   5217.9797     -2.7736
          3       7.3127     -4.8815   5175.5167           7.3364     -4.8815   5184.8593
          (    5182.9374     67.2935      0.2725 ) (    5192.4373     67.2114      0.2787 )
   30     1    5164.8140    -25.6614      1.5934        5174.4729    -25.6614      1.6103
          2     -23.6392   5208.4815      2.7736         -23.6392   5217.9797      2.7736
          3       7.3127      4.8815   5175.5167           7.3364      4.8815   5184.8593
          (    5182.9374     67.2935      0.2725 ) (    5192.4373     67.2114      0.2787 )
```

The susceptibility's mean is -282.6. For a cell of 542.4 Å³ that is -0.865×10⁻⁶ by volume, so the sample's own field adds −(8π/3) × (-0.865) = 7.25 ppm. Atom 1's tensor without that term has the diagonal 97.12, 91.09, 49.42, whose mean is 79.21. With the term, and averaged over like atoms, O1 has 86.46 ppm. Like atoms differ by at most 0.00 ppm before they are averaged.

| Site | σ₁₁ | σ₂₂ | σ₃₃ | Isotropic |
| --- | --- | --- | --- | --- |
| O1 | 53.0 | 88.9 | 117.5 | 86.5 |
| O2 | 42.9 | 86.3 | 119.7 | 82.9 |
| O3 | 47.2 | 86.6 | 113.2 | 82.3 |
| O4 | 142.4 | 149.7 | 159.1 | 150.4 |
| O5 | 139.6 | 157.7 | 159.7 | 152.3 |
| Ge1 | 1172.0 | 1256.1 | 1611.3 | 1346.5 |
| Ge2 | 1174.3 | 1255.3 | 1600.1 | 1343.3 |
| Ba1 | 5123.1 | 5180.7 | 5279.8 | 5194.5 |
| Ba2 | 5159.7 | 5183.8 | 5227.0 | 5190.2 |

| Site | Atoms | Isotropic shielding (ppm) | Span (ppm) | Skew |
| --- | --- | --- | --- | --- |
| O1 | 4 | 79.9 ± 6.6 | 70.9 ± 6.5 | -0.08 |
| O2 | 4 | 78.0 ± 4.9 | 78.2 ± 1.4 | -0.25 |
| O3 | 4 | 77.4 ± 4.9 | 72.8 ± 6.8 | -0.19 |
| O4 | 4 | 148.8 ± 1.6 | 15.2 ± 1.5 | +0.00 |
| O5 | 2 | 146.7 ± 5.6 | 16.4 ± 3.7 | +0.29 |
| Ge1 | 4 | 1345.5 ± 1.0 | 438.8 ± 0.5 | +0.62 |
| Ge2 | 2 | 1342.9 ± 0.3 | 425.3 ± 0.5 | +0.62 |
| Ba1 | 2 | 5189.5 ± 5.0 | 160.9 ± 4.2 | +0.35 |
| Ba2 | 4 | 5184.7 ± 5.5 | 65.0 ± 2.2 | +0.48 |

### BaSiO3, a competing phase

Within 0.02 Å its space group is C2/c, and its cell of 30 atoms has these vectors in Å, which fix x, y and z: a₁ = (6.4509, -3.7360, 0.0000); a₂ = (6.4509, 3.7360, 0.0000); a₃ = (-4.1871, 0.0000, 10.5149). Each atom's number in VASP's tables for this cell (a supercell has its own), its site and its fractional coordinates are:

```
  1 O1    0.80398 0.62681 0.87881
  2 O2    0.71319 0.53713 0.61210
  3 O3    0.41697 0.78648 0.74810
  4 O1    0.62681 0.80398 0.37881
  5 O2    0.53713 0.71319 0.11210
  6 O4    0.11973 0.96993 0.88291
  7 O5    0.62136 0.37864 0.75000
  8 O4    0.03007 0.88027 0.61709
  9 O3    0.78648 0.41697 0.24810
 10 O3    0.21352 0.58303 0.75190
 11 O4    0.96993 0.11973 0.38291
 12 O5    0.37864 0.62136 0.25000
 13 O4    0.88027 0.03007 0.11709
 14 O2    0.46287 0.28681 0.88790
 15 O1    0.37319 0.19602 0.62119
 16 O3    0.58303 0.21352 0.25190
 17 O2    0.28681 0.46287 0.38790
 18 O1    0.19602 0.37319 0.12119
 19 Si1   0.65668 0.58194 0.74639
 20 Si2   0.17795 0.82205 0.75000
 21 Si1   0.58194 0.65668 0.24639
 22 Si1   0.41806 0.34332 0.75361
 23 Si2   0.82205 0.17795 0.25000
 24 Si1   0.34332 0.41806 0.25361
 25 Ba1   0.50000 0.00000 0.00000
 26 Ba2   0.84933 0.32600 0.99898
 27 Ba2   0.67400 0.15067 0.50102
 28 Ba2   0.32600 0.84933 0.49898
 29 Ba2   0.15067 0.67400 0.00102
 30 Ba1   0.00000 0.50000 0.50000
```

| Site | Atoms in the cell | Neighbours (within 1.2 times either atom's nearest, as they are or scaled by covalent radii, with no atom but hydrogen between; a cation among anions lists only those) |
| --- | --- | --- |
| O1 | 4 | 1 Si at 1.60 Å; 3 Ba at 2.65–2.83 Å |
| O2 | 4 | 1 Si at 1.59 Å; 3 Ba at 2.68–2.87 Å |
| O3 | 4 | 2 Si at 1.67 Å; 2 Ba at 2.82–2.83 Å |
| O4 | 4 | 1 Si at 1.60 Å; 3 Ba at 2.64–2.81 Å |
| O5 | 2 | 2 Si at 1.68 Å; 2 Ba at 2.82 Å |
| Si1 | 4 | 4 O at 1.59–1.68 Å |
| Si2 | 2 | 4 O at 1.60–1.67 Å |
| Ba1 | 2 | 8 O at 2.68–2.83 Å |
| Ba2 | 4 | 8 O at 2.64–2.87 Å |

The main mesh makes the crystal repeat after at least 25.8 Å, with 48 k-points. On it r²SCAN-L's least direct gap is 5.11 eV. The ground state ran out of cycles before it met its tolerance, and is used because its last five changed the energy by at most 1.2 μeV per atom. VASP's susceptibility, in 10⁻⁶ cm³ per mole of cells, and its tensors, in ppm, are:

```
Approximate magnetic susceptibility, vGv (10^-6 cm^3/mole)
     1       -274.359977          0.000000          0.014086
     2          0.000000       -273.765668          0.000000
     3         -0.050474          0.000000       -263.863922

CSA tensor (J. Mason, Solid State Nucl. Magn. Reson. 2, 285 (1993))
  for chemical shielding  (including the isotropic core contribution)
  BDIR labels direction of applied magnetic field (i.e. B0)
  For BDIR==1, B0 along x-axis, etc.
  Induced field listed along cartesian directions for each BDIR
 ------------------------------------------------------------------------------------------
                 EXCLUDING G=0 CONTRIBUTION              INCLUDING G=0 CONTRIBUTION
 ------------------------------------------------------------------------------------------
  ion  BDIR            X           Y           Z                X           Y           Z
          (   iso_shield        span        skew ) (   iso_shield        span        skew )
 ------------------------------------------------------------------------------------------
    1     1     119.1746    -16.7826     15.6025         128.9156    -16.7826     15.6032
          2     -15.9235     95.2806     -9.6218         -15.9235    105.0052     -9.6218
          3      -4.6822      1.8294     61.0025          -4.6744      1.8294     70.4989
          (      91.8192     67.8254      0.2126 ) (     101.4732     68.0630      0.2086 )
    2     1     127.0521    -20.3721    -18.1546         136.7931    -20.3721    -18.1538
          2     -20.1502    105.3346      9.5504         -20.1502    115.0592      9.5504
          3       2.2294     -2.2012     73.8111           2.2372     -2.2012     83.3075
          (     102.0659     67.6982      0.3908 ) (     111.7199     67.9278      0.3862 )
    3     1     169.7318      9.0195     -0.7903         179.4728      9.0195     -0.7896
          2       9.3116    159.4364     -0.0765           9.3116    169.1611     -0.0765
          3      -0.5751     -0.2921    181.9196          -0.5673     -0.2921    191.4159
          (     170.3626     27.9177     -0.5014 ) (     180.0166     27.6869     -0.5144 )
    4     1     119.1746     16.7826     15.6025         128.9156     16.7826     15.6032
          2      15.9235     95.2806      9.6218          15.9235    105.0052      9.6218
          3      -4.6822     -1.8294     61.0025          -4.6744     -1.8294     70.4989
          (      91.8192     67.8254      0.2126 ) (     101.4732     68.0630      0.2086 )
    5     1     127.0521     20.3721    -18.1546         136.7931     20.3721    -18.1538
          2      20.1502    105.3346     -9.5504          20.1502    115.0592     -9.5504
          3       2.2294      2.2012     73.8111           2.2372      2.2012     83.3075
          (     102.0659     67.6982      0.3908 ) (     111.7199     67.9278      0.3862 )
    6     1      87.3353      2.0855      2.2891          97.0763      2.0855      2.2899
          2       1.1839    129.2280     17.7447           1.1839    138.9527     17.7447
          3       1.3922     -5.4080     57.6463           1.4000     -5.4080     67.1427
          (      91.4032     72.8071      0.1668 ) (     101.0572     73.0318      0.1627 )
    7     1     153.2682      0.0000     -0.2460         163.0092      0.0000     -0.2452
          2      -0.0000    172.7274      0.0000          -0.0000    182.4520      0.0000
          3       0.2352      0.0000    181.7278           0.2430      0.0000    191.2242
          (     169.2411     28.4596     -0.3675 ) (     178.8951     28.2150     -0.3782 )
    8     1      87.3353     -2.0855      2.2891          97.0763     -2.0855      2.2899
          2      -1.1839    129.2280    -17.7447          -1.1839    138.9527    -17.7447
          3       1.3922      5.4080     57.6463           1.4000      5.4080     67.1427
          (      91.4032     72.8071      0.1668 ) (     101.0572     73.0318      0.1627 )
    9     1     169.7318     -9.0195     -0.7903         179.4728     -9.0195     -0.7896
          2      -9.3116    159.4364      0.0765          -9.3116    169.1611      0.0765
          3      -0.5751      0.2921    181.9196          -0.5673      0.2921    191.4159
          (     170.3626     27.9177     -0.5014 ) (     180.0166     27.6869     -0.5144 )
   10     1     169.7318     -9.0195     -0.7903         179.4728     -9.0195     -0.7896
          2      -9.3116    159.4364      0.0765          -9.3116    169.1611      0.0765
          3      -0.5751      0.2921    181.9196          -0.5673      0.2921    191.4159
          (     170.3626     27.9177     -0.5014 ) (     180.0166     27.6869     -0.5144 )
   11     1      87.3353     -2.0855      2.2891          97.0763     -2.0855      2.2899
          2      -1.1839    129.2280    -17.7447          -1.1839    138.9527    -17.7447
          3       1.3922      5.4080     57.6463           1.4000      5.4080     67.1427
          (      91.4032     72.8071      0.1668 ) (     101.0572     73.0318      0.1627 )
   12     1     153.2682      0.0000     -0.2460         163.0092      0.0000     -0.2452
          2      -0.0000    172.7274      0.0000          -0.0000    182.4520      0.0000
          3       0.2352      0.0000    181.7278           0.2430      0.0000    191.2242
          (     169.2411     28.4596     -0.3675 ) (     178.8951     28.2150     -0.3782 )
   13     1      87.3353      2.0855      2.2891          97.0763      2.0855      2.2899
          2       1.1839    129.2280     17.7447           1.1839    138.9527     17.7447
          3       1.3922     -5.4080     57.6463           1.4000     -5.4080     67.1427
          (      91.4032     72.8071      0.1668 ) (     101.0572     73.0318      0.1627 )
   14     1     127.0521     20.3721    -18.1546         136.7931     20.3721    -18.1538
          2      20.1502    105.3346     -9.5504          20.1502    115.0592     -9.5504
          3       2.2294      2.2012     73.8111           2.2372      2.2012     83.3075
          (     102.0659     67.6982      0.3908 ) (     111.7199     67.9278      0.3862 )
   15     1     119.1746     16.7826     15.6025         128.9156     16.7826     15.6032
          2      15.9235     95.2806      9.6218          15.9235    105.0052      9.6218
          3      -4.6822     -1.8294     61.0025          -4.6744     -1.8294     70.4989
          (      91.8192     67.8254      0.2126 ) (     101.4732     68.0630      0.2086 )
   16     1     169.7318      9.0195     -0.7903         179.4728      9.0195     -0.7896
          2       9.3116    159.4364     -0.0765           9.3116    169.1611     -0.0765
          3      -0.5751     -0.2921    181.9196          -0.5673     -0.2921    191.4159
          (     170.3626     27.9177     -0.5014 ) (     180.0166     27.6869     -0.5144 )
   17     1     127.0521    -20.3721    -18.1546         136.7931    -20.3721    -18.1538
          2     -20.1502    105.3346      9.5504         -20.1502    115.0592      9.5504
          3       2.2294     -2.2012     73.8111           2.2372     -2.2012     83.3075
          (     102.0659     67.6982      0.3908 ) (     111.7199     67.9278      0.3862 )
   18     1     119.1746    -16.7826     15.6025         128.9156    -16.7826     15.6032
          2     -15.9235     95.2806     -9.6218         -15.9235    105.0052     -9.6218
          3      -4.6822      1.8294     61.0025          -4.6744      1.8294     70.4989
          (      91.8192     67.8254      0.2126 ) (     101.4732     68.0630      0.2086 )
   19     1     364.4991    -17.7124     -0.8192         374.2401    -17.7124     -0.8184
          2     -18.1161    344.1853      2.1516         -18.1161    353.9099      2.1516
          3      -0.8759      1.9050    481.6072          -0.8681      1.9050    491.1036
          (     396.7639    147.9108      0.4433 ) (     406.4179    147.6785      0.4423 )
   20     1     336.8014      0.0000      3.0123         346.5424      0.0000      3.0131
          2       0.0000    377.0780      0.0000           0.0000    386.8026      0.0000
          3       1.9463      0.0000    477.3151           1.9541      0.0000    486.8114
          (     397.0648    140.6011      0.4265 ) (     406.7188    140.3570      0.4257 )
   21     1     364.4991     17.7124     -0.8192         374.2401     17.7124     -0.8184
          2      18.1161    344.1853     -2.1516          18.1161    353.9099     -2.1516
          3      -0.8759     -1.9050    481.6072          -0.8681     -1.9050    491.1036
          (     396.7639    147.9108      0.4433 ) (     406.4179    147.6785      0.4423 )
   22     1     364.4991     17.7124     -0.8192         374.2401     17.7124     -0.8184
          2      18.1161    344.1853     -2.1516          18.1161    353.9099     -2.1516
          3      -0.8759     -1.9050    481.6072          -0.8681     -1.9050    491.1036
          (     396.7639    147.9108      0.4433 ) (     406.4179    147.6785      0.4423 )
   23     1     336.8014      0.0000      3.0123         346.5424      0.0000      3.0131
          2       0.0000    377.0780      0.0000           0.0000    386.8026      0.0000
          3       1.9463      0.0000    477.3151           1.9541      0.0000    486.8114
          (     397.0648    140.6011      0.4265 ) (     406.7188    140.3570      0.4257 )
   24     1     364.4991    -17.7124     -0.8192         374.2401    -17.7124     -0.8184
          2     -18.1161    344.1853      2.1516         -18.1161    353.9099      2.1516
          3      -0.8759      1.9050    481.6072          -0.8681      1.9050    491.1036
          (     396.7639    147.9108      0.4433 ) (     406.4179    147.6785      0.4423 )
   25     1    5313.8537    105.1213    -16.5631        5323.5947    105.1213    -16.5623
          2     104.9402   5180.6147    -15.2836         104.9402   5190.3394    -15.2836
          3     -30.6248    -25.1511   5151.2409         -30.6170    -25.1511   5160.7373
          (    5215.2365    254.4137      0.7851 ) (    5224.8905    254.4313      0.7867 )
   26     1    5212.1704    -40.3853     10.1810        5221.9114    -40.3853     10.1818
          2     -40.1089   5272.4395      3.5291         -40.1089   5282.1642      3.5291
          3      18.7989      8.7936   5159.3714          18.8067      8.7936   5168.8678
          (    5214.6605    139.5594      0.3504 ) (    5224.3145    139.7600      0.3488 )
   27     1    5212.1704     40.3853     10.1810        5221.9114     40.3853     10.1818
          2      40.1089   5272.4395     -3.5291          40.1089   5282.1642     -3.5291
          3      18.7989     -8.7936   5159.3714          18.8067     -8.7936   5168.8678
          (    5214.6605    139.5594      0.3504 ) (    5224.3145    139.7600      0.3488 )
   28     1    5212.1704     40.3853     10.1810        5221.9114     40.3853     10.1818
          2      40.1089   5272.4395     -3.5291          40.1089   5282.1642     -3.5291
          3      18.7989     -8.7936   5159.3714          18.8067     -8.7936   5168.8678
          (    5214.6605    139.5594      0.3504 ) (    5224.3145    139.7600      0.3488 )
   29     1    5212.1704    -40.3853     10.1810        5221.9114    -40.3853     10.1818
          2     -40.1089   5272.4395      3.5291         -40.1089   5282.1642      3.5291
          3      18.7989      8.7936   5159.3714          18.8067      8.7936   5168.8678
          (    5214.6605    139.5594      0.3504 ) (    5224.3145    139.7600      0.3488 )
   30     1    5313.8537   -105.1213    -16.5631        5323.5947   -105.1213    -16.5623
          2    -104.9402   5180.6147     15.2836        -104.9402   5190.3394     15.2836
          3     -30.6248     25.1511   5151.2409         -30.6170     25.1511   5160.7373
          (    5215.2365    254.4137      0.7851 ) (    5224.8905    254.4313      0.7867 )
```

The susceptibility's mean is -270.7. For a cell of 506.8 Å³ that is -0.887×10⁻⁶ by volume, so the sample's own field adds −(8π/3) × (-0.887) = 7.43 ppm. Atom 1's tensor without that term has the diagonal 119.17, 95.28, 61.00, whose mean is 91.82. With the term, and averaged over like atoms, O1 has 99.25 ppm. Like atoms differ by at most 0.00 ppm before they are averaged.

| Site | σ₁₁ | σ₂₂ | σ₃₃ | Isotropic |
| --- | --- | --- | --- | --- |
| O1 | 67.6 | 94.5 | 135.7 | 99.2 |
| O2 | 79.9 | 100.8 | 147.8 | 109.5 |
| O3 | 161.6 | 182.6 | 189.2 | 177.8 |
| O4 | 64.3 | 94.9 | 137.3 | 98.8 |
| O5 | 160.8 | 180.2 | 189.0 | 176.7 |
| Si1 | 341.3 | 382.4 | 488.9 | 404.2 |
| Si2 | 344.3 | 384.6 | 484.6 | 404.5 |
| Ba1 | 5128.8 | 5155.9 | 5383.3 | 5222.7 |
| Ba2 | 5160.3 | 5205.8 | 5300.1 | 5222.1 |

The coarser mesh makes the crystal repeat after at least 22.4 Å, with 24 k-points. On it r²SCAN-L's least direct gap is 5.23 eV. The ground state ran out of cycles before it met its tolerance, and is used because its last five changed the energy by at most 4 μeV per atom. VASP's susceptibility, in 10⁻⁶ cm³ per mole of cells, and its tensors, in ppm, are:

```
Approximate magnetic susceptibility, vGv (10^-6 cm^3/mole)
     1       -275.543955          0.000000         -0.516513
     2          0.000000       -275.533471          0.000000
     3         -0.407797          0.000000       -265.907359

CSA tensor (J. Mason, Solid State Nucl. Magn. Reson. 2, 285 (1993))
  for chemical shielding  (including the isotropic core contribution)
  BDIR labels direction of applied magnetic field (i.e. B0)
  For BDIR==1, B0 along x-axis, etc.
  Induced field listed along cartesian directions for each BDIR
 ------------------------------------------------------------------------------------------
                 EXCLUDING G=0 CONTRIBUTION              INCLUDING G=0 CONTRIBUTION
 ------------------------------------------------------------------------------------------
  ion  BDIR            X           Y           Z                X           Y           Z
          (   iso_shield        span        skew ) (   iso_shield        span        skew )
 ------------------------------------------------------------------------------------------
    1     1     119.3069    -16.7856     15.6019         129.0744    -16.7856     15.6154
          2     -15.9399     95.3682     -9.6354         -15.9399    105.1414     -9.6354
          3      -4.6523      1.8021     61.1135          -4.6338      1.8021     70.6621
          (      91.9295     67.8546      0.2134 ) (     101.6260     68.0752      0.2094 )
    2     1     127.1528    -20.3692    -18.1470         136.9204    -20.3692    -18.1335
          2     -20.1454    105.4062      9.5401         -20.1454    115.1794      9.5401
          3       2.2206     -2.1913     73.9083           2.2391     -2.1913     83.4569
          (     102.1558     67.6910      0.3912 ) (     111.8522     67.8958      0.3867 )
    3     1     169.8474      9.0191     -0.7851         179.6149      9.0191     -0.7716
          2       9.3149    159.5356     -0.0797           9.3149    169.3088     -0.0797
          3      -0.5650     -0.3000    181.9753          -0.5465     -0.3000    191.5238
          (     170.4527     27.8709     -0.5047 ) (     180.1492     27.6469     -0.5167 )
    4     1     119.3069     16.7856     15.6019         129.0744     16.7856     15.6154
          2      15.9399     95.3682      9.6354          15.9399    105.1414      9.6354
          3      -4.6523     -1.8021     61.1135          -4.6338     -1.8021     70.6621
          (      91.9295     67.8546      0.2134 ) (     101.6260     68.0752      0.2094 )
    5     1     127.1528     20.3692    -18.1470         136.9204     20.3692    -18.1335
          2      20.1454    105.4062     -9.5401          20.1454    115.1794     -9.5401
          3       2.2206      2.1913     73.9083           2.2391      2.1913     83.4569
          (     102.1558     67.6910      0.3912 ) (     111.8522     67.8958      0.3867 )
    6     1      87.3986      2.0906      2.3071          97.1661      2.0906      2.3206
          2       1.1865    129.2808     17.7485           1.1865    139.0540     17.7485
          3       1.3995     -5.3953     57.6612           1.4180     -5.3953     67.2098
          (      91.4469     72.8487      0.1659 ) (     101.1433     73.0713      0.1624 )
    7     1     153.3317      0.0000     -0.2262         163.0993      0.0000     -0.2127
          2      -0.0000    172.8053      0.0000          -0.0000    182.5785      0.0000
          3       0.2546      0.0000    181.7620           0.2731      0.0000    191.3106
          (     169.2997     28.4303     -0.3699 ) (     178.9961     28.2114     -0.3810 )
    8     1      87.3986     -2.0906      2.3071          97.1661     -2.0906      2.3206
          2      -1.1865    129.2808    -17.7485          -1.1865    139.0540    -17.7485
          3       1.3995      5.3953     57.6612           1.4180      5.3953     67.2098
          (      91.4469     72.8487      0.1659 ) (     101.1433     73.0713      0.1624 )
    9     1     169.8474     -9.0191     -0.7851         179.6149     -9.0191     -0.7716
          2      -9.3149    159.5356      0.0797          -9.3149    169.3088      0.0797
          3      -0.5650      0.3000    181.9753          -0.5465      0.3000    191.5238
          (     170.4527     27.8709     -0.5047 ) (     180.1492     27.6469     -0.5167 )
   10     1     169.8474     -9.0191     -0.7851         179.6149     -9.0191     -0.7716
          2      -9.3149    159.5356      0.0797          -9.3149    169.3088      0.0797
          3      -0.5650      0.3000    181.9753          -0.5465      0.3000    191.5238
          (     170.4527     27.8709     -0.5047 ) (     180.1492     27.6469     -0.5167 )
   11     1      87.3986     -2.0906      2.3071          97.1661     -2.0906      2.3206
          2      -1.1865    129.2808    -17.7485          -1.1865    139.0540    -17.7485
          3       1.3995      5.3953     57.6612           1.4180      5.3953     67.2098
          (      91.4469     72.8487      0.1659 ) (     101.1433     73.0713      0.1624 )
   12     1     153.3317      0.0000     -0.2262         163.0993      0.0000     -0.2127
          2      -0.0000    172.8053      0.0000          -0.0000    182.5785      0.0000
          3       0.2546      0.0000    181.7620           0.2731      0.0000    191.3106
          (     169.2997     28.4303     -0.3699 ) (     178.9961     28.2114     -0.3810 )
   13     1      87.3986      2.0906      2.3071          97.1661      2.0906      2.3206
          2       1.1865    129.2808     17.7485           1.1865    139.0540     17.7485
          3       1.3995     -5.3953     57.6612           1.4180     -5.3953     67.2098
          (      91.4469     72.8487      0.1659 ) (     101.1433     73.0713      0.1624 )
   14     1     127.1528     20.3692    -18.1470         136.9204     20.3692    -18.1335
          2      20.1454    105.4062     -9.5401          20.1454    115.1794     -9.5401
          3       2.2206      2.1913     73.9083           2.2391      2.1913     83.4569
          (     102.1558     67.6910      0.3912 ) (     111.8522     67.8958      0.3867 )
   15     1     119.3069     16.7856     15.6019         129.0744     16.7856     15.6154
          2      15.9399     95.3682      9.6354          15.9399    105.1414      9.6354
          3      -4.6523     -1.8021     61.1135          -4.6338     -1.8021     70.6621
          (      91.9295     67.8546      0.2134 ) (     101.6260     68.0752      0.2094 )
   16     1     169.8474      9.0191     -0.7851         179.6149      9.0191     -0.7716
          2       9.3149    159.5356     -0.0797           9.3149    169.3088     -0.0797
          3      -0.5650     -0.3000    181.9753          -0.5465     -0.3000    191.5238
          (     170.4527     27.8709     -0.5047 ) (     180.1492     27.6469     -0.5167 )
   17     1     127.1528    -20.3692    -18.1470         136.9204    -20.3692    -18.1335
          2     -20.1454    105.4062      9.5401         -20.1454    115.1794      9.5401
          3       2.2206     -2.1913     73.9083           2.2391     -2.1913     83.4569
          (     102.1558     67.6910      0.3912 ) (     111.8522     67.8958      0.3867 )
   18     1     119.3069    -16.7856     15.6019         129.0744    -16.7856     15.6154
          2     -15.9399     95.3682     -9.6354         -15.9399    105.1414     -9.6354
          3      -4.6523      1.8021     61.1135          -4.6338      1.8021     70.6621
          (      91.9295     67.8546      0.2134 ) (     101.6260     68.0752      0.2094 )
   19     1     364.5867    -17.6497     -0.7980         374.3542    -17.6497     -0.7845
          2     -17.9750    344.5975      2.1513         -17.9750    354.3707      2.1513
          3      -0.8538      1.9049    481.6914          -0.8353      1.9049    491.2400
          (     396.9585    147.5765      0.4466 ) (     406.6550    147.3532      0.4458 )
   20     1     336.8012     -0.0000      3.0324         346.5688     -0.0000      3.0459
          2       0.0000    376.9963     -0.0000           0.0000    386.7695     -0.0000
          3       1.9669      0.0000    477.3699           1.9854      0.0000    486.9184
          (     397.0558    140.6575      0.4278 ) (     406.7522    140.4398      0.4269 )
   21     1     364.5867     17.6497     -0.7980         374.3542     17.6497     -0.7845
          2      17.9750    344.5975     -2.1513          17.9750    354.3707     -2.1513
          3      -0.8538     -1.9049    481.6914          -0.8353     -1.9049    491.2400
          (     396.9585    147.5765      0.4466 ) (     406.6550    147.3532      0.4458 )
   22     1     364.5867     17.6497     -0.7980         374.3542     17.6497     -0.7845
          2      17.9750    344.5975     -2.1513          17.9750    354.3707     -2.1513
          3      -0.8538     -1.9049    481.6914          -0.8353     -1.9049    491.2400
          (     396.9585    147.5765      0.4466 ) (     406.6550    147.3532      0.4458 )
   23     1     336.8012     -0.0000      3.0324         346.5688     -0.0000      3.0459
          2       0.0000    376.9963     -0.0000           0.0000    386.7695     -0.0000
          3       1.9669      0.0000    477.3699           1.9854      0.0000    486.9184
          (     397.0558    140.6575      0.4278 ) (     406.7522    140.4398      0.4269 )
   24     1     364.5867    -17.6497     -0.7980         374.3542    -17.6497     -0.7845
          2     -17.9750    344.5975      2.1513         -17.9750    354.3707      2.1513
          3      -0.8538      1.9049    481.6914          -0.8353      1.9049    491.2400
          (     396.9585    147.5765      0.4466 ) (     406.6550    147.3532      0.4458 )
   25     1    5312.4377    104.6858    -16.3830        5322.2052    104.6858    -16.3695
          2     104.5309   5179.8337    -15.1620         104.5309   5189.6069    -15.1620
          3     -30.4141    -25.0586   5150.5839         -30.3957    -25.0586   5160.1325
          (    5214.2851    253.3191      0.7846 ) (    5223.9815    253.3241      0.7860 )
   26     1    5211.0755    -40.2276     10.0268        5220.8431    -40.2276     10.0404
          2     -39.9779   5271.1672      3.4868         -39.9779   5280.9404      3.4868
          3      18.6528      8.6514   5158.9427          18.6713      8.6514   5168.4913
          (    5213.7285    138.5966      0.3555 ) (    5223.4249    138.7994      0.3539 )
   27     1    5211.0755     40.2276     10.0268        5220.8431     40.2276     10.0404
          2      39.9779   5271.1672     -3.4868          39.9779   5280.9404     -3.4868
          3      18.6528     -8.6514   5158.9427          18.6713     -8.6514   5168.4913
          (    5213.7285    138.5966      0.3555 ) (    5223.4249    138.7994      0.3539 )
   28     1    5211.0755     40.2276     10.0268        5220.8431     40.2276     10.0404
          2      39.9779   5271.1672     -3.4868          39.9779   5280.9404     -3.4868
          3      18.6528     -8.6514   5158.9427          18.6713     -8.6514   5168.4913
          (    5213.7285    138.5966      0.3555 ) (    5223.4249    138.7994      0.3539 )
   29     1    5211.0755    -40.2276     10.0268        5220.8431    -40.2276     10.0404
          2     -39.9779   5271.1672      3.4868         -39.9779   5280.9404      3.4868
          3      18.6528      8.6514   5158.9427          18.6713      8.6514   5168.4913
          (    5213.7285    138.5966      0.3555 ) (    5223.4249    138.7994      0.3539 )
   30     1    5312.4377   -104.6858    -16.3830        5322.2052   -104.6858    -16.3695
          2    -104.5309   5179.8337     15.1620        -104.5309   5189.6069     15.1620
          3     -30.4141     25.0586   5150.5839         -30.3957     25.0586   5160.1325
          (    5214.2851    253.3191      0.7846 ) (    5223.9815    253.3241      0.7860 )
```

The susceptibility's mean is -272.3. For a cell of 506.8 Å³ that is -0.892×10⁻⁶ by volume, so the sample's own field adds −(8π/3) × (-0.892) = 7.47 ppm. Atom 1's tensor without that term has the diagonal 119.31, 95.37, 61.11, whose mean is 91.93. With the term, and averaged over like atoms, O1 has 99.40 ppm. Like atoms differ by at most 0.00 ppm before they are averaged.

| Site | σ₁₁ | σ₂₂ | σ₃₃ | Isotropic |
| --- | --- | --- | --- | --- |
| O1 | 67.7 | 94.7 | 135.8 | 99.4 |
| O2 | 80.0 | 100.9 | 148.0 | 109.6 |
| O3 | 161.7 | 182.7 | 189.3 | 177.9 |
| O4 | 64.3 | 95.0 | 137.4 | 98.9 |
| O5 | 160.9 | 180.4 | 189.1 | 176.8 |
| Si1 | 341.7 | 382.6 | 489.0 | 404.4 |
| Si2 | 344.3 | 384.6 | 484.7 | 404.5 |
| Ba1 | 5128.3 | 5155.4 | 5381.6 | 5221.8 |
| Ba2 | 5160.0 | 5204.8 | 5298.8 | 5221.2 |

| Site | Atoms | Isotropic shielding (ppm) | Span (ppm) | Skew |
| --- | --- | --- | --- | --- |
| O1 | 4 | 99.2 ± 0.2 | 68.1 ± <0.1 | +0.21 |
| O2 | 4 | 109.5 ± 0.1 | 68.0 ± <0.1 | +0.39 |
| O3 | 4 | 177.8 ± 0.1 | 27.6 ± <0.1 | -0.52 |
| O4 | 4 | 98.8 ± 0.1 | 73.1 ± <0.1 | +0.16 |
| O5 | 2 | 176.7 ± 0.1 | 28.2 ± <0.1 | -0.38 |
| Si1 | 4 | 404.2 ± 0.2 | 147.6 ± 0.3 | +0.44 |
| Si2 | 2 | 404.5 ± <0.1 | 140.3 ± 0.1 | +0.43 |
| Ba1 | 2 | 5222.7 ± 0.9 | 254.4 ± 1.1 | +0.79 |
| Ba2 | 4 | 5222.1 ± 0.9 | 139.8 ± 1.0 | +0.35 |

### BaTiO3, a competing phase

Within 0.02 Å its space group is R3m, and its cell of 5 atoms has these vectors in Å, which fix x, y and z: a₁ = (2.8296, 1.6336, 2.3211); a₂ = (-2.8296, 1.6336, 2.3211); a₃ = (0.0000, -3.2673, 2.3211). Each atom's number in VASP's tables for this cell (a supercell has its own), its site and its fractional coordinates are:

```
  1 O1    0.51175 0.51175 0.01985
  2 O1    0.51175 0.01985 0.51175
  3 O1    0.01985 0.51175 0.51175
  4 Ti1   0.48630 0.48630 0.48630
  5 Ba1   0.99926 0.99926 0.99926
```

| Site | Atoms in the cell | Neighbours (within 1.2 times either atom's nearest, as they are or scaled by covalent radii, with no atom but hydrogen between; a cation among anions lists only those) |
| --- | --- | --- |
| O1 | 3 | 2 Ti at 1.87–2.14 Å; 4 Ba at 2.77–2.91 Å |
| Ti1 | 1 | 6 O at 1.87–2.14 Å |
| Ba1 | 1 | 12 O at 2.77–2.91 Å |

The main mesh makes the crystal repeat after at least 34 Å, with 540 k-points. On it r²SCAN-L's least direct gap is 2.95 eV. VASP's susceptibility, in 10⁻⁶ cm³ per mole of cells, and its tensors, in ppm, are:

```
Approximate magnetic susceptibility, vGv (10^-6 cm^3/mole)
     1        -20.544891          0.000000          0.000000
     2          0.000000        -21.075010         -0.848629
     3          0.000000         -1.155297        -21.002092

CSA tensor (J. Mason, Solid State Nucl. Magn. Reson. 2, 285 (1993))
  for chemical shielding  (including the isotropic core contribution)
  BDIR labels direction of applied magnetic field (i.e. B0)
  For BDIR==1, B0 along x-axis, etc.
  Induced field listed along cartesian directions for each BDIR
 ------------------------------------------------------------------------------------------
                 EXCLUDING G=0 CONTRIBUTION              INCLUDING G=0 CONTRIBUTION
 ------------------------------------------------------------------------------------------
  ion  BDIR            X           Y           Z                X           Y           Z
          (   iso_shield        span        skew ) (   iso_shield        span        skew )
 ------------------------------------------------------------------------------------------
    1     1    -485.2980      0.0000      0.0000        -477.7443      0.0000      0.0000
          2       0.0000   -120.3725   -211.0839           0.0000   -112.7204   -210.9731
          3       0.0000   -215.3271   -326.6831           0.0000   -215.1507   -319.0568
          (    -310.7845    498.6195      0.9000 ) (    -303.1738    498.5813      0.8992 )
    2     1    -211.6097   -158.0026   -182.7822        -204.0560   -158.0026   -182.7822
          2    -158.0140   -394.0407    105.5279        -158.0140   -386.3886    105.6387
          3    -186.4831    107.6431   -326.6744        -186.4831    107.8196   -319.0480
          (    -310.7749    498.5775      0.9001 ) (    -303.1642    498.6068      0.9004 )
    3     1    -211.6097    158.0026    182.7822        -204.0560    158.0026    182.7822
          2     158.0140   -394.0407    105.5279         158.0140   -386.3886    105.6387
          3     186.4831    107.6431   -326.6744         186.4831    107.8196   -319.0480
          (    -310.7749    498.5775      0.9001 ) (    -303.1642    498.6068      0.9004 )
    4     1    -243.2879      0.0000      0.0000        -235.7342      0.0000      0.0000
          2       0.0000   -243.2663     -0.0181           0.0000   -235.6142      0.0927
          3       0.0000     -0.0232   -322.6163           0.0000      0.1533   -314.9899
          (    -269.7235     79.3500     -0.9995 ) (    -262.1128     79.3761     -0.9970 )
    5     1    5025.8720      0.0000      0.0000        5033.4257      0.0000      0.0000
          2       0.0000   5025.9220     -0.0294           0.0000   5033.5740      0.0814
          3       0.0000      0.0262   5061.5855           0.0000      0.2027   5069.2119
          (    5037.7932     35.7135      0.9972 ) (    5045.4039     35.7867      0.9917 )
```

The susceptibility's mean is -20.9. For a cell of 64.4 Å³ that is -0.538×10⁻⁶ by volume, so the sample's own field adds −(8π/3) × (-0.538) = 4.51 ppm. Atom 1's tensor without that term has the diagonal -485.30, -120.37, -326.68, whose mean is -310.78. With the term, and averaged over like atoms, O1 has -306.27 ppm. Like atoms differ by at most 0.01 ppm before they are averaged.

| Site | σ₁₁ | σ₂₂ | σ₃₃ | Isotropic |
| --- | --- | --- | --- | --- |
| O1 | -480.8 | -455.8 | 17.8 | -306.3 |
| Ti1 | -318.1 | -238.8 | -238.8 | -265.2 |
| Ba1 | 5030.4 | 5030.4 | 5066.1 | 5042.3 |

The coarser mesh makes the crystal repeat after at least 27.9 Å, with 300 k-points. On it r²SCAN-L's least direct gap is 2.98 eV. VASP's susceptibility, in 10⁻⁶ cm³ per mole of cells, and its tensors, in ppm, are:

```
Approximate magnetic susceptibility, vGv (10^-6 cm^3/mole)
     1        -20.132883          0.000000          0.000000
     2          0.000000        -20.304663         -0.914900
     3          0.000000         -0.929756        -20.698805

CSA tensor (J. Mason, Solid State Nucl. Magn. Reson. 2, 285 (1993))
  for chemical shielding  (including the isotropic core contribution)
  BDIR labels direction of applied magnetic field (i.e. B0)
  For BDIR==1, B0 along x-axis, etc.
  Induced field listed along cartesian directions for each BDIR
 ------------------------------------------------------------------------------------------
                 EXCLUDING G=0 CONTRIBUTION              INCLUDING G=0 CONTRIBUTION
 ------------------------------------------------------------------------------------------
  ion  BDIR            X           Y           Z                X           Y           Z
          (   iso_shield        span        skew ) (   iso_shield        span        skew )
 ------------------------------------------------------------------------------------------
    1     1    -485.2953      0.0000      0.0000        -477.8745      0.0000      0.0000
          2       0.0000   -120.3689   -211.0373           0.0000   -112.9089   -210.9124
          3       0.0000   -215.2800   -326.7040           0.0000   -215.1459   -319.1905
          (    -310.7894    498.5713      0.8999 ) (    -303.3246    498.5090      0.8991 )
    2     1    -211.5905   -158.0216   -182.7808        -204.1696   -158.0216   -182.7808
          2    -158.0477   -394.0670    105.6357        -158.0477   -386.6070    105.7606
          3    -186.4920    107.7104   -326.6367        -186.4920    107.8446   -319.1232
          (    -310.7647    498.6903      0.9000 ) (    -303.2999    498.7531      0.9000 )
    3     1    -211.5905    158.0216    182.7808        -204.1696    158.0216    182.7808
          2     158.0477   -394.0670    105.6357         158.0477   -386.6070    105.7606
          3     186.4920    107.7104   -326.6367         186.4920    107.8446   -319.1232
          (    -310.7647    498.6903      0.9000 ) (    -303.2999    498.7531      0.9000 )
    4     1    -243.2229      0.0000      0.0000        -235.8020      0.0000      0.0000
          2       0.0000   -243.3061      0.0307           0.0000   -235.8461      0.1556
          3       0.0000      0.0715   -322.6184           0.0000      0.2056   -315.1049
          (    -269.7158     79.3956     -0.9979 ) (    -262.2510     79.3033     -0.9989 )
    5     1    5025.8347      0.0000      0.0000        5033.2556      0.0000      0.0000
          2       0.0000   5025.8469      0.0889           0.0000   5033.3068      0.2138
          3       0.0000      0.0606   5061.4669           0.0000      0.1948   5068.9805
          (    5037.7162     35.6323      0.9993 ) (    5045.1810     35.7261      0.9972 )
```

The susceptibility's mean is -20.4. For a cell of 64.4 Å³ that is -0.526×10⁻⁶ by volume, so the sample's own field adds −(8π/3) × (-0.526) = 4.40 ppm. Atom 1's tensor without that term has the diagonal -485.30, -120.37, -326.70, whose mean is -310.79. With the term, and averaged over like atoms, O1 has -306.37 ppm. Like atoms differ by at most 0.02 ppm before they are averaged.

| Site | σ₁₁ | σ₂₂ | σ₃₃ | Isotropic |
| --- | --- | --- | --- | --- |
| O1 | -480.9 | -455.9 | 17.7 | -306.4 |
| Ti1 | -318.1 | -238.9 | -238.9 | -265.3 |
| Ba1 | 5030.2 | 5030.2 | 5065.9 | 5042.1 |

| Site | Atoms | Isotropic shielding (ppm) | Span (ppm) | Skew |
| --- | --- | --- | --- | --- |
| O1 | 3 | -306.3 ± 0.1 | 498.6 ± 0.1 | +0.90 |
| Ti1 | 1 | -265.2 ± 0.1 | 79.3 ± <0.1 | -1.00 |
| Ba1 | 1 | 5042.3 ± 0.2 | 35.7 ± <0.1 | +1.00 |

### Shifts

O's mean shielding in Ba2ZrPbO6 is -97.9 ppm, so O1 has a shift of -97.9 − (17.6) = -115.5 ppm. The others follow in the same way.

| Element | Reference | Its mean shielding (ppm) |
| --- | --- | --- |
| O | Ba2ZrPbO6 | -97.9 |
| Si | BaSiO3 | 404.3 |
| Ti | BaTiO3 | -265.2 |
| Ge | BaGeO3 | 1344.6 |
| Zr | Ba2ZrPbO6 | 1662.6 |
| Ba | Ba2ZrPbO6 | 5122.6 |
| Pb | Ba2ZrPbO6 | 7558.1 |

| Phase | Site | Reference | Shift (ppm) |
| --- | --- | --- | --- |
| F1-1 | O1 | Ba2ZrPbO6 | -115.5 ± 39.4 |
| F1-1 | O2 | Ba2ZrPbO6 | -125.9 ± 12.1 |
| F1-1 | O3 | Ba2ZrPbO6 | -178.1 ± 42.7 |
| F1-1 | O4 | Ba2ZrPbO6 | -126.1 ± 17.3 |
| F1-1 | O5 | Ba2ZrPbO6 | +294.9 ± 7.3 |
| F1-1 | O6 | Ba2ZrPbO6 | -172.3 ± 22.1 |
| F1-1 | O7 | Ba2ZrPbO6 | +326.0 ± 6.7 |
| F1-1 | O8 | Ba2ZrPbO6 | -212.0 ± 9.5 |
| F1-1 | O9 | Ba2ZrPbO6 | -172.0 ± 25.6 |
| F1-1 | O10 | Ba2ZrPbO6 | -160.1 ± 5.4 |
| F1-1 | O11 | Ba2ZrPbO6 | -179.5 ± 11.6 |
| F1-1 | O12 | Ba2ZrPbO6 | -166.4 ± 25.1 |
| F1-1 | O13 | Ba2ZrPbO6 | +10.1 ± 26.2 |
| F1-1 | O14 | Ba2ZrPbO6 | -185.0 ± 22.4 |
| F1-1 | O15 | Ba2ZrPbO6 | +49.5 ± 6.9 |
| F1-1 | O16 | Ba2ZrPbO6 | +46.6 ± 1.5 |
| F1-1 | O17 | Ba2ZrPbO6 | -187.1 ± 15.6 |
| F1-1 | O18 | Ba2ZrPbO6 | +6.6 ± 27.9 |
| F1-1 | O19 | Ba2ZrPbO6 | -127.0 ± 26.7 |
| F1-1 | O20 | Ba2ZrPbO6 | -116.6 ± 14.6 |
| F1-1 | O21 | Ba2ZrPbO6 | -123.4 ± 6.9 |
| F1-1 | O22 | Ba2ZrPbO6 | -181.8 ± 30.9 |
| F1-1 | O23 | Ba2ZrPbO6 | -173.6 ± 8.4 |
| F1-1 | O24 | Ba2ZrPbO6 | +293.8 ± 8.5 |
| F1-1 | O25 | Ba2ZrPbO6 | -166.2 ± 19.3 |
| F1-1 | O26 | Ba2ZrPbO6 | +283.5 ± 9.9 |
| F1-1 | O27 | Ba2ZrPbO6 | -118.9 ± 18.3 |
| F1-1 | O28 | Ba2ZrPbO6 | -177.8 ± 41.7 |
| F1-1 | O29 | Ba2ZrPbO6 | -121.7 ± 13.1 |
| F1-1 | O30 | Ba2ZrPbO6 | -107.7 ± 36.7 |
| F1-1 | O31 | Ba2ZrPbO6 | -186.4 ± 21.7 |
| F1-1 | O32 | Ba2ZrPbO6 | +3.4 ± 3.3 |
| F1-1 | O33 | Ba2ZrPbO6 | +50.8 ± 21.9 |
| F1-1 | O34 | Ba2ZrPbO6 | +40.7 ± 15.5 |
| F1-1 | O35 | Ba2ZrPbO6 | +1.6 ± 2.9 |
| F1-1 | O36 | Ba2ZrPbO6 | -183.1 ± 24.9 |
| Ba2ZrPbO6 | O1 | Ba2ZrPbO6 | +0.8 ± <0.1 |
| Ba2ZrPbO6 | O2 | Ba2ZrPbO6 | +0.0 ± 0.1 |
| Ba2ZrPbO6 | O3 | Ba2ZrPbO6 | -0.7 ± 0.1 |
| BaGeO3 | O1 | Ba2ZrPbO6 | -177.8 ± 6.7 |
| BaGeO3 | O2 | Ba2ZrPbO6 | -175.9 ± 5.0 |
| BaGeO3 | O3 | Ba2ZrPbO6 | -175.3 ± 5.0 |
| BaGeO3 | O4 | Ba2ZrPbO6 | -246.7 ± 1.7 |
| BaGeO3 | O5 | Ba2ZrPbO6 | -244.6 ± 5.7 |
| BaSiO3 | O1 | Ba2ZrPbO6 | -197.2 ± 0.3 |
| BaSiO3 | O2 | Ba2ZrPbO6 | -207.4 ± 0.2 |
| BaSiO3 | O3 | Ba2ZrPbO6 | -275.7 ± 0.2 |
| BaSiO3 | O4 | Ba2ZrPbO6 | -196.8 ± 0.2 |
| BaSiO3 | O5 | Ba2ZrPbO6 | -274.6 ± 0.2 |
| BaTiO3 | O1 | Ba2ZrPbO6 | +208.3 ± <0.1 |
| F1-1 | Si1 | BaSiO3 | +10.2 ± 1.2 |
| F1-1 | Si2 | BaSiO3 | +13.0 ± 10.1 |
| F1-1 | Si3 | BaSiO3 | +10.5 ± 0.9 |
| BaSiO3 | Si1 | BaSiO3 | +0.1 ± 0.1 |
| BaSiO3 | Si2 | BaSiO3 | -0.2 ± 0.1 |
| F1-1 | Ti1 | BaTiO3 | -40.9 ± 7.0 |
| F1-1 | Ti2 | BaTiO3 | -40.2 ± 9.8 |
| F1-1 | Ge1 | BaGeO3 | -32.4 ± 1.7 |
| F1-1 | Ge2 | BaGeO3 | -27.4 ± 30.4 |
| F1-1 | Ge3 | BaGeO3 | -43.8 ± 1.9 |
| BaGeO3 | Ge1 | BaGeO3 | -0.9 ± 0.2 |
| BaGeO3 | Ge2 | BaGeO3 | +1.7 ± 0.4 |
| F1-1 | Zr1 | Ba2ZrPbO6 | -128.0 ± 33.4 |
| F1-1 | Zr2 | Ba2ZrPbO6 | -130.1 ± 13.4 |
| F1-1 | Ba1 | Ba2ZrPbO6 | -91.7 ± 13.4 |
| F1-1 | Ba2 | Ba2ZrPbO6 | +11.5 ± 62.4 |
| F1-1 | Ba3 | Ba2ZrPbO6 | -100.1 ± 52.8 |
| F1-1 | Ba4 | Ba2ZrPbO6 | -5.2 ± 98.7 |
| F1-1 | Ba5 | Ba2ZrPbO6 | -50.1 ± 61.0 |
| F1-1 | Ba6 | Ba2ZrPbO6 | -38.4 ± 75.0 |
| F1-1 | Ba7 | Ba2ZrPbO6 | +4.9 ± 111.9 |
| F1-1 | Ba8 | Ba2ZrPbO6 | -94.0 ± 49.4 |
| F1-1 | Ba9 | Ba2ZrPbO6 | +13.6 ± 66.6 |
| F1-1 | Ba10 | Ba2ZrPbO6 | -101.2 ± 6.5 |
| F1-1 | Ba11 | Ba2ZrPbO6 | -35.3 ± 48.5 |
| F1-1 | Ba12 | Ba2ZrPbO6 | -29.3 ± 48.1 |
| BaGeO3 | Ba1 | Ba2ZrPbO6 | -66.9 ± 3.4 |
| BaGeO3 | Ba2 | Ba2ZrPbO6 | -62.1 ± 3.9 |
| BaSiO3 | Ba1 | Ba2ZrPbO6 | -100.1 ± 2.5 |
| BaSiO3 | Ba2 | Ba2ZrPbO6 | -99.5 ± 2.5 |
| BaTiO3 | Ba1 | Ba2ZrPbO6 | +80.3 ± 1.8 |
| F1-1 | Pb1 | Ba2ZrPbO6 | -131.2 ± 1.7 |
| F1-1 | Pb2 | Ba2ZrPbO6 | -133.4 ± 47.4 |

### Pictures

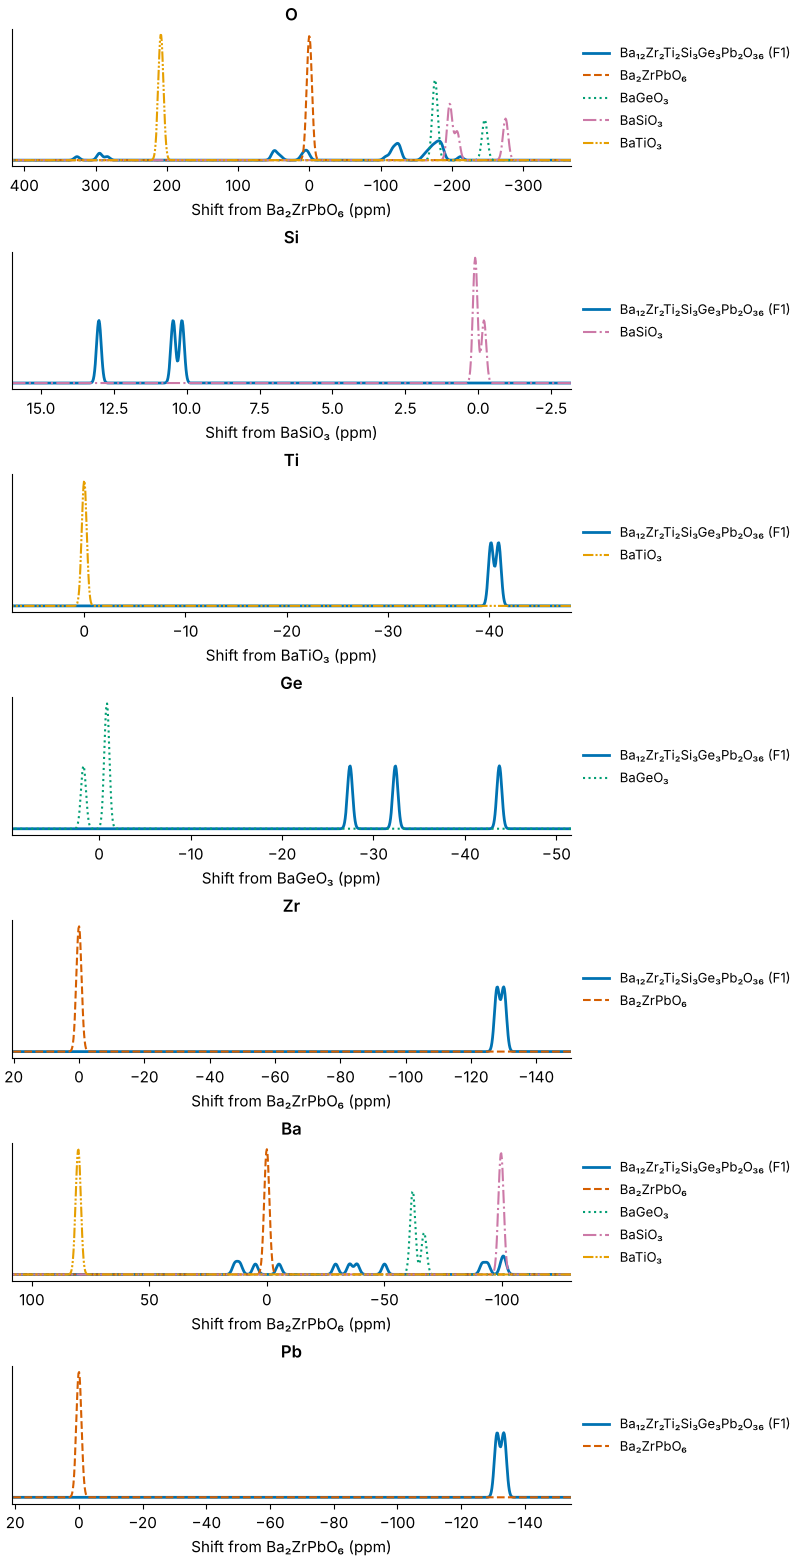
The isotropic NMR lines of Ba12Zr2Ti2Si3Ge3Pb2O36 (F1) and of its competing phases, as fast spinning would leave them, in r²SCAN-L. Areas follow the numbers of atoms. The widths are only for drawing, and quadrupolar shifts and broadening are left out.

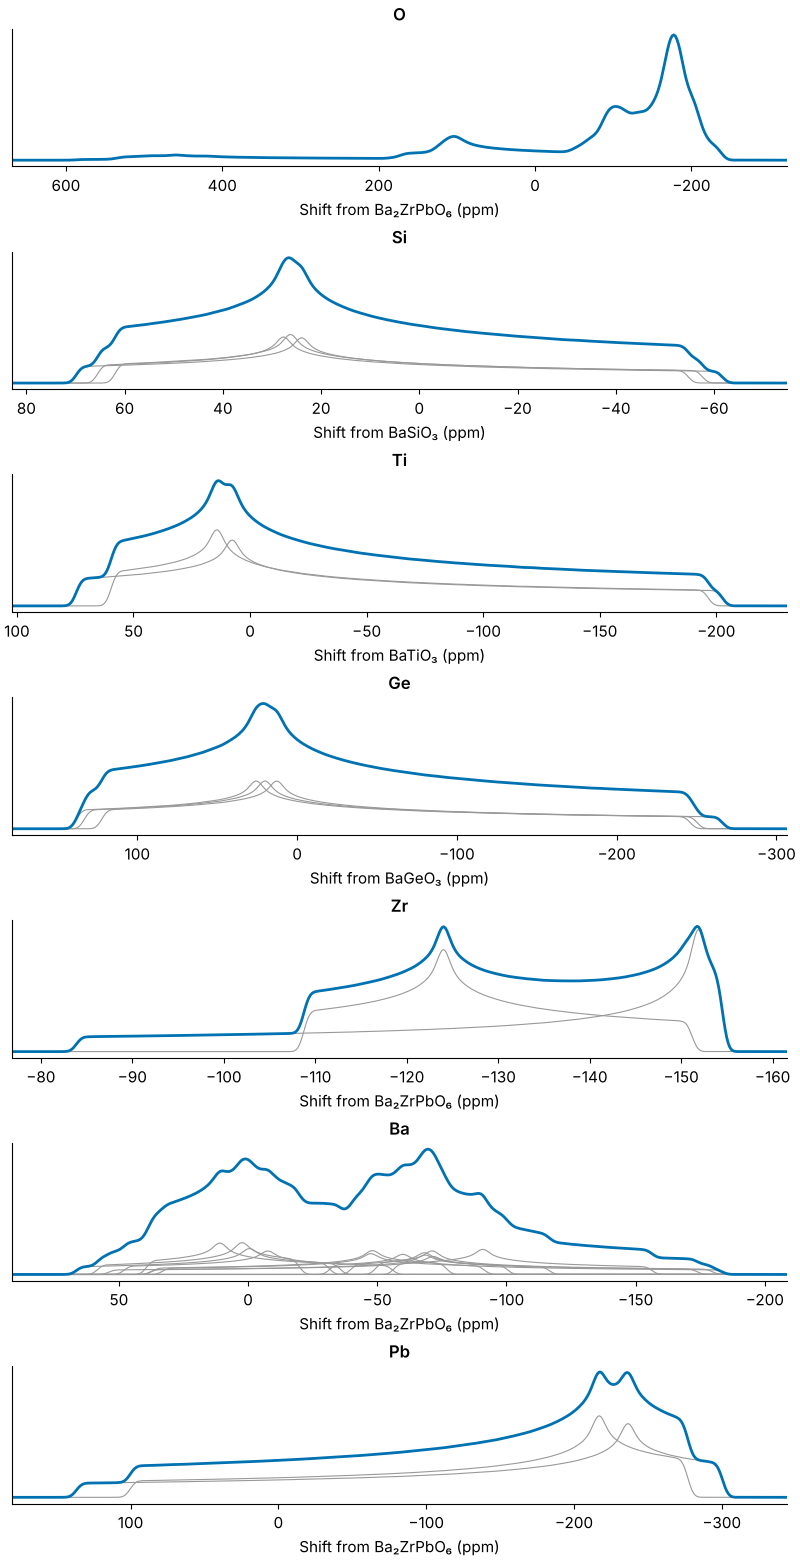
The lines of a powder of Ba12Zr2Ti2Si3Ge3Pb2O36 (F1-1) at rest, from the shieldings' anisotropy alone. Thick lines are the sums, and thin ones single sites. Quadrupolar and dipolar broadening are left out.

### Wall times

Each is the whole time from the start to the converged result. Like runs can differ several times over from one machine to another.

```
VASP, r²SCAN-L, NMR shieldings, Ba12Zr2Ti2Si3Ge3Pb2O36 (F1-1), 60 atoms, 600 eV, 8 k-points: 231.4 min on 60 virtual CPU cores (AMD EPYC)
VASP, r²SCAN-L, NMR shieldings, Ba12Zr2Ti2Si3Ge3Pb2O36 (F1-1), 60 atoms, 600 eV, 1 k-points: 103.0 min on 16 virtual CPU cores (AMD EPYC)
VASP, r²SCAN-L, NMR shieldings, Ba2ZrPbO6, 10 atoms, 600 eV, 125 k-points: 62.5 min on 16 virtual CPU cores (AMD EPYC)
VASP, r²SCAN-L, NMR shieldings, Ba2ZrPbO6, 10 atoms, 600 eV, 64 k-points: 21.5 min on 16 virtual CPU cores (AMD EPYC)
VASP, r²SCAN-L, NMR shieldings, BaGeO3, 30 atoms, 600 eV, 24 k-points: 54.5 min on 16 virtual CPU cores (AMD EPYC)
VASP, r²SCAN-L, NMR shieldings, BaGeO3, 30 atoms, 600 eV, 8 k-points: 18.9 min on 16 virtual CPU cores (AMD EPYC)
VASP, r²SCAN-L, NMR shieldings, BaSiO3, 30 atoms, 600 eV, 48 k-points: 94.0 min on 16 virtual CPU cores (AMD EPYC)
VASP, r²SCAN-L, NMR shieldings, BaSiO3, 30 atoms, 600 eV, 24 k-points: 47.8 min on 16 virtual CPU cores (AMD EPYC)
VASP, r²SCAN-L, NMR shieldings, BaTiO3, 5 atoms, 600 eV, 540 k-points: 16.0 min on 16 virtual CPU cores (AMD EPYC)
VASP, r²SCAN-L, NMR shieldings, BaTiO3, 5 atoms, 600 eV, 300 k-points: 9.3 min on 16 virtual CPU cores (AMD EPYC)
```

## Core-level photoemission of Ba12Zr2Ti2Si3Ge3Pb2O36, polymorph F1

A core electron's binding energy is the cost of taking it out, and has two parts. The first is the depth of its level in the ground state, which follows the electrostatic potential at the atom. The second is the energy that the other electrons gain as they screen the hole. The second's change between crystals can outweigh the first's, so both are calculated. What the hole adds to the depth is E(hole) − E(ground) + the level in that supercell + the images' correction, or in a metal less the Fermi level in place of that correction. Softer PAW files move the zero of all levels, so a supercell's level differs from that in the crystal's own cell.

The depths come from the crystal's own cell, in r²SCAN at a cutoff of 500 eV, on the structure that r²SCAN+rVV10 relaxed. They are repeated in LAK, a meta-GGA of another design, for an error bar. A level includes exchange and correlation, and feels the potential over its own shell, so its shifts differ from shell to shell, and from those of the electrostatic potential at the core. The holes are made one at a time in supercells, in the same functional at 450 eV with the atoms held, and with softer PAW files for the atoms that only screen. They are made on sites that are picked to differ in depth and in neighbours, and each other site takes the screening of the one that is most like it in both.

Every energy with a hole holds a constant of that atom's PAW file, so the sums below aren't binding energies, and only their differences between crystals or sites have meaning. Each crystal's energies are counted from its own valence top, or from its Fermi level if it has no gap. A spectrometer counts from the Fermi level, whose place in a gap depends on the sample, so a measurement would shift all of one insulator's lines together, and their spacings are the safer test. Spin–orbit partners, multiplets and satellites aren't calculated.

Ordering of polymorph F1: F1-1, P1, 60 atoms, standing for orderings with 100% of the polymorph's weight at 300 K.

For reference, Ba2ZrPbO6, BaGeO3, BaSiO3 and BaTiO3 are relaxed in the same way and put through the same calculation. They made up the lowest mixture of competing phases at 0 K in the learned potential of the structure search. DFT may favour another mixture, so a sample that split could hold other phases, with other spectra.

### Ba12Zr2Ti2Si3Ge3Pb2O36, polymorph F1, ordering F1-1

Within 0.02 Å its space group is P1, and its cell of 60 atoms has these vectors in Å, which fix x, y and z: a₁ = (10.0231, -0.0142, 0.0021); a₂ = (3.2452, 9.6208, -0.0032); a₃ = (1.6236, 4.7528, 8.9498). Each atom's number in VASP's tables for this cell (a supercell has its own), its site and its fractional coordinates are:

(This output is printed above, under “Field gradients at the nuclei of Ba12Zr2Ti2Si3Ge3Pb2O36, polymorph F1”.)

(This table is printed above, under “NMR shieldings of Ba12Zr2Ti2Si3Ge3Pb2O36, polymorph F1”.)

The ground state in r²SCAN, on a 3×3×3 mesh, where the highest filled level is at 4.3703 and the lowest empty one at 7.0595 eV. Its core levels, by atom, are:

```
       N       E                     dE             d eps       ncg     rms          rms(c)
DAV:   9    -0.981559823387E+03   -0.40075E-05   -0.28070E-05  6632   0.403E-02
   1 F= -.98155982E+03 E0= -.98155982E+03  d E =-.232313E-97

the core state eigenenergies are
   1-  1s   -511.9843
   2-  1s   -512.6329
   3-  1s   -511.7102
   4-  1s   -512.7693
   5-  1s   -512.1861
   6-  1s   -512.5235
   7-  1s   -511.9787
   8-  1s   -512.0526
   9-  1s   -511.5666
  10-  1s   -512.6352
  11-  1s   -511.4750
  12-  1s   -512.5474
  13-  1s   -512.6943
  14-  1s   -512.7883
  15-  1s   -512.4277
  16-  1s   -512.5109
  17-  1s   -512.7441
  18-  1s   -512.7019
  19-  1s   -512.6298
  20-  1s   -511.9943
  21-  1s   -512.7287
  22-  1s   -511.7280
  23-  1s   -512.4821
  24-  1s   -512.0982
  25-  1s   -512.5008
  26-  1s   -512.0474
  27-  1s   -512.7290
  28-  1s   -511.7211
  29-  1s   -512.6160
  30-  1s   -511.9710
  31-  1s   -512.7216
  32-  1s   -512.7089
  33-  1s   -512.4797
  34-  1s   -512.4507
  35-  1s   -512.7073
  36-  1s   -512.7325
  37-  1s  -1800.8804  2s   -135.5031  2p    -91.1620
  38-  1s  -1801.0180  2s   -135.5951  2p    -91.2560
  39-  1s  -1800.8209  2s   -135.4546  2p    -91.1130
  40-  1s  -4902.7946  2s   -540.3892  2p   -448.2598
  41-  1s  -4902.7018  2s   -540.3030  2p   -448.1729
  42-  1s -11017.5641  2s  -1382.9066  2p  -1211.1561  3s   -167.1619  3p   -113.5244
       3d    -25.1517
  43-  1s -11017.4941  2s  -1382.8416  2p  -1211.0902  3s   -167.1135  3p   -113.4767
       3d    -25.1072
  44-  1s -11017.6522  2s  -1382.9842  2p  -1211.2356  3s   -167.2038  3p   -113.5647
       3d    -25.1853
  45-  1s -17901.8344  2s  -2490.3453  2p  -2224.7672  3s   -407.9177  3p   -320.1166
       3d   -175.7002
  46-  1s -17901.8392  2s  -2490.3497  2p  -2224.7718  3s   -407.9196  3p   -320.1184
       3d   -175.7022
  47-  1s -37373.2787  2s  -5925.6897  2p  -5319.1422  3s  -1252.9377  3p  -1057.3204
       3d   -773.5888  4s   -241.0517  4p   -177.3435  4d    -84.3157
  48-  1s -37373.1562  2s  -5925.5739  2p  -5319.0253  3s  -1252.8369  3p  -1057.2195
       3d   -773.4862  4s   -240.9781  4p   -177.2727  4d    -84.2508
  49-  1s -37373.2591  2s  -5925.6705  2p  -5319.1230  3s  -1252.9183  3p  -1057.3011
       3d   -773.5695  4s   -241.0318  4p   -177.3235  4d    -84.2955
  50-  1s -37373.2033  2s  -5925.6197  2p  -5319.0713  3s  -1252.8800  3p  -1057.2627
       3d   -773.5296  4s   -241.0164  4p   -177.3104  4d    -84.2874
  51-  1s -37373.2967  2s  -5925.7109  2p  -5319.1628  3s  -1252.9667  3p  -1057.3493
       3d   -773.6168  4s   -241.0951  4p   -177.3884  4d    -84.3637
  52-  1s -37373.2259  2s  -5925.6409  2p  -5319.0927  3s  -1252.8986  3p  -1057.2812
       3d   -773.5485  4s   -241.0305  4p   -177.3242  4d    -84.3003
  53-  1s -37373.1887  2s  -5925.6057  2p  -5319.0572  3s  -1252.8671  3p  -1057.2497
       3d   -773.5166  4s   -241.0052  4p   -177.2995  4d    -84.2769
  54-  1s -37373.2560  2s  -5925.6675  2p  -5319.1199  3s  -1252.9161  3p  -1057.2989
       3d   -773.5672  4s   -241.0310  4p   -177.3229  4d    -84.2953
  55-  1s -37373.1232  2s  -5925.5413  2p  -5318.9926  3s  -1252.8051  3p  -1057.1877
       3d   -773.4543  4s   -240.9477  4p   -177.2423  4d    -84.2207
  56-  1s -37373.2919  2s  -5925.7026  2p  -5319.1552  3s  -1252.9493  3p  -1057.3321
       3d   -773.6006  4s   -241.0609  4p   -177.3525  4d    -84.3241
  57-  1s -37373.2686  2s  -5925.6837  2p  -5319.1354  3s  -1252.9415  3p  -1057.3242
       3d   -773.5914  4s   -241.0736  4p   -177.3673  4d    -84.3433
  58-  1s -37373.2151  2s  -5925.6308  2p  -5319.0824  3s  -1252.8897  3p  -1057.2723
       3d   -773.5395  4s   -241.0237  4p   -177.3175  4d    -84.2941
  59-  1s -88305.1298  2s -15830.3296  2p -13585.1006  3s  -3813.3260  3p  -3167.8872
       3d  -2511.7279  4s   -868.1226  4p   -655.5295  4d   -409.3043  4f   -137.4421
       5p    -82.1972  5p    -82.1972
  60-  1s -88305.1231  2s -15830.3236  2p -13585.0946  3s  -3813.3202  3p  -3167.8814
       3d  -2511.7221  4s   -868.1171  4p   -655.5240  4d   -409.2989  4f   -137.4367
       5p    -82.1923  5p    -82.1923
```

The ground state in LAK, on a 3×3×3 mesh, where the highest filled level is at 4.5680 and the lowest empty one at 7.4358 eV. Its core levels, by atom, are:

```
       N       E                     dE             d eps       ncg     rms          rms(c)
DAV:  12     0.238725741495E+03   -0.17239E-05   -0.70493E-06  6272   0.228E-02
   1 F= 0.23872574E+03 E0= 0.23872574E+03  d E =-.611195-109

the core state eigenenergies are
   1-  1s   -512.3948
   2-  1s   -513.0563
   3-  1s   -512.1686
   4-  1s   -513.1939
   5-  1s   -512.6048
   6-  1s   -512.9513
   7-  1s   -512.3944
   8-  1s   -512.5151
   9-  1s   -512.0141
  10-  1s   -513.0958
  11-  1s   -511.9343
  12-  1s   -512.9998
  13-  1s   -513.1002
  14-  1s   -513.2360
  15-  1s   -512.8201
  16-  1s   -512.9067
  17-  1s   -513.1873
  18-  1s   -513.1040
  19-  1s   -513.0488
  20-  1s   -512.4018
  21-  1s   -513.1558
  22-  1s   -512.1899
  23-  1s   -512.9083
  24-  1s   -512.5126
  25-  1s   -512.9272
  26-  1s   -512.4532
  27-  1s   -513.1578
  28-  1s   -512.1749
  29-  1s   -513.0352
  30-  1s   -512.3846
  31-  1s   -513.1698
  32-  1s   -513.1118
  33-  1s   -512.8736
  34-  1s   -512.8425
  35-  1s   -513.1130
  36-  1s   -513.1719
  37-  1s  -1803.6830  2s   -137.4887  2p    -92.7908
  38-  1s  -1803.8224  2s   -137.5875  2p    -92.8908
  39-  1s  -1803.6184  2s   -137.4347  2p    -92.7364
  40-  1s  -4910.8886  2s   -544.1162  2p   -452.3292
  41-  1s  -4910.7912  2s   -544.0246  2p   -452.2371
  42-  1s -11030.4513  2s  -1389.2558  2p  -1218.2591  3s   -170.1684  3p   -116.1881
       3d    -26.8977
  43-  1s -11030.3777  2s  -1389.1872  2p  -1218.1895  3s   -170.1161  3p   -116.1366
       3d    -26.8494
  44-  1s -11030.5441  2s  -1389.3383  2p  -1218.3435  3s   -170.2153  3p   -116.2335
       3d    -26.9369
  45-  1s -17919.9192  2s  -2500.0487  2p  -2235.4360  3s   -412.3595  3p   -324.3862
       3d   -179.6288
  46-  1s -17919.9241  2s  -2500.0536  2p  -2235.4410  3s   -412.3625  3p   -324.3892
       3d   -179.6319
  47-  1s -37399.3102  2s  -5940.5983  2p  -5335.2574  3s  -1258.8370  3p  -1063.4491
       3d   -780.6289  4s   -244.1739  4p   -180.3568  4d    -86.8662
  48-  1s -37399.1930  2s  -5940.4899  2p  -5335.1476  3s  -1258.7461  3p  -1063.3581
       3d   -780.5360  4s   -244.1141  4p   -180.2998  4d    -86.8153
  49-  1s -37399.2894  2s  -5940.5778  2p  -5335.2370  3s  -1258.8163  3p  -1063.4284
       3d   -780.6082  4s   -244.1525  4p   -180.3353  4d    -86.8447
  50-  1s -37399.2409  2s  -5940.5361  2p  -5335.1941  3s  -1258.7893  3p  -1063.4013
       3d   -780.5795  4s   -244.1518  4p   -180.3369  4d    -86.8514
  51-  1s -37399.3381  2s  -5940.6307  2p  -5335.2891  3s  -1258.8789  3p  -1063.4909
       3d   -780.6696  4s   -244.2327  4p   -180.4170  4d    -86.9298
  52-  1s -37399.2655  2s  -5940.5591  2p  -5335.2173  3s  -1258.8094  3p  -1063.4214
       3d   -780.5999  4s   -244.1671  4p   -180.3519  4d    -86.8653
  53-  1s -37399.2290  2s  -5940.5249  2p  -5335.1828  3s  -1258.7794  3p  -1063.3914
       3d   -780.5695  4s   -244.1441  4p   -180.3294  4d    -86.8443
  54-  1s -37399.2874  2s  -5940.5760  2p  -5335.2351  3s  -1258.8155  3p  -1063.4275
       3d   -780.6073  4s   -244.1533  4p   -180.3363  4d    -86.8460
  55-  1s -37399.1584  2s  -5940.4558  2p  -5335.1134  3s  -1258.7130  3p  -1063.3250
       3d   -780.5028  4s   -244.0826  4p   -180.2684  4d    -86.7842
  56-  1s -37399.3240  2s  -5940.6116  2p  -5335.2708  3s  -1258.8489  3p  -1063.4610
       3d   -780.6409  4s   -244.1831  4p   -180.3657  4d    -86.8747
  57-  1s -37399.3135  2s  -5940.6072  2p  -5335.2654  3s  -1258.8578  3p  -1063.4698
       3d   -780.6483  4s   -244.2158  4p   -180.4006  4d    -86.9141
  58-  1s -37399.2579  2s  -5940.5523  2p  -5335.2104  3s  -1258.8041  3p  -1063.4162
       3d   -780.5945  4s   -244.1643  4p   -180.3493  4d    -86.8632
  59-  1s -88339.6528  2s -15852.6032  2p -13609.6129  3s  -3823.4271  3p  -3178.5860
       3d  -2523.7613  4s   -872.8779  4p   -660.2171  4d   -414.1039  4f   -141.7687
       5p    -83.7857  5p    -83.7857
  60-  1s -88339.6434  2s -15852.5946  2p -13609.6043  3s  -3823.4187  3p  -3178.5777
       3d  -2523.7529  4s   -872.8700  4p   -660.2093  4d   -414.0962  4f   -141.7610
       5p    -83.7784  5p    -83.7784
```

A level's depth is the highest filled level less its own energy:

| Site | Shell | Depth in r²SCAN (eV) | Depth in LAK (eV) |
| --- | --- | --- | --- |
| O1 | 1s | 516.355 | 516.963 |
| O2 | 1s | 517.003 | 517.624 |
| O3 | 1s | 516.081 | 516.737 |
| O4 | 1s | 517.140 | 517.762 |
| O5 | 1s | 516.556 | 517.173 |
| O6 | 1s | 516.894 | 517.519 |
| O7 | 1s | 516.349 | 516.962 |
| O8 | 1s | 516.423 | 517.083 |
| O9 | 1s | 515.937 | 516.582 |
| O10 | 1s | 517.006 | 517.664 |
| O11 | 1s | 515.845 | 516.502 |
| O12 | 1s | 516.918 | 517.568 |
| O13 | 1s | 517.065 | 517.668 |
| O14 | 1s | 517.159 | 517.804 |
| O15 | 1s | 516.798 | 517.388 |
| O16 | 1s | 516.881 | 517.475 |
| O17 | 1s | 517.114 | 517.755 |
| O18 | 1s | 517.072 | 517.672 |
| O19 | 1s | 517.000 | 517.617 |
| O20 | 1s | 516.365 | 516.970 |
| O21 | 1s | 517.099 | 517.724 |
| O22 | 1s | 516.098 | 516.758 |
| O23 | 1s | 516.852 | 517.476 |
| O24 | 1s | 516.469 | 517.081 |
| O25 | 1s | 516.871 | 517.495 |
| O26 | 1s | 516.418 | 517.021 |
| O27 | 1s | 517.099 | 517.726 |
| O28 | 1s | 516.091 | 516.743 |
| O29 | 1s | 516.986 | 517.603 |
| O30 | 1s | 516.341 | 516.953 |
| O31 | 1s | 517.092 | 517.738 |
| O32 | 1s | 517.079 | 517.680 |
| O33 | 1s | 516.850 | 517.442 |
| O34 | 1s | 516.821 | 517.410 |
| O35 | 1s | 517.078 | 517.681 |
| O36 | 1s | 517.103 | 517.740 |
| Si1 | 2p | 95.532 | 97.359 |
| Si2 | 2p | 95.626 | 97.459 |
| Si3 | 2p | 95.483 | 97.304 |
| Ti1 | 2p | 452.630 | 456.897 |
| Ti2 | 2p | 452.543 | 456.805 |
| Ge1 | 3d | 29.522 | 31.466 |
| Ge2 | 3d | 29.477 | 31.417 |
| Ge3 | 3d | 29.556 | 31.505 |
| Zr1 | 3d | 180.070 | 184.197 |
| Zr2 | 3d | 180.072 | 184.200 |
| Ba1 | 3d | 777.959 | 785.197 |
| Ba2 | 3d | 777.857 | 785.104 |
| Ba3 | 3d | 777.940 | 785.176 |
| Ba4 | 3d | 777.900 | 785.148 |
| Ba5 | 3d | 777.987 | 785.238 |
| Ba6 | 3d | 777.919 | 785.168 |
| Ba7 | 3d | 777.887 | 785.137 |
| Ba8 | 3d | 777.938 | 785.175 |
| Ba9 | 3d | 777.825 | 785.071 |
| Ba10 | 3d | 777.971 | 785.209 |
| Ba11 | 3d | 777.962 | 785.216 |
| Ba12 | 3d | 777.910 | 785.163 |
| Pb1 | 4f | 141.812 | 146.337 |
| Pb2 | 4f | 141.807 | 146.329 |

Its holes are made in a supercell of 60 atoms, in which a hole's images lie at least 10.0 Å away. The electron leaves the cell, whose charge a uniform background cancels.

The charge's images are screened by the electrons' permittivity, which r²SCAN gives, for independent particles and at zero frequency, as:

```
  frequency dependent      REAL DIELECTRIC FUNCTION (independent particle, no local field effects) density-density
     E(ev)        X           Y           Z
  ------------------------------------------------
    0.000000    4.146679    4.170509    4.113895
```

Only the diagonal is shown and used.

With it, Ewald's sum for a point charge in this supercell gives 0.524 eV, which the images have taken off the hole's energy and is added back.

A hole in O2's 1s shell, on a 2×2×2 mesh. The settings with the hole are below, and then the last cycles without it and with it.

```
ENCUT = 450
LREAL = Auto
NBANDS = 215
ISMEAR = 0
SIGMA = 0.03
METAGGA = R2SCAN
ICORELEVEL = 2
CLNT = 1
CLN = 1
CLL = 0
CLZ = 1
NELECT = 412.0

       N       E                     dE             d eps       ncg     rms          rms(c)
DAV:   7    -0.955737186695E+03   -0.10713E-03   -0.32736E-03  4264   0.151E-01    0.669E-02
DAV:   8    -0.955737182948E+03    0.37467E-05   -0.27239E-04  2776   0.519E-02
   1 F= -.95573718E+03 E0= -.95573718E+03  d E =-.927587E-12
the core state eigenenergies are
   1-  1s   -514.6457

       N       E                     dE             d eps       ncg     rms          rms(c)
DAV:  12    -0.108654212890E+04   -0.25631E-04   -0.10339E-03  3856   0.100E-01    0.677E-02
DAV:  13    -0.108654211420E+04    0.14698E-04   -0.26888E-04  2776   0.655E-02
   1 F= -.10865421E+04 E0= -.10865421E+04  d E =-.717113E-11
```

VASP's list of core levels for the supercell without the hole has it at -514.6457 eV. So the hole adds (-1086.542) − (-955.737) + (-514.646) + 0.524 = -644.926 eV to the level's depth.

A hole in O10's 1s shell, on a 2×2×2 mesh. The settings with the hole are below, and then the last cycles without it and with it.

```
ENCUT = 450
LREAL = Auto
NBANDS = 215
ISMEAR = 0
SIGMA = 0.03
METAGGA = R2SCAN
ICORELEVEL = 2
CLNT = 1
CLN = 1
CLL = 0
CLZ = 1
NELECT = 412.0

       N       E                     dE             d eps       ncg     rms          rms(c)
DAV:   7    -0.955738915267E+03   -0.11400E-03   -0.33094E-03  4168   0.149E-01    0.684E-02
DAV:   8    -0.955738904199E+03    0.11068E-04   -0.29103E-04  2840   0.529E-02
   1 F= -.95573890E+03 E0= -.95573890E+03  d E =-.359878E-13
the core state eigenenergies are
   1-  1s   -514.6510

       N       E                     dE             d eps       ncg     rms          rms(c)
DAV:  12    -0.108622024440E+04    0.18906E-04   -0.27842E-03  4472   0.175E-01    0.529E-02
DAV:  13    -0.108622028073E+04   -0.36323E-04   -0.44745E-04  3544   0.739E-02
   1 F= -.10862203E+04 E0= -.10862203E+04  d E =-.312186E-19
```

VASP's list of core levels for the supercell without the hole has it at -514.6510 eV. So the hole adds (-1086.220) − (-955.739) + (-514.651) + 0.524 = -644.608 eV to the level's depth.

A hole in O11's 1s shell, on a 2×2×2 mesh. The settings with the hole are below, and then the last cycles without it and with it.

```
ENCUT = 450
LREAL = Auto
NBANDS = 215
ISMEAR = 0
SIGMA = 0.03
METAGGA = R2SCAN
ICORELEVEL = 2
CLNT = 1
CLN = 1
CLL = 0
CLZ = 1
NELECT = 412.0

       N       E                     dE             d eps       ncg     rms          rms(c)
DAV:   7    -0.955755108084E+03   -0.10342E-03   -0.29713E-03  4248   0.141E-01    0.682E-02
DAV:   8    -0.955755102513E+03    0.55709E-05   -0.26510E-04  2856   0.505E-02
   1 F= -.95575510E+03 E0= -.95575510E+03  d E =-.219659E-16
the core state eigenenergies are
   1-  1s   -513.4791

       N       E                     dE             d eps       ncg     rms          rms(c)
DAV:  12    -0.108732228524E+04   -0.16476E-03   -0.93367E-04  3832   0.104E-01    0.420E-02
DAV:  13    -0.108732229785E+04   -0.12616E-04   -0.44233E-04  3312   0.593E-02
   1 F= -.10873223E+04 E0= -.10873223E+04  d E =-.230352E-12
```

VASP's list of core levels for the supercell without the hole has it at -513.4791 eV. So the hole adds (-1087.322) − (-955.755) + (-513.479) + 0.524 = -644.522 eV to the level's depth.

A hole in O14's 1s shell, on a 2×2×2 mesh. The settings with the hole are below, and then the last cycles without it and with it.

```
ENCUT = 450
LREAL = Auto
NBANDS = 215
ISMEAR = 0
SIGMA = 0.03
METAGGA = R2SCAN
ICORELEVEL = 2
CLNT = 1
CLN = 1
CLL = 0
CLZ = 1
NELECT = 412.0

       N       E                     dE             d eps       ncg     rms          rms(c)
DAV:   7    -0.955741081247E+03   -0.96935E-04   -0.30505E-03  4232   0.144E-01    0.674E-02
DAV:   8    -0.955741068615E+03    0.12632E-04   -0.27676E-04  2840   0.516E-02
   1 F= -.95574107E+03 E0= -.95574107E+03  d E =-.329800E-12
the core state eigenenergies are
   1-  1s   -514.7914

       N       E                     dE             d eps       ncg     rms          rms(c)
DAV:  13    -0.108625498249E+04    0.76357E-04   -0.60976E-04  3648   0.876E-02    0.408E-02
DAV:  14    -0.108625501938E+04   -0.36894E-04   -0.11224E-04  2272   0.412E-02
   1 F= -.10862550E+04 E0= -.10862550E+04  d E =-.203743E-43
```

VASP's list of core levels for the supercell without the hole has it at -514.7914 eV. So the hole adds (-1086.255) − (-955.741) + (-514.791) + 0.524 = -644.781 eV to the level's depth.

A hole in O16's 1s shell, on a 2×2×2 mesh. The settings with the hole are below, and then the last cycles without it and with it.

```
ENCUT = 450
LREAL = Auto
NBANDS = 215
ISMEAR = 0
SIGMA = 0.03
METAGGA = R2SCAN
ICORELEVEL = 2
CLNT = 1
CLN = 1
CLL = 0
CLZ = 1
NELECT = 412.0

       N       E                     dE             d eps       ncg     rms          rms(c)
DAV:   7    -0.955734455467E+03   -0.78241E-04   -0.28702E-03  4224   0.137E-01    0.647E-02
DAV:   8    -0.955734468419E+03   -0.12952E-04   -0.25450E-04  2832   0.537E-02
   1 F= -.95573447E+03 E0= -.95573447E+03  d E =-.557327E-47
the core state eigenenergies are
   1-  1s   -514.5077

       N       E                     dE             d eps       ncg     rms          rms(c)
DAV:  13    -0.108719797672E+04    0.16073E-03   -0.19601E-03  3736   0.124E-01    0.669E-02
DAV:  14    -0.108719801354E+04   -0.36816E-04   -0.46011E-04  3392   0.667E-02
   1 F= -.10871980E+04 E0= -.10871980E+04  d E =-.174142E-11
```

VASP's list of core levels for the supercell without the hole has it at -514.5077 eV. So the hole adds (-1087.198) − (-955.734) + (-514.508) + 0.524 = -645.447 eV to the level's depth.

A hole in O18's 1s shell, on a 2×2×2 mesh. The settings with the hole are below, and then the last cycles without it and with it.

```
ENCUT = 450
LREAL = Auto
NBANDS = 215
ISMEAR = 0
SIGMA = 0.03
METAGGA = R2SCAN
ICORELEVEL = 2
CLNT = 1
CLN = 1
CLL = 0
CLZ = 1
NELECT = 412.0

       N       E                     dE             d eps       ncg     rms          rms(c)
DAV:   7    -0.955735922161E+03   -0.11765E-03   -0.32754E-03  4160   0.147E-01    0.677E-02
DAV:   8    -0.955735912499E+03    0.96622E-05   -0.28961E-04  2824   0.531E-02
   1 F= -.95573591E+03 E0= -.95573591E+03  d E =-.654812E-14
the core state eigenenergies are
   1-  1s   -514.6949

       N       E                     dE             d eps       ncg     rms          rms(c)
DAV:  12    -0.108696970087E+04   -0.11901E-03   -0.13234E-03  4608   0.139E-01    0.970E-02
DAV:  13    -0.108696969031E+04    0.10555E-04   -0.48929E-04  3344   0.558E-02
   1 F= -.10869697E+04 E0= -.10869697E+04  d E =-.430557E-31
```

VASP's list of core levels for the supercell without the hole has it at -514.6949 eV. So the hole adds (-1086.970) − (-955.736) + (-514.695) + 0.524 = -645.405 eV to the level's depth.

A hole in O20's 1s shell, on a 2×2×2 mesh. The settings with the hole are below, and then the last cycles without it and with it.

```
ENCUT = 450
LREAL = Auto
NBANDS = 215
ISMEAR = 0
SIGMA = 0.03
METAGGA = R2SCAN
ICORELEVEL = 2
CLNT = 1
CLN = 1
CLL = 0
CLZ = 1
NELECT = 412.0

       N       E                     dE             d eps       ncg     rms          rms(c)
DAV:   7    -0.955751133323E+03   -0.10958E-03   -0.30905E-03  4248   0.145E-01    0.669E-02
DAV:   8    -0.955751132576E+03    0.74706E-06   -0.25476E-04  2792   0.502E-02
   1 F= -.95575113E+03 E0= -.95575113E+03  d E =-.306019E-46
the core state eigenenergies are
   1-  1s   -513.9929

       N       E                     dE             d eps       ncg     rms          rms(c)
DAV:  13    -0.108721090506E+04   -0.27067E-04   -0.80156E-04  3792   0.742E-02    0.483E-02
DAV:  14    -0.108721089527E+04    0.97869E-05   -0.12794E-04  2264   0.405E-02
   1 F= -.10872109E+04 E0= -.10872109E+04  d E =-.366160E-11
```

VASP's list of core levels for the supercell without the hole has it at -513.9929 eV. So the hole adds (-1087.211) − (-955.751) + (-513.993) + 0.524 = -644.929 eV to the level's depth.

A hole in O24's 1s shell, on a 2×2×2 mesh. The settings with the hole are below, and then the last cycles without it and with it.

```
ENCUT = 450
LREAL = Auto
NBANDS = 215
ISMEAR = 0
SIGMA = 0.03
METAGGA = R2SCAN
ICORELEVEL = 2
CLNT = 1
CLN = 1
CLL = 0
CLZ = 1
NELECT = 412.0

       N       E                     dE             d eps       ncg     rms          rms(c)
DAV:   7    -0.955741463356E+03   -0.21444E-04   -0.21032E-03  4216   0.125E-01    0.681E-02
DAV:   8    -0.955741502603E+03   -0.39247E-04   -0.32810E-04  3240   0.559E-02
   1 F= -.95574150E+03 E0= -.95574150E+03  d E =-.168092E-44
the core state eigenenergies are
   1-  1s   -514.1120

       N       E                     dE             d eps       ncg     rms          rms(c)
DAV:  15    -0.108747579933E+04    0.16288E-04   -0.78333E-04  3632   0.870E-02    0.356E-02
DAV:  16    -0.108747581042E+04   -0.11093E-04   -0.17472E-04  2656   0.385E-02
   1 F= -.10874758E+04 E0= -.10874758E+04  d E =-.207242E-14
```

VASP's list of core levels for the supercell without the hole has it at -514.1120 eV. So the hole adds (-1087.476) − (-955.742) + (-514.112) + 0.524 = -645.322 eV to the level's depth.

A hole in Si2's 2p shell, on a 2×2×2 mesh. The settings with the hole are below, and then the last cycles without it and with it.

```
ENCUT = 450
LREAL = Auto
NBANDS = 215
ISMEAR = 0
SIGMA = 0.03
METAGGA = R2SCAN
ICORELEVEL = 2
CLNT = 2
CLN = 2
CLL = 1
CLZ = 1
NELECT = 412.0

       N       E                     dE             d eps       ncg     rms          rms(c)
DAV:   7    -0.955741538064E+03   -0.10761E-03   -0.31407E-03  4176   0.139E-01    0.676E-02
DAV:   8    -0.955741546898E+03   -0.88347E-05   -0.27668E-04  2968   0.512E-02
   1 F= -.95574155E+03 E0= -.95574155E+03  d E =-.265048E-13
the core state eigenenergies are
  37-  1s  -1802.9421  2s   -137.5246  2p    -93.1852

       N       E                     dE             d eps       ncg     rms          rms(c)
DAV:  12    -0.976034383776E+03   -0.76075E-04   -0.10079E-03  3088   0.866E-02    0.652E-02
DAV:  13    -0.976034406945E+03   -0.23169E-04   -0.25286E-04  2920   0.543E-02
   1 F= -.97603441E+03 E0= -.97603441E+03  d E =-.603174E-45
```

VASP's list of core levels for the supercell without the hole has it at -93.1852 eV. So the hole adds (-976.034) − (-955.742) + (-93.185) + 0.524 = -112.954 eV to the level's depth.

A hole in Si3's 2p shell, on a 2×2×2 mesh. The settings with the hole are below, and then the last cycles without it and with it.

```
ENCUT = 450
LREAL = Auto
NBANDS = 215
ISMEAR = 0
SIGMA = 0.03
METAGGA = R2SCAN
ICORELEVEL = 2
CLNT = 2
CLN = 2
CLL = 1
CLZ = 1
NELECT = 412.0

       N       E                     dE             d eps       ncg     rms          rms(c)
DAV:   7    -0.955741391388E+03   -0.15006E-03   -0.35490E-03  4016   0.145E-01    0.721E-02
DAV:   8    -0.955741376387E+03    0.15002E-04   -0.33712E-04  2944   0.546E-02
   1 F= -.95574138E+03 E0= -.95574138E+03  d E =-.308824E-11
the core state eigenenergies are
  37-  1s  -1802.7440  2s   -137.3840  2p    -93.0422

       N       E                     dE             d eps       ncg     rms          rms(c)
DAV:  14    -0.976231332783E+03    0.14524E-03   -0.53494E-04  3536   0.841E-02    0.398E-02
DAV:  15    -0.976231354796E+03   -0.22013E-04   -0.53580E-04  3144   0.566E-02
   1 F= -.97623135E+03 E0= -.97623135E+03  d E =-.113175E-12
```

VASP's list of core levels for the supercell without the hole has it at -93.0422 eV. So the hole adds (-976.231) − (-955.741) + (-93.042) + 0.524 = -113.008 eV to the level's depth.

A hole in Ti1's 2p shell, on a 2×2×2 mesh. The settings with the hole are below, and then the last cycles without it and with it.

```
ENCUT = 450
LREAL = Auto
NBANDS = 216
ISMEAR = 0
SIGMA = 0.03
NELECT = 414.0
METAGGA = R2SCAN
ICORELEVEL = 2
CLNT = 3
CLN = 2
CLL = 1
CLZ = 1

       N       E                     dE             d eps       ncg     rms          rms(c)
DAV:   8    -0.958163700672E+03   -0.99000E-04   -0.44751E-04  3560   0.676E-02    0.308E-02
DAV:   9    -0.958163704705E+03   -0.40334E-05   -0.46728E-05  1952   0.390E-02
   1 F= -.95816370E+03 E0= -.95816370E+03  d E =-.185982E-47
the core state eigenenergies are
  40-  1s  -4904.5982  2s   -542.2157  2p   -450.0835

       N       E                     dE             d eps       ncg     rms          rms(c)
DAV:  13    -0.120392602106E+04    0.92537E-04   -0.86702E-04  4640   0.115E-01    0.831E-02
DAV:  14    -0.120392599631E+04    0.24749E-04   -0.34010E-04  3176   0.569E-02
   1 F= -.12039260E+04 E0= -.12039260E+04  d E =-.222090E-55
```

VASP's list of core levels for the supercell without the hole has it at -450.0835 eV. So the hole adds (-1203.926) − (-958.164) + (-450.084) + 0.524 = -695.322 eV to the level's depth.

A hole in Ti2's 2p shell, on a 2×2×2 mesh. The settings with the hole are below, and then the last cycles without it and with it.

```
ENCUT = 450
LREAL = Auto
NBANDS = 216
ISMEAR = 0
SIGMA = 0.03
NELECT = 414.0
METAGGA = R2SCAN
ICORELEVEL = 2
CLNT = 3
CLN = 2
CLL = 1
CLZ = 1

       N       E                     dE             d eps       ncg     rms          rms(c)
DAV:   8    -0.958163582725E+03   -0.10595E-03   -0.50322E-04  3416   0.698E-02    0.318E-02
DAV:   9    -0.958163582548E+03    0.17651E-06   -0.54585E-05  2048   0.422E-02
   1 F= -.95816358E+03 E0= -.95816358E+03  d E =-.152038E-40
the core state eigenenergies are
  40-  1s  -4904.5018  2s   -542.1256  2p   -449.9927

       N       E                     dE             d eps       ncg     rms          rms(c)
DAV:  13    -0.120399827415E+04    0.91161E-04   -0.11519E-03  5112   0.112E-01    0.752E-02
DAV:  14    -0.120399822431E+04    0.49844E-04   -0.29958E-04  2968   0.539E-02
   1 F= -.12039982E+04 E0= -.12039982E+04  d E =-.106736E-10
```

VASP's list of core levels for the supercell without the hole has it at -449.9927 eV. So the hole adds (-1203.998) − (-958.164) + (-449.993) + 0.524 = -695.303 eV to the level's depth.

A hole in Ge1's 3d shell, on a 2×2×2 mesh. The settings with the hole are below, and then the last cycles without it and with it.

```
ENCUT = 450
LREAL = Auto
NBANDS = 215
ISMEAR = 0
SIGMA = 0.03
METAGGA = R2SCAN
ICORELEVEL = 2
CLNT = 4
CLN = 3
CLL = 2
CLZ = 1
NELECT = 412.0

       N       E                     dE             d eps       ncg     rms          rms(c)
DAV:   7    -0.955766499995E+03   -0.98546E-04   -0.28379E-03  4208   0.130E-01    0.735E-02
DAV:   8    -0.955766520010E+03   -0.20015E-04   -0.26807E-04  3016   0.512E-02
   1 F= -.95576652E+03 E0= -.95576652E+03  d E =-.961896E-45
the core state eigenenergies are
  42-  1s -11019.4615  2s  -1384.8064  2p  -1213.0555  3s   -169.0678  3p   -115.4307
       3d    -27.0593

       N       E                     dE             d eps       ncg     rms          rms(c)
DAV:  13    -0.971973453133E+03    0.97905E-05   -0.68288E-04  2984   0.510E-02    0.295E-02
DAV:  14    -0.971973440137E+03    0.12997E-04   -0.14088E-04  2336   0.273E-02
   1 F= -.97197344E+03 E0= -.97197344E+03  d E =-.246466E-18
```

VASP's list of core levels for the supercell without the hole has it at -27.0593 eV. So the hole adds (-971.973) − (-955.767) + (-27.059) + 0.524 = -42.742 eV to the level's depth.

A hole in Zr1's 3d shell, on a 2×2×2 mesh. The settings with the hole are below, and then the last cycles without it and with it.

```
ENCUT = 450
LREAL = Auto
NBANDS = 215
ISMEAR = 0
SIGMA = 0.03
METAGGA = R2SCAN
ICORELEVEL = 2
CLNT = 5
CLN = 3
CLL = 2
CLZ = 1
NELECT = 412.0

       N       E                     dE             d eps       ncg     rms          rms(c)
DAV:   7    -0.957539014306E+03   -0.40236E-04   -0.25206E-03  4152   0.135E-01    0.595E-02
DAV:   8    -0.957539023689E+03   -0.93836E-05   -0.24487E-04  2712   0.494E-02
   1 F= -.95753902E+03 E0= -.95753902E+03  d E =-.296536E-15
the core state eigenenergies are
  45-  1s -17903.6379  2s  -2492.1693  2p  -2226.5884  3s   -409.7758  3p   -321.9750
       3d   -177.5580

       N       E                     dE             d eps       ncg     rms          rms(c)
DAV:  11    -0.113298632606E+04    0.60677E-04   -0.27205E-04  3000   0.626E-02    0.745E-02
DAV:  12    -0.113298629194E+04    0.34122E-04   -0.31681E-04  3016   0.546E-02
   1 F= -.11329863E+04 E0= -.11329863E+04  d E =-.409052E-32
```

VASP's list of core levels for the supercell without the hole has it at -177.5580 eV. So the hole adds (-1132.986) − (-957.539) + (-177.558) + 0.524 = -352.481 eV to the level's depth.

The hole in Ba1 gave nothing, since the electrons didn't settle.

A hole in Ba2's 3d shell, on a 2×2×2 mesh. The settings with the hole are below, and then the last cycles without it and with it.

```
ENCUT = 450
LREAL = Auto
NBANDS = 215
ISMEAR = 0
SIGMA = 0.03
METAGGA = R2SCAN
ICORELEVEL = 2
CLNT = 6
CLN = 3
CLL = 2
CLZ = 1
NELECT = 412.0

       N       E                     dE             d eps       ncg     rms          rms(c)
DAV:   8    -0.957233843435E+03   -0.75588E-06   -0.88025E-04  3864   0.871E-02    0.363E-02
DAV:   9    -0.957233877946E+03   -0.34511E-04   -0.17921E-04  2528   0.515E-02
   1 F= -.95723388E+03 E0= -.95723388E+03  d E =-.317417E-17
the core state eigenenergies are
  47-  1s -37374.9341  2s  -5927.3515  2p  -5320.8029  3s  -1254.6140  3p  -1058.9966
       3d   -775.2633  4s   -242.7546  4p   -179.0491  4d    -86.0270

       N       E                     dE             d eps       ncg     rms          rms(c)
DAV:  34    -0.989694241434E+03    0.29297E-03   -0.41856E-04  3192   0.921E-02    0.528E-01
DAV:  35    -0.989694233240E+03    0.81936E-05   -0.90426E-05  2080   0.477E-02
   1 F= -.98969423E+03 E0= -.98969423E+03  d E =-.324784E-16
```

VASP's list of core levels for the supercell without the hole has it at -775.2633 eV. So the hole adds (-989.694) − (-957.234) + (-775.263) + 0.524 = -807.200 eV to the level's depth.

A hole in Ba4's 3d shell, on a 2×2×2 mesh. The settings with the hole are below, and then the last cycles without it and with it.

```
ENCUT = 450
LREAL = Auto
NBANDS = 215
ISMEAR = 0
SIGMA = 0.03
METAGGA = R2SCAN
ICORELEVEL = 2
CLNT = 6
CLN = 3
CLL = 2
CLZ = 1
NELECT = 412.0

       N       E                     dE             d eps       ncg     rms          rms(c)
DAV:   8    -0.957228235894E+03   -0.15800E-04   -0.87839E-04  3960   0.892E-02    0.375E-02
DAV:   9    -0.957228264516E+03   -0.28622E-04   -0.13792E-04  2344   0.482E-02
   1 F= -.95722826E+03 E0= -.95722826E+03  d E =-.131606E-47
the core state eigenenergies are
  47-  1s -37374.9807  2s  -5927.3968  2p  -5320.8484  3s  -1254.6567  3p  -1059.0393
       3d   -775.3063  4s   -242.7924  4p   -179.0864  4d    -86.0632

       N       E                     dE             d eps       ncg     rms          rms(c)
DAV: 136    -0.989637875341E+03    0.84562E-04   -0.43991E-04  3432   0.627E-02    0.188E-01
DAV: 137    -0.989637915781E+03   -0.40440E-04   -0.60329E-05  1840   0.374E-02
   1 F= -.98963792E+03 E0= -.98963792E+03  d E =-.446820E-14
```

VASP's list of core levels for the supercell without the hole has it at -775.3063 eV. So the hole adds (-989.638) − (-957.228) + (-775.306) + 0.524 = -807.192 eV to the level's depth.

A hole in Ba5's 3d shell, on a 2×2×2 mesh. The settings with the hole are below, and then the last cycles without it and with it.

```
ENCUT = 450
LREAL = Auto
NBANDS = 215
ISMEAR = 0
SIGMA = 0.03
METAGGA = R2SCAN
ICORELEVEL = 2
CLNT = 6
CLN = 3
CLL = 2
CLZ = 1
NELECT = 412.0

       N       E                     dE             d eps       ncg     rms          rms(c)
DAV:   8    -0.957222679603E+03   -0.15926E-04   -0.11128E-03  3968   0.980E-02    0.361E-02
DAV:   9    -0.957222715733E+03   -0.36130E-04   -0.19351E-04  2616   0.498E-02
   1 F= -.95722272E+03 E0= -.95722272E+03  d E =-.116669E-10
the core state eigenenergies are
  47-  1s -37375.0729  2s  -5927.4868  2p  -5320.9388  3s  -1254.7422  3p  -1059.1249
       3d   -775.3924  4s   -242.8700  4p   -179.1632  4d    -86.1384

       N       E                     dE             d eps       ncg     rms          rms(c)
DAV:  33    -0.989571280578E+03    0.14223E-03   -0.13041E-04  2032   0.680E-02    0.102E-01
DAV:  34    -0.989571284249E+03   -0.36707E-05   -0.77980E-05  1944   0.261E-02
   1 F= -.98957128E+03 E0= -.98957128E+03  d E =-.204052E-31
```

VASP's list of core levels for the supercell without the hole has it at -775.3924 eV. So the hole adds (-989.571) − (-957.223) + (-775.392) + 0.524 = -807.217 eV to the level's depth.

A hole in Ba7's 3d shell, on a 2×2×2 mesh. The settings with the hole are below, and then the last cycles without it and with it.

```
ENCUT = 450
LREAL = Auto
NBANDS = 215
ISMEAR = 0
SIGMA = 0.03
METAGGA = R2SCAN
ICORELEVEL = 2
CLNT = 6
CLN = 3
CLL = 2
CLZ = 1
NELECT = 412.0

       N       E                     dE             d eps       ncg     rms          rms(c)
DAV:   8    -0.957229428620E+03   -0.14600E-04   -0.92855E-04  3840   0.923E-02    0.371E-02
DAV:   9    -0.957229464804E+03   -0.36184E-04   -0.14789E-04  2400   0.490E-02
   1 F= -.95722946E+03 E0= -.95722946E+03  d E =-.311822E-13
the core state eigenenergies are
  47-  1s -37374.9662  2s  -5927.3828  2p  -5320.8344  3s  -1254.6437  3p  -1059.0264
       3d   -775.2933  4s   -242.7812  4p   -179.0754  4d    -86.0526

       N       E                     dE             d eps       ncg     rms          rms(c)
DAV:  98    -0.989652022311E+03    0.10202E-03   -0.95056E-04  4056   0.117E-01    0.929E-02
DAV:  99    -0.989652002256E+03    0.20055E-04   -0.17628E-04  2568   0.521E-02
   1 F= -.98965200E+03 E0= -.98965200E+03  d E =-.206642E-15
```

VASP's list of core levels for the supercell without the hole has it at -775.2933 eV. So the hole adds (-989.652) − (-957.229) + (-775.293) + 0.524 = -807.192 eV to the level's depth.

A hole in Ba8's 3d shell, on a 2×2×2 mesh. The settings with the hole are below, and then the last cycles without it and with it.

```
ENCUT = 450
LREAL = Auto
NBANDS = 215
ISMEAR = 0
SIGMA = 0.03
METAGGA = R2SCAN
ICORELEVEL = 2
CLNT = 6
CLN = 3
CLL = 2
CLZ = 1
NELECT = 412.0

       N       E                     dE             d eps       ncg     rms          rms(c)
DAV:   8    -0.957206465760E+03   -0.83570E-05   -0.10667E-03  3920   0.971E-02    0.362E-02
DAV:   9    -0.957206500539E+03   -0.34779E-04   -0.15560E-04  2416   0.483E-02
   1 F= -.95720650E+03 E0= -.95720650E+03  d E =-.544060E-12
the core state eigenenergies are
  47-  1s -37375.0312  2s  -5927.4424  2p  -5320.8949  3s  -1254.6907  3p  -1059.0735
       3d   -775.3418  4s   -242.8052  4p   -179.0971  4d    -86.0693

       N       E                     dE             d eps       ncg     rms          rms(c)
DAV:  85    -0.989522324944E+03   -0.13075E-03   -0.23329E-03  4177   0.142E-01    0.480E-01
DAV:  86    -0.989522315656E+03    0.92883E-05   -0.35565E-04  3209   0.520E-02
   1 F= -.98952232E+03 E0= -.98952232E+03  d E =-.534747E-11
```

VASP's list of core levels for the supercell without the hole has it at -775.3418 eV. So the hole adds (-989.522) − (-957.207) + (-775.342) + 0.524 = -807.133 eV to the level's depth.

A hole in Ba9's 3d shell, on a 2×2×2 mesh. The settings with the hole are below, and then the last cycles without it and with it.

```
ENCUT = 450
LREAL = Auto
NBANDS = 215
ISMEAR = 0
SIGMA = 0.03
METAGGA = R2SCAN
ICORELEVEL = 2
CLNT = 6
CLN = 3
CLL = 2
CLZ = 1
NELECT = 412.0

       N       E                     dE             d eps       ncg     rms          rms(c)
DAV:   8    -0.957234978606E+03   -0.11153E-04   -0.95675E-04  3952   0.902E-02    0.360E-02
DAV:   9    -0.957235017442E+03   -0.38836E-04   -0.18592E-04  2592   0.494E-02
   1 F= -.95723502E+03 E0= -.95723502E+03  d E =-.433227E-14
the core state eigenenergies are
  47-  1s -37374.9018  2s  -5927.3195  2p  -5320.7709  3s  -1254.5828  3p  -1058.9655
       3d   -775.2321  4s   -242.7248  4p   -179.0194  4d    -85.9976

       N       E                     dE             d eps       ncg     rms          rms(c)
DAV:  79    -0.989731893792E+03   -0.59995E-03   -0.29353E-03  4399   0.172E-01    0.168E+00
DAV:  80    -0.989731886032E+03    0.77601E-05   -0.40086E-04  3506   0.663E-02
   1 F= -.98973189E+03 E0= -.98973189E+03  d E =-.121370E-40
```

VASP's list of core levels for the supercell without the hole has it at -775.2321 eV. So the hole adds (-989.732) − (-957.235) + (-775.232) + 0.524 = -807.205 eV to the level's depth.

A hole in Ba12's 3d shell, on a 2×2×2 mesh. The settings with the hole are below, and then the last cycles without it and with it.

```
ENCUT = 450
LREAL = Auto
NBANDS = 215
ISMEAR = 0
SIGMA = 0.03
METAGGA = R2SCAN
ICORELEVEL = 2
CLNT = 6
CLN = 3
CLL = 2
CLZ = 1
NELECT = 412.0

       N       E                     dE             d eps       ncg     rms          rms(c)
DAV:   8    -0.957227109053E+03   -0.16870E-04   -0.10379E-03  3976   0.960E-02    0.393E-02
DAV:   9    -0.957227141456E+03   -0.32403E-04   -0.17843E-04  2553   0.515E-02
   1 F= -.95722714E+03 E0= -.95722714E+03  d E =-.734199E-44
the core state eigenenergies are
  47-  1s -37374.9924  2s  -5927.4076  2p  -5320.8593  3s  -1254.6660  3p  -1059.0487
       3d   -775.3158  4s   -242.7993  4p   -179.0931  4d    -86.0694

       N       E                     dE             d eps       ncg     rms          rms(c)
DAV:  46    -0.989651850627E+03    0.10534E-03   -0.69823E-05  2160   0.439E-02    0.186E-01
DAV:  47    -0.989651826427E+03    0.24201E-04   -0.59772E-05  1779   0.278E-02
   1 F= -.98965183E+03 E0= -.98965183E+03  d E =-.281197E-24
```

VASP's list of core levels for the supercell without the hole has it at -775.3158 eV. So the hole adds (-989.652) − (-957.227) + (-775.316) + 0.524 = -807.216 eV to the level's depth.

A hole in Pb2's 4f shell, on a 2×2×2 mesh. The settings with the hole are below, and then the last cycles without it and with it.

```
ENCUT = 450
LREAL = Auto
NBANDS = 221
ISMEAR = 0
SIGMA = 0.03
NELECT = 424.0
METAGGA = R2SCAN
ICORELEVEL = 2
CLNT = 7
CLN = 4
CLL = 3
CLZ = 1

       N       E                     dE             d eps       ncg     rms          rms(c)
DAV:   8    -0.955366627496E+03   -0.42474E-04   -0.88676E-04  3624   0.849E-02    0.362E-02
DAV:   9    -0.955366638723E+03   -0.11228E-04   -0.99632E-05  2255   0.451E-02
   1 F= -.95536664E+03 E0= -.95536664E+03  d E =-.493432E-33
the core state eigenenergies are
  59-  1s -88307.0502  2s -15832.2542  2p -13587.0249  3s  -3815.2550  3p  -3169.8163
       3d  -2513.6566  4s   -870.0584  4p   -657.4660  4d   -411.2415  4f   -139.3798
       5p    -84.1444  5p    -84.1444

       N       E                     dE             d eps       ncg     rms          rms(c)
DAV:  11    -0.122796554196E+04    0.14765E-03   -0.91566E-04  4350   0.103E-01    0.626E-02
DAV:  12    -0.122796555439E+04   -0.12430E-04   -0.23403E-04  3000   0.633E-02
   1 F= -.12279656E+04 E0= -.12279656E+04  d E =-.551485E-38
```

VASP's list of core levels for the supercell without the hole has it at -139.3798 eV. So the hole adds (-1227.966) − (-955.367) + (-139.380) + 0.524 = -411.455 eV to the level's depth.

| Site | Depth (eV) | Hole taken from | What it adds (eV) | Sum (eV) |
| --- | --- | --- | --- | --- |
| O1 | 516.355 | O20 | -644.929 | -128.574 |
| O2 | 517.003 | O2 | -644.926 | -127.923 |
| O3 | 516.081 | O11 | -644.522 | -128.442 |
| O4 | 517.140 | O2 | -644.926 | -127.787 |
| O5 | 516.556 | O24 | -645.322 | -128.766 |
| O6 | 516.894 | O2 | -644.926 | -128.033 |
| O7 | 516.349 | O24 | -645.322 | -128.973 |
| O8 | 516.423 | O11 | -644.522 | -128.099 |
| O9 | 515.937 | O11 | -644.522 | -128.585 |
| O10 | 517.006 | O10 | -644.608 | -127.603 |
| O11 | 515.845 | O11 | -644.522 | -128.677 |
| O12 | 516.918 | O10 | -644.608 | -127.691 |
| O13 | 517.065 | O18 | -645.405 | -128.340 |
| O14 | 517.159 | O14 | -644.781 | -127.623 |
| O15 | 516.798 | O16 | -645.447 | -128.649 |
| O16 | 516.881 | O16 | -645.447 | -128.566 |
| O17 | 517.114 | O14 | -644.781 | -127.667 |
| O18 | 517.072 | O18 | -645.405 | -128.332 |
| O19 | 517.000 | O2 | -644.926 | -127.926 |
| O20 | 516.365 | O20 | -644.929 | -128.564 |
| O21 | 517.099 | O2 | -644.926 | -127.827 |
| O22 | 516.098 | O11 | -644.522 | -128.424 |
| O23 | 516.852 | O2 | -644.926 | -128.074 |
| O24 | 516.469 | O24 | -645.322 | -128.854 |
| O25 | 516.871 | O2 | -644.926 | -128.055 |
| O26 | 516.418 | O24 | -645.322 | -128.904 |
| O27 | 517.099 | O2 | -644.926 | -127.827 |
| O28 | 516.091 | O11 | -644.522 | -128.431 |
| O29 | 516.986 | O2 | -644.926 | -127.940 |
| O30 | 516.341 | O20 | -644.929 | -128.587 |
| O31 | 517.092 | O14 | -644.781 | -127.689 |
| O32 | 517.079 | O18 | -645.405 | -128.325 |
| O33 | 516.850 | O16 | -645.447 | -128.597 |
| O34 | 516.821 | O16 | -645.447 | -128.626 |
| O35 | 517.078 | O18 | -645.405 | -128.327 |
| O36 | 517.103 | O14 | -644.781 | -127.678 |
| Si1 | 95.532 | Si3 | -113.008 | -17.476 |
| Si2 | 95.626 | Si2 | -112.954 | -17.328 |
| Si3 | 95.483 | Si3 | -113.008 | -17.525 |
| Ti1 | 452.630 | Ti1 | -695.322 | -242.692 |
| Ti2 | 452.543 | Ti2 | -695.303 | -242.760 |
| Ge1 | 29.522 | Ge1 | -42.742 | -13.220 |
| Ge2 | 29.477 | Ge1 | -42.742 | -13.265 |
| Ge3 | 29.556 | Ge1 | -42.742 | -13.186 |
| Zr1 | 180.070 | Zr1 | -352.481 | -172.411 |
| Zr2 | 180.072 | Zr1 | -352.481 | -172.409 |
| Ba1 | 777.959 | Ba8 | -807.133 | -29.174 |
| Ba2 | 777.857 | Ba2 | -807.200 | -29.343 |
| Ba3 | 777.940 | Ba8 | -807.133 | -29.194 |
| Ba4 | 777.900 | Ba4 | -807.192 | -29.292 |
| Ba5 | 777.987 | Ba5 | -807.217 | -29.230 |
| Ba6 | 777.919 | Ba12 | -807.216 | -29.298 |
| Ba7 | 777.887 | Ba7 | -807.192 | -29.305 |
| Ba8 | 777.938 | Ba8 | -807.133 | -29.196 |
| Ba9 | 777.825 | Ba9 | -807.205 | -29.380 |
| Ba10 | 777.971 | Ba8 | -807.133 | -29.163 |
| Ba11 | 777.962 | Ba12 | -807.216 | -29.255 |
| Ba12 | 777.910 | Ba12 | -807.216 | -29.307 |
| Pb1 | 141.812 | Pb2 | -411.455 | -269.642 |
| Pb2 | 141.807 | Pb2 | -411.455 | -269.648 |

### Ba2ZrPbO6, a competing phase

Within 0.02 Å its space group is P-1, and its cell of 10 atoms has these vectors in Å, which fix x, y and z: a₁ = (5.9701, -0.0023, 0.0007); a₂ = (2.9673, 5.1830, 0.0021); a₃ = (2.9739, 1.7288, 4.8837). Each atom's number in VASP's tables for this cell (a supercell has its own), its site and its fractional coordinates are:

(This output is printed above, under “Field gradients at the nuclei of Ba12Zr2Ti2Si3Ge3Pb2O36, polymorph F1”.)

(This table is printed above, under “NMR shieldings of Ba12Zr2Ti2Si3Ge3Pb2O36, polymorph F1”.)

The ground state in r²SCAN, on a 5×5×5 mesh, where the highest filled level is at 4.3702 and the lowest empty one at 7.3754 eV. Its core levels, by atom, are:

```
       N       E                     dE             d eps       ncg     rms          rms(c)
DAV:   8    -0.199896196639E+03    0.43946E-06   -0.51519E-06  6484   0.245E-02
   1 F= -.19989620E+03 E0= -.19989620E+03  d E =-.628115-141

the core state eigenenergies are
   1-  1s   -512.1490
   2-  1s   -512.1527
   3-  1s   -512.1558
   4-  1s   -512.1558
   5-  1s   -512.1490
   6-  1s   -512.1527
   7-  1s -17901.1111  2s  -2489.6174  2p  -2224.0391  3s   -407.2004  3p   -319.3993
       3d   -174.9820
   8-  1s -37373.3089  2s  -5925.7208  2p  -5319.1731  3s  -1252.9718  3p  -1057.3545
       3d   -773.6225  4s   -241.0907  4p   -177.3830  4d    -84.3561
   9-  1s -37373.3089  2s  -5925.7208  2p  -5319.1731  3s  -1252.9718  3p  -1057.3545
       3d   -773.6225  4s   -241.0907  4p   -177.3830  4d    -84.3561
  10-  1s -88304.4164  2s -15829.6222  2p -13584.3927  3s  -3812.6248  3p  -3167.1861
       3d  -2511.0263  4s   -867.4306  4p   -654.8386  4d   -408.6143  4f   -136.7532
       5p    -81.5292  5p    -81.5292
```

The ground state in LAK, on a 5×5×5 mesh, where the highest filled level is at 4.5894 and the lowest empty one at 7.7925 eV. Its core levels, by atom, are:

```
       N       E                     dE             d eps       ncg     rms          rms(c)
DAV:  11     0.835510362332E+02   -0.43490E-07   -0.18719E-06  5284   0.155E-02
   1 F= 0.83551036E+02 E0= 0.83551036E+02  d E =-.160752-132

the core state eigenenergies are
   1-  1s   -512.5126
   2-  1s   -512.5159
   3-  1s   -512.5195
   4-  1s   -512.5195
   5-  1s   -512.5126
   6-  1s   -512.5159
   7-  1s -17919.1538  2s  -2499.2803  2p  -2234.6670  3s   -411.6030  3p   -323.6297
       3d   -178.8715
   8-  1s -37399.3471  2s  -5940.6368  2p  -5335.2956  3s  -1258.8797  3p  -1063.4917
       3d   -780.6710  4s   -244.2234  4p   -180.4067  4d    -86.9173
   9-  1s -37399.3471  2s  -5940.6368  2p  -5335.2956  3s  -1258.8797  3p  -1063.4917
       3d   -780.6710  4s   -244.2234  4p   -180.4067  4d    -86.9173
  10-  1s -88338.9017  2s -15851.8579  2p -13608.8672  3s  -3822.6881  3p  -3177.8471
       3d  -2523.0217  4s   -872.1481  4p   -659.4884  4d   -413.3762  4f   -141.0421
       5p    -83.0823  5p    -83.0823
```

A level's depth is the highest filled level less its own energy:

| Site | Shell | Depth in r²SCAN (eV) | Depth in LAK (eV) |
| --- | --- | --- | --- |
| O1 | 1s | 516.519 | 517.102 |
| O2 | 1s | 516.523 | 517.105 |
| O3 | 1s | 516.526 | 517.109 |
| Zr1 | 3d | 179.352 | 183.461 |
| Ba1 | 3d | 777.993 | 785.260 |
| Pb1 | 4f | 141.123 | 145.632 |

Its holes are made in a supercell of 40 atoms, in which a hole's images lie at least 8.5 Å away. The electron leaves the cell, whose charge a uniform background cancels.

The charge's images are screened by the electrons' permittivity, which r²SCAN gives, for independent particles and at zero frequency, as:

```
  frequency dependent      REAL DIELECTRIC FUNCTION (independent particle, no local field effects) density-density
     E(ev)        X           Y           Z          XY          YZ          ZX
  --------------------------------------------------------------------------------------------------------------
    0.000000    4.681261    4.707676    4.698150   -0.022122    0.000381   -0.009359
```

With it, Ewald's sum for a point charge in this supercell gives 0.520 eV, which the images have taken off the hole's energy and is added back.

A hole in O2's 1s shell, on a 3×3×2 mesh. The settings with the hole are below, and then the last cycles without it and with it.

```
ENCUT = 450
LREAL = Auto
NBANDS = 152
ISMEAR = 0
SIGMA = 0.03
METAGGA = R2SCAN
ICORELEVEL = 2
CLNT = 1
CLN = 1
CLL = 0
CLZ = 1
NELECT = 288.0

       N       E                     dE             d eps       ncg     rms          rms(c)
DAV:   7    -0.782136624750E+03   -0.69388E-04   -0.35461E-04  2936   0.568E-02    0.388E-02
DAV:   8    -0.782136635068E+03   -0.10319E-04   -0.30029E-05  1760   0.321E-02
   1 F= -.78213664E+03 E0= -.78213664E+03  d E =-.307833E-19
the core state eigenenergies are
   1-  1s   -513.7954

       N       E                     dE             d eps       ncg     rms          rms(c)
DAV:  12    -0.914302246068E+03    0.27309E-03   -0.11170E-03  3328   0.128E-01    0.643E-02
DAV:  13    -0.914302270411E+03   -0.24343E-04   -0.25128E-04  2912   0.491E-02
   1 F= -.91430227E+03 E0= -.91430227E+03  d E =-.737559E-21
```

VASP's list of core levels for the supercell without the hole has it at -513.7954 eV. So the hole adds (-914.302) − (-782.137) + (-513.795) + 0.520 = -645.441 eV to the level's depth.

A hole in O3's 1s shell, on a 3×3×2 mesh. The settings with the hole are below, and then the last cycles without it and with it.

```
ENCUT = 450
LREAL = Auto
NBANDS = 152
ISMEAR = 0
SIGMA = 0.03
METAGGA = R2SCAN
ICORELEVEL = 2
CLNT = 1
CLN = 1
CLL = 0
CLZ = 1
NELECT = 288.0

       N       E                     dE             d eps       ncg     rms          rms(c)
DAV:   7    -0.782136662423E+03   -0.58841E-04   -0.38893E-04  2944   0.576E-02    0.436E-02
DAV:   8    -0.782136671193E+03   -0.87706E-05   -0.34782E-05  1760   0.427E-02
   1 F= -.78213667E+03 E0= -.78213667E+03  d E =-.672433E-20
the core state eigenenergies are
   1-  1s   -513.7982

       N       E                     dE             d eps       ncg     rms          rms(c)
DAV:  12    -0.914299490137E+03    0.26476E-03   -0.96708E-04  3352   0.119E-01    0.632E-02
DAV:  13    -0.914299516116E+03   -0.25979E-04   -0.21246E-04  2672   0.442E-02
   1 F= -.91429952E+03 E0= -.91429952E+03  d E =-.254949E-15
```

VASP's list of core levels for the supercell without the hole has it at -513.7982 eV. So the hole adds (-914.300) − (-782.137) + (-513.798) + 0.520 = -645.441 eV to the level's depth.

A hole in Zr1's 3d shell, on a 3×3×2 mesh. The settings with the hole are below, and then the last cycles without it and with it.

```
ENCUT = 450
LREAL = Auto
NBANDS = 152
ISMEAR = 0
SIGMA = 0.03
METAGGA = R2SCAN
ICORELEVEL = 2
CLNT = 2
CLN = 3
CLL = 2
CLZ = 1
NELECT = 288.0

       N       E                     dE             d eps       ncg     rms          rms(c)
DAV:   6    -0.783941227000E+03   -0.31381E-04   -0.29916E-03  3792   0.163E-01    0.568E-02
DAV:   7    -0.783941265228E+03   -0.38228E-04   -0.18268E-04  2640   0.521E-02
   1 F= -.78394127E+03 E0= -.78394127E+03  d E =-.715300E-22
the core state eigenenergies are
  25-  1s -17902.5826  2s  -2491.1097  2p  -2225.5286  3s   -408.7275  3p   -320.9267
       3d   -176.5087

       N       E                     dE             d eps       ncg     rms          rms(c)
DAV:   9    -0.960560080219E+03   -0.15921E-03   -0.59411E-04  3328   0.842E-02    0.138E-01
DAV:  10    -0.960560117278E+03   -0.37059E-04   -0.30280E-04  2912   0.613E-02
   1 F= -.96056012E+03 E0= -.96056012E+03  d E =-.426136E-46
```

VASP's list of core levels for the supercell without the hole has it at -176.5087 eV. So the hole adds (-960.560) − (-783.941) + (-176.509) + 0.520 = -352.608 eV to the level's depth.

A hole in Ba1's 3d shell, on a 3×3×2 mesh. The settings with the hole are below, and then the last cycles without it and with it.

```
ENCUT = 450
LREAL = Auto
NBANDS = 152
ISMEAR = 0
SIGMA = 0.03
METAGGA = R2SCAN
ICORELEVEL = 2
CLNT = 3
CLN = 3
CLL = 2
CLZ = 1
NELECT = 288.0

       N       E                     dE             d eps       ncg     rms          rms(c)
DAV:   8    -0.783608011671E+03    0.48447E-04   -0.49363E-04  3392   0.708E-02    0.160E-02
DAV:   9    -0.783608027154E+03   -0.15483E-04   -0.17805E-05  1712   0.265E-02
   1 F= -.78360803E+03 E0= -.78360803E+03  d E =-.173907E-19
the core state eigenenergies are
  29-  1s -37374.6844  2s  -5927.0957  2p  -5320.5480  3s  -1254.3458  3p  -1058.7285
       3d   -774.9966  4s   -242.4634  4p   -178.7555  4d    -85.7282

       N       E                     dE             d eps       ncg     rms          rms(c)
DAV:  36    -0.816431712926E+03    0.15012E-03   -0.46922E-05  1872   0.375E-02    0.911E-02
DAV:  37    -0.816431691759E+03    0.21167E-04   -0.33205E-05  1664   0.207E-02
   1 F= -.81643169E+03 E0= -.81643169E+03  d E =-.118853E-32
```

VASP's list of core levels for the supercell without the hole has it at -774.9966 eV. So the hole adds (-816.432) − (-783.608) + (-774.997) + 0.520 = -807.300 eV to the level's depth.

A hole in Pb1's 4f shell, on a 3×3×2 mesh. The settings with the hole are below, and then the last cycles without it and with it.

```
ENCUT = 450
LREAL = Auto
NBANDS = 158
ISMEAR = 0
SIGMA = 0.03
NELECT = 300.0
METAGGA = R2SCAN
ICORELEVEL = 2
CLNT = 4
CLN = 4
CLL = 3
CLZ = 1

       N       E                     dE             d eps       ncg     rms          rms(c)
DAV:   7    -0.781762513304E+03   -0.47940E-04   -0.13122E-04  2346   0.457E-02    0.193E-02
DAV:   8    -0.781762522334E+03   -0.90299E-05   -0.23019E-05  1904   0.387E-02
   1 F= -.78176252E+03 E0= -.78176252E+03  d E =-.154414E-72
the core state eigenenergies are
  37-  1s -88306.0151  2s -15831.2242  2p -13585.9945  3s  -3814.2310  3p  -3168.7924
       3d  -2512.6321  4s   -869.0432  4p   -656.4519  4d   -410.2282  4f   -138.3676
       5p    -83.1524  5p    -83.1524

       N       E                     dE             d eps       ncg     rms          rms(c)
DAV:  11    -0.105537970813E+04    0.27087E-04   -0.13083E-03  3850   0.194E-01    0.408E-02
DAV:  12    -0.105537969300E+04    0.15131E-04   -0.33630E-04  3670   0.925E-02
   1 F= -.10553797E+04 E0= -.10553797E+04  d E =-.228916E-19
```

VASP's list of core levels for the supercell without the hole has it at -138.3676 eV. So the hole adds (-1055.380) − (-781.763) + (-138.368) + 0.520 = -411.465 eV to the level's depth.

| Site | Depth (eV) | Hole taken from | What it adds (eV) | Sum (eV) |
| --- | --- | --- | --- | --- |
| O1 | 516.519 | O2 | -645.441 | -128.922 |
| O2 | 516.523 | O2 | -645.441 | -128.918 |
| O3 | 516.526 | O3 | -645.441 | -128.915 |
| Zr1 | 179.352 | Zr1 | -352.608 | -173.255 |
| Ba1 | 777.993 | Ba1 | -807.300 | -29.308 |
| Pb1 | 141.123 | Pb1 | -411.465 | -270.341 |

### BaGeO3, a competing phase

Within 0.02 Å its space group is C2/c, and its cell of 30 atoms has these vectors in Å, which fix x, y and z: a₁ = (6.5701, -3.8030, -0.0005); a₂ = (6.5701, 3.8030, -0.0005); a₃ = (-4.2925, 0.0000, 10.8535). Each atom's number in VASP's tables for this cell (a supercell has its own), its site and its fractional coordinates are:

(This output is printed above, under “Field gradients at the nuclei of Ba12Zr2Ti2Si3Ge3Pb2O36, polymorph F1”.)

(This table is printed above, under “NMR shieldings of Ba12Zr2Ti2Si3Ge3Pb2O36, polymorph F1”.)

The ground state in r²SCAN, on a 4×4×2 mesh, where the highest filled level is at 1.2823 and the lowest empty one at 5.5681 eV. Its core levels, by atom, are:

```
       N       E                     dE             d eps       ncg     rms          rms(c)
DAV:  10    -0.432297031406E+03   -0.43497E-05   -0.42407E-06  2584   0.216E-02
   1 F= -.43229703E+03 E0= -.43229703E+03  d E =-.256112E-12

the core state eigenenergies are
   1-  1s   -514.8505
   2-  1s   -514.8660
   3-  1s   -514.8452
   4-  1s   -515.8940
   5-  1s   -515.8802
   6-  1s   -515.8940
   7-  1s   -514.8452
   8-  1s   -514.8660
   9-  1s   -514.8505
  10-  1s   -514.8505
  11-  1s   -514.8660
  12-  1s   -514.8452
  13-  1s   -515.8940
  14-  1s   -515.8802
  15-  1s   -515.8940
  16-  1s   -514.8452
  17-  1s   -514.8660
  18-  1s   -514.8505
  19-  1s -11019.9640  2s  -1385.3318  2p  -1213.5764  3s   -169.6841  3p   -116.0508
       3d    -27.6949
  20-  1s -11019.9407  2s  -1385.3129  2p  -1213.5567  3s   -169.6828  3p   -116.0503
       3d    -27.6974
  21-  1s -11019.9640  2s  -1385.3318  2p  -1213.5764  3s   -169.6841  3p   -116.0508
       3d    -27.6949
  22-  1s -11019.9640  2s  -1385.3318  2p  -1213.5764  3s   -169.6841  3p   -116.0508
       3d    -27.6949
  23-  1s -11019.9407  2s  -1385.3129  2p  -1213.5567  3s   -169.6828  3p   -116.0503
       3d    -27.6974
  24-  1s -11019.9640  2s  -1385.3318  2p  -1213.5764  3s   -169.6841  3p   -116.0508
       3d    -27.6949
  25-  1s -37375.5822  2s  -5928.0008  2p  -5321.4525  3s  -1255.2569  3p  -1059.6396
       3d   -775.9072  4s   -243.3839  4p   -179.6771  4d    -86.6527
  26-  1s -37375.5447  2s  -5927.9635  2p  -5321.4152  3s  -1255.2207  3p  -1059.6034
       3d   -775.8709  4s   -243.3495  4p   -179.6428  4d    -86.6186
  27-  1s -37375.5447  2s  -5927.9635  2p  -5321.4152  3s  -1255.2207  3p  -1059.6034
       3d   -775.8709  4s   -243.3495  4p   -179.6428  4d    -86.6186
  28-  1s -37375.5822  2s  -5928.0008  2p  -5321.4525  3s  -1255.2569  3p  -1059.6396
       3d   -775.9072  4s   -243.3839  4p   -179.6771  4d    -86.6527
  29-  1s -37375.5447  2s  -5927.9635  2p  -5321.4152  3s  -1255.2207  3p  -1059.6034
       3d   -775.8709  4s   -243.3495  4p   -179.6428  4d    -86.6186
  30-  1s -37375.5447  2s  -5927.9635  2p  -5321.4152  3s  -1255.2207  3p  -1059.6034
       3d   -775.8709  4s   -243.3495  4p   -179.6428  4d    -86.6186
```

The ground state in LAK, on a 4×4×2 mesh, where the highest filled level is at 1.3978 and the lowest empty one at 5.5978 eV. Its core levels, by atom, are:

```
       N       E                     dE             d eps       ncg     rms          rms(c)
DAV:  12     0.128217486294E+03   -0.26786E-05   -0.27962E-06  2520   0.154E-02
   1 F= 0.12821749E+03 E0= 0.12821749E+03  d E =-.354700E-17

the core state eigenenergies are
   1-  1s   -515.4056
   2-  1s   -515.4132
   3-  1s   -515.3984
   4-  1s   -516.4457
   5-  1s   -516.4336
   6-  1s   -516.4457
   7-  1s   -515.3984
   8-  1s   -515.4132
   9-  1s   -515.4056
  10-  1s   -515.4056
  11-  1s   -515.4132
  12-  1s   -515.3984
  13-  1s   -516.4457
  14-  1s   -516.4336
  15-  1s   -516.4457
  16-  1s   -515.3984
  17-  1s   -515.4132
  18-  1s   -515.4056
  19-  1s -11032.9523  2s  -1391.7799  2p  -1220.7783  3s   -172.7839  3p   -118.8074
       3d    -29.5313
  20-  1s -11032.9217  2s  -1391.7539  2p  -1220.7514  3s   -172.7756  3p   -118.7998
       3d    -29.5268
  21-  1s -11032.9523  2s  -1391.7799  2p  -1220.7783  3s   -172.7839  3p   -118.8074
       3d    -29.5313
  22-  1s -11032.9523  2s  -1391.7799  2p  -1220.7783  3s   -172.7839  3p   -118.8074
       3d    -29.5313
  23-  1s -11032.9217  2s  -1391.7539  2p  -1220.7514  3s   -172.7756  3p   -118.7998
       3d    -29.5268
  24-  1s -11032.9523  2s  -1391.7799  2p  -1220.7783  3s   -172.7839  3p   -118.8074
       3d    -29.5313
  25-  1s -37401.6519  2s  -5942.9467  2p  -5337.6051  3s  -1261.1919  3p  -1065.8039
       3d   -782.9831  4s   -246.5394  4p   -182.7236  4d    -89.2365
  26-  1s -37401.6131  2s  -5942.9082  2p  -5337.5666  3s  -1261.1546  3p  -1065.7666
       3d   -782.9457  4s   -246.5040  4p   -182.6883  4d    -89.2014
  27-  1s -37401.6131  2s  -5942.9082  2p  -5337.5666  3s  -1261.1546  3p  -1065.7666
       3d   -782.9457  4s   -246.5040  4p   -182.6883  4d    -89.2014
  28-  1s -37401.6519  2s  -5942.9467  2p  -5337.6051  3s  -1261.1919  3p  -1065.8039
       3d   -782.9831  4s   -246.5394  4p   -182.7236  4d    -89.2365
  29-  1s -37401.6131  2s  -5942.9082  2p  -5337.5666  3s  -1261.1546  3p  -1065.7666
       3d   -782.9457  4s   -246.5040  4p   -182.6883  4d    -89.2014
  30-  1s -37401.6131  2s  -5942.9082  2p  -5337.5666  3s  -1261.1546  3p  -1065.7666
       3d   -782.9457  4s   -246.5040  4p   -182.6883  4d    -89.2014
```

A level's depth is the highest filled level less its own energy:

| Site | Shell | Depth in r²SCAN (eV) | Depth in LAK (eV) |
| --- | --- | --- | --- |
| O1 | 1s | 516.133 | 516.803 |
| O2 | 1s | 516.148 | 516.811 |
| O3 | 1s | 516.127 | 516.796 |
| O4 | 1s | 517.176 | 517.843 |
| O5 | 1s | 517.162 | 517.831 |
| Ge1 | 3d | 28.977 | 30.929 |
| Ge2 | 3d | 28.980 | 30.925 |
| Ba1 | 3d | 777.189 | 784.381 |
| Ba2 | 3d | 777.153 | 784.343 |

Its holes are made in a supercell of 90 atoms, in which a hole's images lie at least 11.7 Å away. The electron leaves the cell, whose charge a uniform background cancels.

The charge's images are screened by the electrons' permittivity, which r²SCAN gives, for independent particles and at zero frequency, as:

```
  frequency dependent      REAL DIELECTRIC FUNCTION (independent particle, no local field effects) density-density
     E(ev)        X           Y           Z          XY          YZ          ZX
  --------------------------------------------------------------------------------------------------------------
    0.000000    2.979073    2.976600    3.211391    0.000000    0.000000    0.003876
```

With it, Ewald's sum for a point charge in this supercell gives 0.576 eV, which the images have taken off the hole's energy and is added back.

A hole in O3's 1s shell, on a 2×2×2 mesh. The settings with the hole are below, and then the last cycles without it and with it.

```
ENCUT = 450
LREAL = Auto
NBANDS = 302
ISMEAR = 0
SIGMA = 0.03
METAGGA = R2SCAN
ICORELEVEL = 2
CLNT = 1
CLN = 1
CLL = 0
CLZ = 1
NELECT = 576.0

       N       E                     dE             d eps       ncg     rms          rms(c)
DAV:   7    -0.126927689616E+04    0.43434E-03   -0.54730E-03  6225   0.172E-01    0.535E-02
DAV:   8    -0.126927698214E+04   -0.85979E-04   -0.44010E-04  4515   0.485E-02
   1 F= -.12692770E+04 E0= -.12692770E+04  d E =-.499898E-22
the core state eigenenergies are
   1-  1s   -516.4803

       N       E                     dE             d eps       ncg     rms          rms(c)
DAV:  13    -0.139796386705E+04    0.10170E-03   -0.99901E-04  6270   0.851E-02    0.470E-02
DAV:  14    -0.139796387283E+04   -0.57719E-05   -0.36770E-04  5025   0.452E-02
   1 F= -.13979639E+04 E0= -.13979639E+04  d E =-.145003E-19
```

VASP's list of core levels for the supercell without the hole has it at -516.4803 eV. So the hole adds (-1397.964) − (-1269.277) + (-516.480) + 0.576 = -644.591 eV to the level's depth.

A hole in O4's 1s shell, on a 2×2×2 mesh. The settings with the hole are below, and then the last cycles without it and with it.

```
ENCUT = 450
LREAL = Auto
NBANDS = 302
ISMEAR = 0
SIGMA = 0.03
METAGGA = R2SCAN
ICORELEVEL = 2
CLNT = 1
CLN = 1
CLL = 0
CLZ = 1
NELECT = 576.0

       N       E                     dE             d eps       ncg     rms          rms(c)
DAV:   8    -0.126927049077E+04    0.10267E-03   -0.27445E-04  4200   0.470E-02    0.486E-02
DAV:   9    -0.126927049921E+04   -0.84413E-05   -0.60588E-04  5085   0.481E-02
   1 F= -.12692705E+04 E0= -.12692705E+04  d E =-.458852E-21
the core state eigenenergies are
   1-  1s   -517.5469

       N       E                     dE             d eps       ncg     rms          rms(c)
DAV:  12    -0.139674872896E+04   -0.67391E-04   -0.31481E-03  6255   0.144E-01    0.708E-02
DAV:  13    -0.139674874978E+04   -0.20821E-04   -0.78521E-04  5310   0.646E-02
   1 F= -.13967487E+04 E0= -.13967487E+04  d E =-.311670E-22
```

VASP's list of core levels for the supercell without the hole has it at -517.5469 eV. So the hole adds (-1396.749) − (-1269.270) + (-517.547) + 0.576 = -644.449 eV to the level's depth.

A hole in Ge1's 3d shell, on a 2×2×2 mesh. The settings with the hole are below, and then the last cycles without it and with it.

```
ENCUT = 450
LREAL = Auto
NBANDS = 302
ISMEAR = 0
SIGMA = 0.03
METAGGA = R2SCAN
ICORELEVEL = 2
CLNT = 2
CLN = 3
CLL = 2
CLZ = 1
NELECT = 576.0

       N       E                     dE             d eps       ncg     rms          rms(c)
DAV:   8    -0.126929381909E+04    0.14036E-03   -0.77809E-04  5128   0.656E-02    0.373E-02
DAV:   9    -0.126929381983E+04   -0.73826E-06   -0.21379E-04  3256   0.296E-02
   1 F= -.12692938E+04 E0= -.12692938E+04  d E =-.992526E-15
the core state eigenenergies are
  55-  1s -11021.4997  2s  -1386.8697  2p  -1215.1139  3s   -171.2279  3p   -117.5949
       3d    -29.2403

       N       E                     dE             d eps       ncg     rms          rms(c)
DAV:  12    -0.128302591501E+04    0.26395E-04   -0.22867E-03  5888   0.104E-01    0.603E-02
DAV:  13    -0.128302591589E+04   -0.87294E-06   -0.87763E-04  4216   0.505E-02
   1 F= -.12830259E+04 E0= -.12830259E+04  d E =-.533200E-14
```

VASP's list of core levels for the supercell without the hole has it at -29.2403 eV. So the hole adds (-1283.026) − (-1269.294) + (-29.240) + 0.576 = -42.397 eV to the level's depth.

A hole in Ba2's 3d shell, on a 2×2×2 mesh. The settings with the hole are below, and then the last cycles without it and with it.

```
ENCUT = 450
LREAL = Auto
NBANDS = 302
ISMEAR = 0
SIGMA = 0.03
METAGGA = R2SCAN
ICORELEVEL = 2
CLNT = 3
CLN = 3
CLL = 2
CLZ = 1
NELECT = 576.0

       N       E                     dE             d eps       ncg     rms          rms(c)
DAV:   8    -0.127073929248E+04   -0.10667E-03   -0.94130E-04  5808   0.926E-02    0.573E-02
DAV:   9    -0.127073929618E+04   -0.37099E-05   -0.40560E-04  3744   0.571E-02
   1 F= -.12707393E+04 E0= -.12707393E+04  d E =-.110738E-18
the core state eigenenergies are
  73-  1s -37377.0064  2s  -5929.4253  2p  -5322.8769  3s  -1256.6825  3p  -1061.0651
       3d   -777.3327  4s   -244.8115  4p   -181.1048  4d    -88.0806

       N       E                     dE             d eps       ncg     rms          rms(c)
DAV:  53    -0.130080527488E+04    0.13102E-02   -0.20295E-04  3416   0.328E-02    0.144E+00
DAV:  54    -0.130080533386E+04   -0.58986E-04   -0.25649E-05  2640   0.197E-02
   1 F= -.13008053E+04 E0= -.13008053E+04  d E =-.344850E-23
```

VASP's list of core levels for the supercell without the hole has it at -777.3327 eV. So the hole adds (-1300.805) − (-1270.739) + (-777.333) + 0.576 = -806.823 eV to the level's depth.

| Site | Depth (eV) | Hole taken from | What it adds (eV) | Sum (eV) |
| --- | --- | --- | --- | --- |
| O1 | 516.133 | O3 | -644.591 | -128.459 |
| O2 | 516.148 | O3 | -644.591 | -128.443 |
| O3 | 516.127 | O3 | -644.591 | -128.464 |
| O4 | 517.176 | O4 | -644.449 | -127.273 |
| O5 | 517.162 | O4 | -644.449 | -127.287 |
| Ge1 | 28.977 | Ge1 | -42.397 | -13.419 |
| Ge2 | 28.980 | Ge1 | -42.397 | -13.417 |
| Ba1 | 777.189 | Ba2 | -806.823 | -29.634 |
| Ba2 | 777.153 | Ba2 | -806.823 | -29.670 |

### BaSiO3, a competing phase

Within 0.02 Å its space group is C2/c, and its cell of 30 atoms has these vectors in Å, which fix x, y and z: a₁ = (6.4509, -3.7360, 0.0022); a₂ = (6.4509, 3.7360, 0.0022); a₃ = (-4.1906, 0.0000, 10.5135). Each atom's number in VASP's tables for this cell (a supercell has its own), its site and its fractional coordinates are:

(This output is printed above, under “Field gradients at the nuclei of Ba12Zr2Ti2Si3Ge3Pb2O36, polymorph F1”.)

(This table is printed above, under “NMR shieldings of Ba12Zr2Ti2Si3Ge3Pb2O36, polymorph F1”.)

The ground state in r²SCAN, on a 4×4×2 mesh, where the highest filled level is at 2.0969 and the lowest empty one at 7.3518 eV. Its core levels, by atom, are:

```
       N       E                     dE             d eps       ncg     rms          rms(c)
DAV:  10    -0.424784310735E+03    0.11042E-05   -0.37279E-06  2840   0.131E-02
   1 F= -.42478431E+03 E0= -.42478431E+03  d E =-.522203E-12

the core state eigenenergies are
   1-  1s   -513.8306
   2-  1s   -513.7791
   3-  1s   -515.1722
   4-  1s   -513.8306
   5-  1s   -513.7791
   6-  1s   -513.8680
   7-  1s   -515.1526
   8-  1s   -513.8680
   9-  1s   -515.1722
  10-  1s   -515.1722
  11-  1s   -513.8680
  12-  1s   -515.1526
  13-  1s   -513.8680
  14-  1s   -513.7791
  15-  1s   -513.8306
  16-  1s   -515.1722
  17-  1s   -513.7791
  18-  1s   -513.8306
  19-  1s  -1803.1529  2s   -137.7548  2p    -93.4147
  20-  1s  -1803.1715  2s   -137.7856  2p    -93.4450
  21-  1s  -1803.1529  2s   -137.7548  2p    -93.4147
  22-  1s  -1803.1529  2s   -137.7548  2p    -93.4147
  23-  1s  -1803.1715  2s   -137.7856  2p    -93.4450
  24-  1s  -1803.1529  2s   -137.7548  2p    -93.4147
  25-  1s -37374.8921  2s  -5927.3125  2p  -5320.7639  3s  -1254.5714  3p  -1058.9541
       3d   -775.2215  4s   -242.7032  4p   -178.9968  4d    -85.9734
  26-  1s -37374.8695  2s  -5927.2902  2p  -5320.7416  3s  -1254.5501  3p  -1058.9327
       3d   -775.2000  4s   -242.6833  4p   -178.9771  4d    -85.9540
  27-  1s -37374.8695  2s  -5927.2902  2p  -5320.7416  3s  -1254.5501  3p  -1058.9327
       3d   -775.2000  4s   -242.6833  4p   -178.9771  4d    -85.9540
  28-  1s -37374.8695  2s  -5927.2902  2p  -5320.7416  3s  -1254.5501  3p  -1058.9327
       3d   -775.2000  4s   -242.6833  4p   -178.9771  4d    -85.9540
  29-  1s -37374.8695  2s  -5927.2902  2p  -5320.7416  3s  -1254.5501  3p  -1058.9327
       3d   -775.2000  4s   -242.6833  4p   -178.9771  4d    -85.9540
  30-  1s -37374.8921  2s  -5927.3125  2p  -5320.7639  3s  -1254.5714  3p  -1058.9541
       3d   -775.2215  4s   -242.7032  4p   -178.9968  4d    -85.9734
```

The ground state in LAK, on a 4×4×2 mesh, where the highest filled level is at 2.1858 and the lowest empty one at 7.2176 eV. Its core levels, by atom, are:

```
       N       E                     dE             d eps       ncg     rms          rms(c)
DAV:  13     0.527548037980E+01    0.80163E-06   -0.27481E-06  2536   0.136E-02
   1 F= 0.52754804E+01 E0= 0.52754804E+01  d E =-.162146E-19

the core state eigenenergies are
   1-  1s   -514.4430
   2-  1s   -514.3964
   3-  1s   -515.8060
   4-  1s   -514.4430
   5-  1s   -514.3964
   6-  1s   -514.4791
   7-  1s   -515.7862
   8-  1s   -514.4791
   9-  1s   -515.8060
  10-  1s   -515.8060
  11-  1s   -514.4791
  12-  1s   -515.7862
  13-  1s   -514.4791
  14-  1s   -514.3964
  15-  1s   -514.4430
  16-  1s   -515.8060
  17-  1s   -514.3964
  18-  1s   -514.4430
  19-  1s  -1806.1002  2s   -139.8806  2p    -95.1836
  20-  1s  -1806.1165  2s   -139.9081  2p    -95.2108
  21-  1s  -1806.1002  2s   -139.8806  2p    -95.1836
  22-  1s  -1806.1002  2s   -139.8806  2p    -95.1836
  23-  1s  -1806.1165  2s   -139.9081  2p    -95.2108
  24-  1s  -1806.1002  2s   -139.8806  2p    -95.1836
  25-  1s -37400.9888  2s  -5942.2855  2p  -5336.9438  3s  -1260.5336  3p  -1065.1456
       3d   -782.3246  4s   -245.8859  4p   -182.0705  4d    -88.5846
  26-  1s -37400.9647  2s  -5942.2618  2p  -5336.9200  3s  -1260.5109  3p  -1065.1229
       3d   -782.3018  4s   -245.8648  4p   -182.0495  4d    -88.5638
  27-  1s -37400.9647  2s  -5942.2618  2p  -5336.9200  3s  -1260.5109  3p  -1065.1229
       3d   -782.3018  4s   -245.8648  4p   -182.0495  4d    -88.5638
  28-  1s -37400.9647  2s  -5942.2618  2p  -5336.9200  3s  -1260.5109  3p  -1065.1229
       3d   -782.3018  4s   -245.8648  4p   -182.0495  4d    -88.5638
  29-  1s -37400.9647  2s  -5942.2618  2p  -5336.9200  3s  -1260.5109  3p  -1065.1229
       3d   -782.3018  4s   -245.8648  4p   -182.0495  4d    -88.5638
  30-  1s -37400.9888  2s  -5942.2855  2p  -5336.9438  3s  -1260.5336  3p  -1065.1456
       3d   -782.3246  4s   -245.8859  4p   -182.0705  4d    -88.5846
```

A level's depth is the highest filled level less its own energy:

| Site | Shell | Depth in r²SCAN (eV) | Depth in LAK (eV) |
| --- | --- | --- | --- |
| O1 | 1s | 515.928 | 516.629 |
| O2 | 1s | 515.876 | 516.582 |
| O3 | 1s | 517.269 | 517.992 |
| O4 | 1s | 515.965 | 516.665 |
| O5 | 1s | 517.250 | 517.972 |
| Si1 | 2p | 95.512 | 97.369 |
| Si2 | 2p | 95.542 | 97.397 |
| Ba1 | 3d | 777.318 | 784.510 |
| Ba2 | 3d | 777.297 | 784.488 |

Its holes are made in a supercell of 90 atoms, in which a hole's images lie at least 11.4 Å away. The electron leaves the cell, whose charge a uniform background cancels.

The charge's images are screened by the electrons' permittivity, which r²SCAN gives, for independent particles and at zero frequency, as:

```
  frequency dependent      REAL DIELECTRIC FUNCTION (independent particle, no local field effects) density-density
     E(ev)        X           Y           Z          XY          YZ          ZX
  --------------------------------------------------------------------------------------------------------------
    0.000000    2.781397    2.781088    2.855377    0.000000    0.000000    0.001713
```

With it, Ewald's sum for a point charge in this supercell gives 0.641 eV, which the images have taken off the hole's energy and is added back.

A hole in O2's 1s shell, on a 2×2×2 mesh. The settings with the hole are below, and then the last cycles without it and with it.

```
ENCUT = 450
LREAL = Auto
NBANDS = 302
ISMEAR = 0
SIGMA = 0.03
METAGGA = R2SCAN
ICORELEVEL = 2
CLNT = 1
CLN = 1
CLL = 0
CLZ = 1
NELECT = 576.0

       N       E                     dE             d eps       ncg     rms          rms(c)
DAV:   7    -0.124691435118E+04   -0.19855E-03   -0.68718E-04  5955   0.711E-02    0.398E-02
DAV:   8    -0.124691436165E+04   -0.10470E-04   -0.77165E-05  3270   0.292E-02
   1 F= -.12469144E+04 E0= -.12469144E+04  d E =-.210803E-18
the core state eigenenergies are
   1-  1s   -515.4274

       N       E                     dE             d eps       ncg     rms          rms(c)
DAV:  14    -0.137620238959E+04    0.12940E-03   -0.42243E-04  5460   0.517E-02    0.675E-02
DAV:  15    -0.137620234606E+04    0.43529E-04   -0.74975E-04  5940   0.841E-02
   1 F= -.13762023E+04 E0= -.13762023E+04  d E =-.202091E-18
```

VASP's list of core levels for the supercell without the hole has it at -515.4274 eV. So the hole adds (-1376.202) − (-1246.914) + (-515.427) + 0.641 = -644.074 eV to the level's depth.

A hole in O3's 1s shell, on a 2×2×2 mesh. The settings with the hole are below, and then the last cycles without it and with it.

```
ENCUT = 450
LREAL = Auto
NBANDS = 302
ISMEAR = 0
SIGMA = 0.03
METAGGA = R2SCAN
ICORELEVEL = 2
CLNT = 1
CLN = 1
CLL = 0
CLZ = 1
NELECT = 576.0

       N       E                     dE             d eps       ncg     rms          rms(c)
DAV:   7    -0.124690146906E+04   -0.21099E-03   -0.29357E-03  5145   0.119E-01    0.819E-02
DAV:   8    -0.124690140914E+04    0.59924E-04   -0.30427E-04  4380   0.470E-02
   1 F= -.12469014E+04 E0= -.12469014E+04  d E =-.111066E-18
the core state eigenenergies are
   1-  1s   -516.8713

       N       E                     dE             d eps       ncg     rms          rms(c)
DAV:  12    -0.137441046101E+04   -0.91329E-04   -0.95609E-04  5490   0.722E-02    0.110E-01
DAV:  13    -0.137441046520E+04   -0.41877E-05   -0.22921E-04  4545   0.408E-02
   1 F= -.13744105E+04 E0= -.13744105E+04  d E =-.184054E-18
```

VASP's list of core levels for the supercell without the hole has it at -516.8713 eV. So the hole adds (-1374.410) − (-1246.901) + (-516.871) + 0.641 = -643.739 eV to the level's depth.

A hole in Si1's 2p shell, on a 2×2×2 mesh. The settings with the hole are below, and then the last cycles without it and with it.

```
ENCUT = 450
LREAL = Auto
NBANDS = 302
ISMEAR = 0
SIGMA = 0.03
METAGGA = R2SCAN
ICORELEVEL = 2
CLNT = 2
CLN = 2
CLL = 1
CLZ = 1
NELECT = 576.0

       N       E                     dE             d eps       ncg     rms          rms(c)
DAV:   7    -0.124689810240E+04   -0.23334E-03   -0.67900E-04  4440   0.627E-02    0.355E-02
DAV:   8    -0.124689808237E+04    0.20022E-04   -0.75874E-05  2808   0.262E-02
   1 F= -.12468981E+04 E0= -.12468981E+04  d E =-.552486E-19
the core state eigenenergies are
  55-  1s  -1804.7321  2s   -139.3389  2p    -94.9986

       N       E                     dE             d eps       ncg     rms          rms(c)
DAV:  13    -0.126503568934E+04    0.25211E-04   -0.97704E-04  5152   0.796E-02    0.414E-02
DAV:  14    -0.126503570932E+04   -0.19977E-04   -0.19460E-04  3552   0.362E-02
   1 F= -.12650357E+04 E0= -.12650357E+04  d E =-.976201E-15
```

VASP's list of core levels for the supercell without the hole has it at -94.9986 eV. So the hole adds (-1265.036) − (-1246.898) + (-94.999) + 0.641 = -112.495 eV to the level's depth.

A hole in Ba2's 3d shell, on a 2×2×2 mesh. The settings with the hole are below, and then the last cycles without it and with it.

```
ENCUT = 450
LREAL = Auto
NBANDS = 302
ISMEAR = 0
SIGMA = 0.03
METAGGA = R2SCAN
ICORELEVEL = 2
CLNT = 3
CLN = 3
CLL = 2
CLZ = 1
NELECT = 576.0

       N       E                     dE             d eps       ncg     rms          rms(c)
DAV:   7    -0.124837430704E+04   -0.25873E-05   -0.26158E-03  4720   0.118E-01    0.499E-02
DAV:   8    -0.124837438428E+04   -0.77247E-04   -0.24238E-04  3216   0.584E-02
   1 F= -.12483744E+04 E0= -.12483744E+04  d E =-.129312E-21
the core state eigenenergies are
  73-  1s -37376.3537  2s  -5928.7739  2p  -5322.2254  3s  -1256.0333  3p  -1060.4159
       3d   -776.6833  4s   -244.1658  4p   -180.4595  4d    -87.4362

       N       E                     dE             d eps       ncg     rms          rms(c)
DAV:  25    -0.127900149217E+04    0.32243E-03   -0.14360E-04  3112   0.548E-02    0.383E-01
DAV:  26    -0.127900155773E+04   -0.65561E-04   -0.23200E-04  2856   0.645E-02
   1 F= -.12790016E+04 E0= -.12790016E+04  d E =-.214504E-24
```

VASP's list of core levels for the supercell without the hole has it at -776.6833 eV. So the hole adds (-1279.002) − (-1248.374) + (-776.683) + 0.641 = -806.669 eV to the level's depth.

| Site | Depth (eV) | Hole taken from | What it adds (eV) | Sum (eV) |
| --- | --- | --- | --- | --- |
| O1 | 515.928 | O2 | -644.074 | -128.147 |
| O2 | 515.876 | O2 | -644.074 | -128.198 |
| O3 | 517.269 | O3 | -643.739 | -126.470 |
| O4 | 515.965 | O2 | -644.074 | -128.109 |
| O5 | 517.250 | O3 | -643.739 | -126.490 |
| Si1 | 95.512 | Si1 | -112.495 | -16.983 |
| Si2 | 95.542 | Si1 | -112.495 | -16.953 |
| Ba1 | 777.318 | Ba2 | -806.669 | -29.351 |
| Ba2 | 777.297 | Ba2 | -806.669 | -29.372 |

### BaTiO3, a competing phase

Within 0.02 Å its space group is R3m, and its cell of 5 atoms has these vectors in Å, which fix x, y and z: a₁ = (2.8296, 1.6336, 2.3211); a₂ = (-2.8296, 1.6336, 2.3211); a₃ = (0.0000, -3.2673, 2.3211). Each atom's number in VASP's tables for this cell (a supercell has its own), its site and its fractional coordinates are:

```
  1 O1    0.51175 0.51175 0.01985
  2 O1    0.51174 0.01985 0.51175
  3 O1    0.01985 0.51174 0.51175
  4 Ti1   0.48630 0.48630 0.48630
  5 Ba1   0.99926 0.99926 0.99926
```

(This table is printed above, under “NMR shieldings of Ba12Zr2Ti2Si3Ge3Pb2O36, polymorph F1”.)

The ground state in r²SCAN, on a 6×6×6 mesh, where the highest filled level is at 5.5383 and the lowest empty one at 8.3505 eV. Its core levels, by atom, are:

```
       N       E                     dE             d eps       ncg     rms          rms(c)
DAV:  10    -0.780802356058E+02    0.71343E-07   -0.32329E-07  1968   0.124E-02
   1 F= -.78080236E+02 E0= -.78080236E+02  d E =-.479636E-49

the core state eigenenergies are
   1-  1s   -511.2108
   2-  1s   -511.2108
   3-  1s   -511.2108
   4-  1s  -4902.2625  2s   -539.9773  2p   -447.8384
   5-  1s -37371.4063  2s  -5923.8312  2p  -5317.2815  3s  -1251.1074  3p  -1055.4900
       3d   -771.7552  4s   -239.2728  4p   -175.5698  4d    -82.5534
```

The ground state in LAK, on a 6×6×6 mesh, where the highest filled level is at 5.7600 and the lowest empty one at 8.7146 eV. Its core levels, by atom, are:

```
       N       E                     dE             d eps       ncg     rms          rms(c)
DAV:   9     0.852073780967E+00    0.38384E-06   -0.12191E-06  2128   0.183E-02
   1 F= 0.85207378E+00 E0= 0.85207378E+00  d E =-.176679E-45

the core state eigenenergies are
   1-  1s   -511.5819
   2-  1s   -511.5819
   3-  1s   -511.5819
   4-  1s  -4910.3632  2s   -543.7061  2p   -451.9117
   5-  1s -37397.3938  2s  -5938.6995  2p  -5333.3559  3s  -1256.9712  3p  -1061.5831
       3d   -778.7593  4s   -242.3666  4p   -178.5548  4d    -85.0764
```

A level's depth is the highest filled level less its own energy:

| Site | Shell | Depth in r²SCAN (eV) | Depth in LAK (eV) |
| --- | --- | --- | --- |
| O1 | 1s | 516.749 | 517.342 |
| Ti1 | 2p | 453.377 | 457.672 |
| Ba1 | 3d | 777.293 | 784.519 |

Its holes are made in a supercell of 45 atoms, in which a hole's images lie at least 9.0 Å away. The electron leaves the cell, whose charge a uniform background cancels.

The charge's images are screened by the electrons' permittivity, which r²SCAN gives, for independent particles and at zero frequency, as:

```
  frequency dependent      REAL DIELECTRIC FUNCTION (independent particle, no local field effects) density-density
     E(ev)        X           Y           Z
  ------------------------------------------------
    0.000000    5.667609    5.667609    5.279836
```

Only the diagonal is shown and used.

With it, Ewald's sum for a point charge in this supercell gives 0.450 eV, which the images have taken off the hole's energy and is added back.

A hole in O1's 1s shell, on a 2×2×2 mesh. The settings with the hole are below, and then the last cycles without it and with it.

```
ENCUT = 450
LREAL = Auto
NBANDS = 179
ISMEAR = 0
SIGMA = 0.03
METAGGA = R2SCAN
ICORELEVEL = 2
CLNT = 1
CLN = 1
CLL = 0
CLZ = 1
NELECT = 342.0

       N       E                     dE             d eps       ncg     rms          rms(c)
DAV:   7    -0.667439169354E+03   -0.74664E-04   -0.60979E-04  3352   0.104E-01    0.378E-02
DAV:   8    -0.667439174842E+03   -0.54883E-05   -0.47571E-05  1674   0.412E-02
   1 F= -.66743917E+03 E0= -.66743917E+03  d E =-.282323E-15
the core state eigenenergies are
   1-  1s   -514.1111

       N       E                     dE             d eps       ncg     rms          rms(c)
DAV:  13    -0.799275762817E+03   -0.55961E-04   -0.89095E-04  3416   0.808E-02    0.643E-02
DAV:  14    -0.799275728044E+03    0.34773E-04   -0.22905E-04  2616   0.519E-02
   1 F= -.79927573E+03 E0= -.79927573E+03  d E =-.873624E-24
```

VASP's list of core levels for the supercell without the hole has it at -514.1111 eV. So the hole adds (-799.276) − (-667.439) + (-514.111) + 0.450 = -645.498 eV to the level's depth.

A hole in Ti1's 2p shell, on a 2×2×2 mesh. The settings with the hole are below, and then the last cycles without it and with it.

```
ENCUT = 450
LREAL = Auto
NBANDS = 180
ISMEAR = 0
SIGMA = 0.03
NELECT = 344.0
METAGGA = R2SCAN
ICORELEVEL = 2
CLNT = 2
CLN = 2
CLL = 1
CLZ = 1

       N       E                     dE             d eps       ncg     rms          rms(c)
DAV:   8    -0.669842010828E+03   -0.93202E-04   -0.97538E-04  2224   0.119E-01    0.567E-02
DAV:   9    -0.669841980091E+03    0.30736E-04   -0.26945E-04  1544   0.790E-02
   1 F= -.66984198E+03 E0= -.66984198E+03  d E =-.127004E-13
the core state eigenenergies are
  28-  1s  -4904.9359  2s   -542.6740  2p   -450.5323

       N       E                     dE             d eps       ncg     rms          rms(c)
DAV:  18    -0.915418361038E+03    0.75158E-04   -0.64824E-05   896   0.832E-02    0.471E-02
DAV:  19    -0.915418347483E+03    0.13554E-04   -0.11135E-04  1056   0.547E-02
   1 F= -.91541835E+03 E0= -.91541835E+03  d E =-.569302E-45
```

VASP's list of core levels for the supercell without the hole has it at -450.5323 eV. So the hole adds (-915.418) − (-669.842) + (-450.532) + 0.450 = -695.659 eV to the level's depth.

A hole in Ba1's 3d shell, on a 2×2×2 mesh. The settings with the hole are below, and then the last cycles without it and with it.

```
ENCUT = 450
LREAL = Auto
NBANDS = 179
ISMEAR = 0
SIGMA = 0.03
METAGGA = R2SCAN
ICORELEVEL = 2
CLNT = 3
CLN = 3
CLL = 2
CLZ = 1
NELECT = 342.0

       N       E                     dE             d eps       ncg     rms          rms(c)
DAV:   8    -0.668972188032E+03   -0.77968E-04   -0.92734E-04  1672   0.934E-02    0.463E-02
DAV:   9    -0.668972167828E+03    0.20204E-04   -0.81043E-05   864   0.597E-02
   1 F= -.66897217E+03 E0= -.66897217E+03  d E =-.215321E-20
the core state eigenenergies are
  37-  1s -37374.0263  2s  -5926.4507  2p  -5319.9011  3s  -1253.7264  3p  -1058.1090
       3d   -774.3742  4s   -241.8910  4p   -178.1880  4d    -85.1714

       N       E                     dE             d eps       ncg     rms          rms(c)
DAV: 134    -0.702386648813E+03    0.27079E-03   -0.60307E-04  1600   0.733E-02    0.146E-01
DAV: 135    -0.702386629193E+03    0.19620E-04   -0.10491E-04   912   0.437E-02
   1 F= -.70238663E+03 E0= -.70238663E+03  d E =-.128718E-21
```

VASP's list of core levels for the supercell without the hole has it at -774.3742 eV. So the hole adds (-702.387) − (-668.972) + (-774.374) + 0.450 = -807.339 eV to the level's depth.

| Site | Depth (eV) | Hole taken from | What it adds (eV) | Sum (eV) |
| --- | --- | --- | --- | --- |
| O1 | 516.749 | O1 | -645.498 | -128.748 |
| Ti1 | 453.377 | Ti1 | -695.659 | -242.282 |
| Ba1 | 777.293 | Ba1 | -807.339 | -30.045 |

### Shifts

The mean of O's sums in Ba2ZrPbO6, weighted by atoms, is -128.918 eV. So O1's line lies at -128.574 − (-128.918) = +0.34 eV from it. The column without the hole is the same difference of the depths alone, and the error bar is how much that changes in LAK.

| Element | Reference | Mean of its sums (eV) |
| --- | --- | --- |
| O | Ba2ZrPbO6 | -128.918 |
| Si | BaSiO3 | -16.973 |
| Ti | BaTiO3 | -242.282 |
| Ge | BaGeO3 | -13.419 |
| Zr | Ba2ZrPbO6 | -173.255 |
| Ba | Ba2ZrPbO6 | -29.308 |
| Pb | Ba2ZrPbO6 | -270.341 |

| Line | Phase | Site | Atoms | Reference | Shift (eV) | That shell's level, without the hole (eV) | Own hole |
| --- | --- | --- | --- | --- | --- | --- | --- |
| O 1s | F1-1 | O1 | 1 | Ba2ZrPbO6 | +0.34 ± 0.03 | -0.17 | no |
| O 1s | F1-1 | O2 | 1 | Ba2ZrPbO6 | +1.00 ± 0.04 | +0.48 | yes |
| O 1s | F1-1 | O3 | 1 | Ba2ZrPbO6 | +0.48 ± 0.07 | -0.44 | no |
| O 1s | F1-1 | O4 | 1 | Ba2ZrPbO6 | +1.13 ± 0.04 | +0.62 | no |
| O 1s | F1-1 | O5 | 1 | Ba2ZrPbO6 | +0.15 ± 0.03 | +0.03 | no |
| O 1s | F1-1 | O6 | 1 | Ba2ZrPbO6 | +0.89 ± 0.04 | +0.37 | no |
| O 1s | F1-1 | O7 | 1 | Ba2ZrPbO6 | -0.05 ± 0.03 | -0.17 | no |
| O 1s | F1-1 | O8 | 1 | Ba2ZrPbO6 | +0.82 ± 0.08 | -0.10 | no |
| O 1s | F1-1 | O9 | 1 | Ba2ZrPbO6 | +0.33 ± 0.06 | -0.59 | no |
| O 1s | F1-1 | O10 | 1 | Ba2ZrPbO6 | +1.32 ± 0.08 | +0.48 | yes |
| O 1s | F1-1 | O11 | 1 | Ba2ZrPbO6 | +0.24 ± 0.07 | -0.68 | yes |
| O 1s | F1-1 | O12 | 1 | Ba2ZrPbO6 | +1.23 ± 0.07 | +0.40 | no |
| O 1s | F1-1 | O13 | 1 | Ba2ZrPbO6 | +0.58 ± 0.02 | +0.54 | no |
| O 1s | F1-1 | O14 | 1 | Ba2ZrPbO6 | +1.30 ± 0.06 | +0.64 | yes |
| O 1s | F1-1 | O15 | 1 | Ba2ZrPbO6 | +0.27 ± 0.01 | +0.28 | no |
| O 1s | F1-1 | O16 | 1 | Ba2ZrPbO6 | +0.35 ± 0.01 | +0.36 | yes |
| O 1s | F1-1 | O17 | 1 | Ba2ZrPbO6 | +1.25 ± 0.06 | +0.59 | no |
| O 1s | F1-1 | O18 | 1 | Ba2ZrPbO6 | +0.59 ± 0.02 | +0.55 | yes |
| O 1s | F1-1 | O19 | 1 | Ba2ZrPbO6 | +0.99 ± 0.03 | +0.48 | no |
| O 1s | F1-1 | O20 | 1 | Ba2ZrPbO6 | +0.35 ± 0.02 | -0.16 | yes |
| O 1s | F1-1 | O21 | 1 | Ba2ZrPbO6 | +1.09 ± 0.04 | +0.58 | no |
| O 1s | F1-1 | O22 | 1 | Ba2ZrPbO6 | +0.49 ± 0.08 | -0.42 | no |
| O 1s | F1-1 | O23 | 1 | Ba2ZrPbO6 | +0.84 ± 0.04 | +0.33 | no |
| O 1s | F1-1 | O24 | 1 | Ba2ZrPbO6 | +0.06 ± 0.03 | -0.05 | yes |
| O 1s | F1-1 | O25 | 1 | Ba2ZrPbO6 | +0.86 ± 0.04 | +0.35 | no |
| O 1s | F1-1 | O26 | 1 | Ba2ZrPbO6 | +0.01 ± 0.02 | -0.10 | no |
| O 1s | F1-1 | O27 | 1 | Ba2ZrPbO6 | +1.09 ± 0.04 | +0.58 | no |
| O 1s | F1-1 | O28 | 1 | Ba2ZrPbO6 | +0.49 ± 0.07 | -0.43 | no |
| O 1s | F1-1 | O29 | 1 | Ba2ZrPbO6 | +0.98 ± 0.03 | +0.46 | no |
| O 1s | F1-1 | O30 | 1 | Ba2ZrPbO6 | +0.33 ± 0.03 | -0.18 | no |
| O 1s | F1-1 | O31 | 1 | Ba2ZrPbO6 | +1.23 ± 0.06 | +0.57 | no |
| O 1s | F1-1 | O32 | 1 | Ba2ZrPbO6 | +0.59 ± 0.02 | +0.56 | no |
| O 1s | F1-1 | O33 | 1 | Ba2ZrPbO6 | +0.32 ± 0.01 | +0.33 | no |
| O 1s | F1-1 | O34 | 1 | Ba2ZrPbO6 | +0.29 ± 0.01 | +0.30 | no |
| O 1s | F1-1 | O35 | 1 | Ba2ZrPbO6 | +0.59 ± 0.02 | +0.55 | no |
| O 1s | F1-1 | O36 | 1 | Ba2ZrPbO6 | +1.24 ± 0.05 | +0.58 | no |
| O 1s | Ba2ZrPbO6 | O1 | 2 | Ba2ZrPbO6 | +0.00 ± <0.01 | +0.00 | no |
| O 1s | Ba2ZrPbO6 | O2 | 2 | Ba2ZrPbO6 | +0.00 ± <0.01 | +0.00 | yes |
| O 1s | Ba2ZrPbO6 | O3 | 2 | Ba2ZrPbO6 | +0.00 ± <0.01 | +0.00 | yes |
| O 1s | BaGeO3 | O1 | 4 | Ba2ZrPbO6 | +0.46 ± 0.09 | -0.39 | no |
| O 1s | BaGeO3 | O2 | 4 | Ba2ZrPbO6 | +0.48 ± 0.08 | -0.37 | no |
| O 1s | BaGeO3 | O3 | 4 | Ba2ZrPbO6 | +0.45 ± 0.09 | -0.40 | yes |
| O 1s | BaGeO3 | O4 | 4 | Ba2ZrPbO6 | +1.65 ± 0.08 | +0.65 | yes |
| O 1s | BaGeO3 | O5 | 2 | Ba2ZrPbO6 | +1.63 ± 0.09 | +0.64 | no |
| O 1s | BaSiO3 | O1 | 4 | Ba2ZrPbO6 | +0.77 ± 0.12 | -0.60 | no |
| O 1s | BaSiO3 | O2 | 4 | Ba2ZrPbO6 | +0.72 ± 0.12 | -0.65 | yes |
| O 1s | BaSiO3 | O3 | 4 | Ba2ZrPbO6 | +2.45 ± 0.14 | +0.75 | yes |
| O 1s | BaSiO3 | O4 | 4 | Ba2ZrPbO6 | +0.81 ± 0.12 | -0.56 | no |
| O 1s | BaSiO3 | O5 | 2 | Ba2ZrPbO6 | +2.43 ± 0.14 | +0.73 | no |
| O 1s | BaTiO3 | O1 | 3 | Ba2ZrPbO6 | +0.17 ± 0.01 | +0.23 | yes |
| Si 2p | F1-1 | Si1 | 1 | BaSiO3 | -0.50 ± 0.03 | +0.01 | no |
| Si 2p | F1-1 | Si2 | 1 | BaSiO3 | -0.35 ± 0.02 | +0.10 | yes |
| Si 2p | F1-1 | Si3 | 1 | BaSiO3 | -0.55 ± 0.04 | -0.04 | yes |
| Si 2p | BaSiO3 | Si1 | 4 | BaSiO3 | -0.01 ± <0.01 | -0.01 | yes |
| Si 2p | BaSiO3 | Si2 | 2 | BaSiO3 | +0.02 ± <0.01 | +0.02 | no |
| Ti 2p | F1-1 | Ti1 | 1 | BaTiO3 | -0.41 ± 0.03 | -0.75 | yes |
| Ti 2p | F1-1 | Ti2 | 1 | BaTiO3 | -0.48 ± 0.03 | -0.83 | yes |
| Ge 3d | F1-1 | Ge1 | 1 | BaGeO3 | +0.20 ± 0.01 | +0.54 | yes |
| Ge 3d | F1-1 | Ge2 | 1 | BaGeO3 | +0.15 ± 0.01 | +0.50 | no |
| Ge 3d | F1-1 | Ge3 | 1 | BaGeO3 | +0.23 ± <0.01 | +0.58 | no |
| Ge 3d | BaGeO3 | Ge1 | 4 | BaGeO3 | +0.00 ± <0.01 | +0.00 | yes |
| Ge 3d | BaGeO3 | Ge2 | 2 | BaGeO3 | +0.00 ± <0.01 | +0.00 | no |
| Zr 3d | F1-1 | Zr1 | 1 | Ba2ZrPbO6 | +0.84 ± 0.02 | +0.72 | yes |
| Zr 3d | F1-1 | Zr2 | 1 | Ba2ZrPbO6 | +0.85 ± 0.02 | +0.72 | no |
| Ba 3d | F1-1 | Ba1 | 1 | Ba2ZrPbO6 | +0.13 ± 0.03 | -0.03 | no |
| Ba 3d | F1-1 | Ba2 | 1 | Ba2ZrPbO6 | -0.04 ± 0.02 | -0.14 | yes |
| Ba 3d | F1-1 | Ba3 | 1 | Ba2ZrPbO6 | +0.11 ± 0.03 | -0.05 | no |
| Ba 3d | F1-1 | Ba4 | 1 | Ba2ZrPbO6 | +0.02 ± 0.02 | -0.09 | yes |
| Ba 3d | F1-1 | Ba5 | 1 | Ba2ZrPbO6 | +0.08 ± 0.02 | -0.01 | yes |
| Ba 3d | F1-1 | Ba6 | 1 | Ba2ZrPbO6 | +0.01 ± 0.02 | -0.07 | no |
| Ba 3d | F1-1 | Ba7 | 1 | Ba2ZrPbO6 | +0.00 ± 0.02 | -0.11 | yes |
| Ba 3d | F1-1 | Ba8 | 1 | Ba2ZrPbO6 | +0.11 ± 0.03 | -0.06 | yes |
| Ba 3d | F1-1 | Ba9 | 1 | Ba2ZrPbO6 | -0.07 ± 0.02 | -0.17 | yes |
| Ba 3d | F1-1 | Ba10 | 1 | Ba2ZrPbO6 | +0.15 ± 0.03 | -0.02 | no |
| Ba 3d | F1-1 | Ba11 | 1 | Ba2ZrPbO6 | +0.05 ± 0.01 | -0.03 | no |
| Ba 3d | F1-1 | Ba12 | 1 | Ba2ZrPbO6 | +0.00 ± 0.02 | -0.08 | yes |
| Ba 3d | BaGeO3 | Ba1 | 2 | Ba2ZrPbO6 | -0.33 ± 0.08 | -0.80 | no |
| Ba 3d | BaGeO3 | Ba2 | 4 | Ba2ZrPbO6 | -0.36 ± 0.08 | -0.84 | yes |
| Ba 3d | BaSiO3 | Ba1 | 2 | Ba2ZrPbO6 | -0.04 ± 0.08 | -0.67 | no |
| Ba 3d | BaSiO3 | Ba2 | 4 | Ba2ZrPbO6 | -0.06 ± 0.08 | -0.70 | yes |
| Ba 3d | BaTiO3 | Ba1 | 1 | Ba2ZrPbO6 | -0.74 ± 0.04 | -0.70 | yes |
| Pb 4f | F1-1 | Pb1 | 1 | Ba2ZrPbO6 | +0.70 ± 0.02 | +0.69 | no |
| Pb 4f | F1-1 | Pb2 | 1 | Ba2ZrPbO6 | +0.69 ± 0.01 | +0.68 | yes |

The spacing of two elements' lines needs no valence top, and no correction for images while both holes stay compact, so its change from a competing phase is the surer mark. Its error bar is how much the same change, taken from the depths alone, differs in LAK.

| Lines | Phase | Competing phase | Difference of the mean sums (eV) | The same in the competing phase (eV) | Change (eV) |
| --- | --- | --- | --- | --- | --- |
| Si 2p − O 1s | F1-1 | BaSiO3 | 110.807 | 110.620 | +0.19 ± 0.06 |
| Ti 2p − O 1s | F1-1 | BaTiO3 | -114.476 | -113.533 | -0.94 ± 0.06 |
| Ge 3d − O 1s | F1-1 | BaGeO3 | 115.026 | 114.644 | +0.38 ± 0.04 |
| Zr 3d − O 1s | F1-1 | Ba2ZrPbO6 | -44.160 | -44.337 | +0.18 ± 0.02 |
| Ba 3d − O 1s | F1-1 | Ba2ZrPbO6 | 98.988 | 99.611 | -0.62 ± 0.06 |
| Ba 3d − O 1s | F1-1 | BaGeO3 | 98.988 | 98.405 | +0.58 ± 0.10 |
| Ba 3d − O 1s | F1-1 | BaSiO3 | 98.988 | 98.228 | +0.76 ± 0.14 |
| Ba 3d − O 1s | F1-1 | BaTiO3 | 98.988 | 98.703 | +0.28 ± 0.01 |
| Pb 4f − O 1s | F1-1 | Ba2ZrPbO6 | -141.395 | -141.423 | +0.03 ± 0.03 |
| Ba 3d − Si 2p | F1-1 | BaSiO3 | -11.819 | -12.392 | +0.57 ± 0.08 |
| Ba 3d − Ti 2p | F1-1 | BaTiO3 | 213.465 | 212.237 | +1.23 ± 0.05 |
| Ba 3d − Ge 3d | F1-1 | BaGeO3 | -16.038 | -16.239 | +0.20 ± 0.06 |
| Ba 3d − Zr 3d | F1-1 | Ba2ZrPbO6 | 143.148 | 143.948 | -0.80 ± 0.04 |
| Pb 4f − Zr 3d | F1-1 | Ba2ZrPbO6 | -97.235 | -97.086 | -0.15 ± <0.01 |
| Pb 4f − Ba 3d | F1-1 | Ba2ZrPbO6 | -240.384 | -241.034 | +0.65 ± 0.04 |

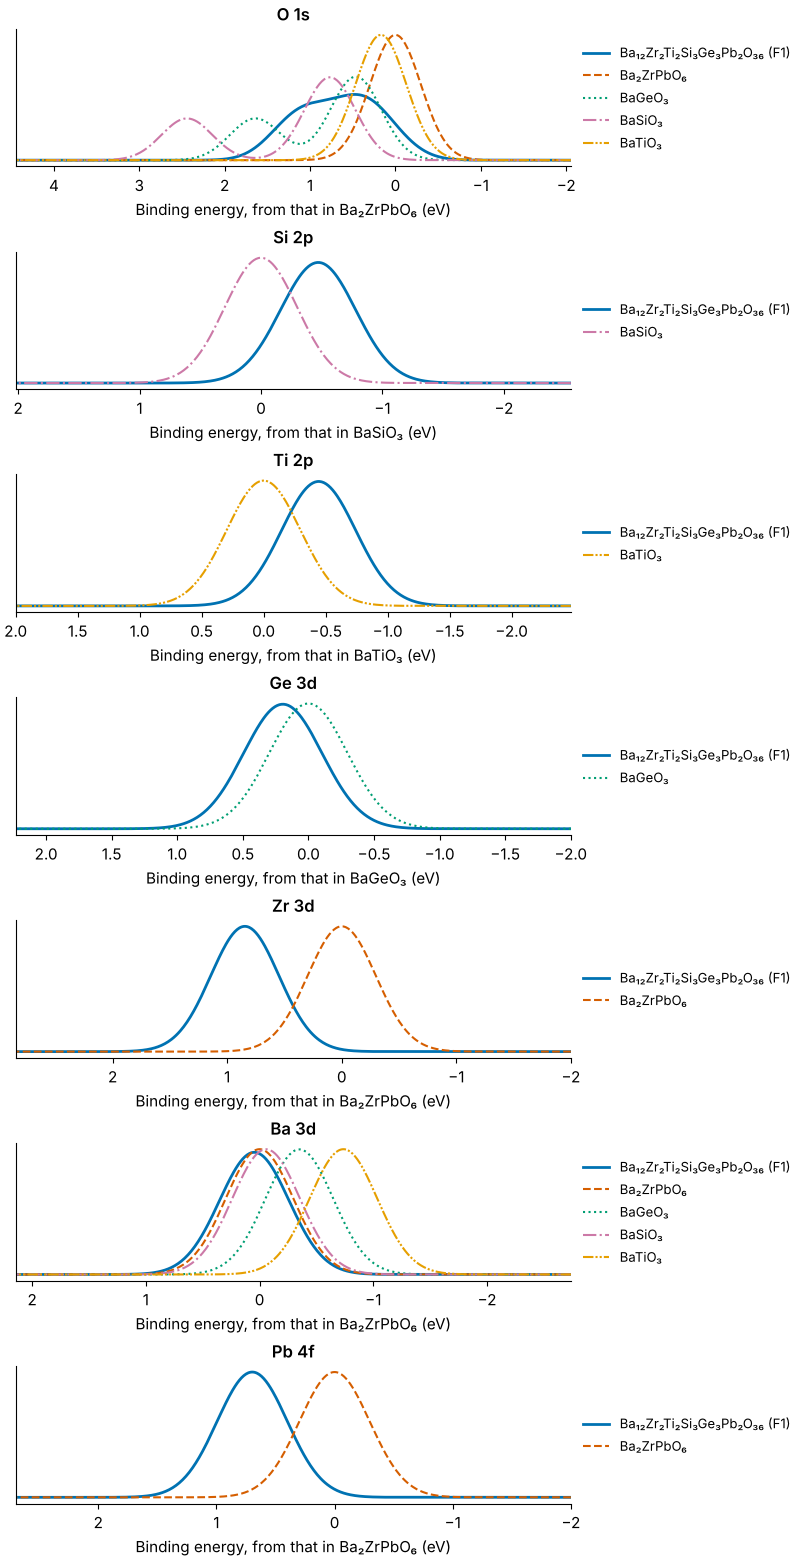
The core-level photoemission lines of Ba12Zr2Ti2Si3Ge3Pb2O36 (F1) and of its competing phases, with a core hole, in r²SCAN. Each crystal's energies are counted from its own valence top, or Fermi level if it has no gap, so unless both are metals, an offset between two crystals' lines includes the difference between those zeros. Each panel's zero is the mean line of the phase that its axis names. Lines are drawn 0.7 eV wide, without spin–orbit partners or satellites.

### Wall times

Each is the whole time from the start to the converged result. Like runs can differ several times over from one machine to another.

```
VASP, r²SCAN, core levels, Ba12Zr2Ti2Si3Ge3Pb2O36 (F1-1), 60 atoms, 500 eV, 3×3×3 k-points: 22.1 min on 16 virtual CPU cores (AMD EPYC)
VASP, LAK, core levels, Ba12Zr2Ti2Si3Ge3Pb2O36 (F1-1), 60 atoms, 500 eV, 3×3×3 k-points: 31.5 min on 16 virtual CPU cores (AMD EPYC)
VASP, r²SCAN, permittivity, Ba12Zr2Ti2Si3Ge3Pb2O36 (F1-1), 60 atoms, 450 eV, 3×3×3 k-points: 35.9 min on 16 virtual CPU cores (Intel(R) Xeon(R) Processor @ 2.80GHz)
VASP, r²SCAN, ground state, a hole in O2's 1s and its K edge, Ba12Zr2Ti2Si3Ge3Pb2O36 (F1-1), 60 atoms, 450 eV, 2×2×2 k-points, then 704 bands on 3×3×3: 16.1 min on 16 virtual CPU cores (AMD EPYC)
VASP, r²SCAN, ground state, a hole in O10's 1s and its K edge, Ba12Zr2Ti2Si3Ge3Pb2O36 (F1-1), 60 atoms, 450 eV, 2×2×2 k-points, then 704 bands on 3×3×3: 19.2 min on 16 virtual CPU cores (AMD EPYC)
VASP, r²SCAN, ground state, a hole in O11's 1s and its K edge, Ba12Zr2Ti2Si3Ge3Pb2O36 (F1-1), 60 atoms, 450 eV, 2×2×2 k-points, then 704 bands on 3×3×3: 28.2 min on 16 virtual CPU cores (Intel(R) Xeon(R) Processor @ 2.80GHz)
VASP, r²SCAN, ground state, a hole in O14's 1s and its K edge, Ba12Zr2Ti2Si3Ge3Pb2O36 (F1-1), 60 atoms, 450 eV, 2×2×2 k-points, then 704 bands on 3×3×3: 17.2 min on 16 virtual CPU cores (Intel(R) Xeon(R) Processor)
VASP, r²SCAN, ground state, a hole in O16's 1s and its K edge, Ba12Zr2Ti2Si3Ge3Pb2O36 (F1-1), 60 atoms, 450 eV, 2×2×2 k-points, then 704 bands on 3×3×3: 14.3 min on 16 virtual CPU cores (AMD EPYC)
VASP, r²SCAN, ground state, a hole in O18's 1s and its K edge, Ba12Zr2Ti2Si3Ge3Pb2O36 (F1-1), 60 atoms, 450 eV, 2×2×2 k-points, then 704 bands on 3×3×3: 21.5 min on 16 virtual CPU cores (AMD EPYC)
VASP, r²SCAN, ground state, a hole in O20's 1s and its K edge, Ba12Zr2Ti2Si3Ge3Pb2O36 (F1-1), 60 atoms, 450 eV, 2×2×2 k-points, then 704 bands on 3×3×3: 20.7 min on 16 virtual CPU cores (AMD EPYC)
VASP, r²SCAN, ground state, a hole in O24's 1s and its K edge, Ba12Zr2Ti2Si3Ge3Pb2O36 (F1-1), 60 atoms, 450 eV, 2×2×2 k-points, then 704 bands on 3×3×3: 22.4 min on 16 virtual CPU cores (AMD EPYC)
VASP, r²SCAN, ground state and a hole in Si2's 2p, Ba12Zr2Ti2Si3Ge3Pb2O36 (F1-1), 60 atoms, 450 eV, 2×2×2 k-points: 8.1 min on 16 virtual CPU cores (Intel(R) Xeon(R) Processor @ 2.80GHz)
VASP, r²SCAN, ground state and a hole in Si3's 2p, Ba12Zr2Ti2Si3Ge3Pb2O36 (F1-1), 60 atoms, 450 eV, 2×2×2 k-points: 6.3 min on 16 virtual CPU cores (AMD EPYC)
VASP, r²SCAN, ground state and a hole in Ti1's 2p, Ba12Zr2Ti2Si3Ge3Pb2O36 (F1-1), 60 atoms, 450 eV, 2×2×2 k-points: 9.3 min on 16 virtual CPU cores (AMD EPYC)
VASP, r²SCAN, ground state and a hole in Ti2's 2p, Ba12Zr2Ti2Si3Ge3Pb2O36 (F1-1), 60 atoms, 450 eV, 2×2×2 k-points: 12.7 min on 16 virtual CPU cores (AMD EPYC)
VASP, r²SCAN, ground state and a hole in Ge1's 3d, Ba12Zr2Ti2Si3Ge3Pb2O36 (F1-1), 60 atoms, 450 eV, 2×2×2 k-points: 6.6 min on 16 virtual CPU cores (Intel(R) Xeon(R) Processor)
VASP, r²SCAN, ground state and a hole in Zr1's 3d, Ba12Zr2Ti2Si3Ge3Pb2O36 (F1-1), 60 atoms, 450 eV, 2×2×2 k-points: 18.1 min on 16 virtual CPU cores (Intel(R) Xeon(R) Processor @ 2.80GHz)
VASP, r²SCAN, ground state and a hole in Ba2's 3d, Ba12Zr2Ti2Si3Ge3Pb2O36 (F1-1), 60 atoms, 450 eV, 2×2×2 k-points: 17.4 min on 16 virtual CPU cores (AMD EPYC)
VASP, r²SCAN, ground state and a hole in Ba4's 3d, Ba12Zr2Ti2Si3Ge3Pb2O36 (F1-1), 60 atoms, 450 eV, 2×2×2 k-points: 74.7 min on 16 virtual CPU cores (AMD EPYC)
VASP, r²SCAN, ground state and a hole in Ba5's 3d, Ba12Zr2Ti2Si3Ge3Pb2O36 (F1-1), 60 atoms, 450 eV, 2×2×2 k-points: 12.3 min on 16 virtual CPU cores (Intel(R) Xeon(R) Processor)
VASP, r²SCAN, ground state and a hole in Ba7's 3d, Ba12Zr2Ti2Si3Ge3Pb2O36 (F1-1), 60 atoms, 450 eV, 2×2×2 k-points: 31.0 min on 16 virtual CPU cores (AMD EPYC)
VASP, r²SCAN, ground state and a hole in Ba8's 3d, Ba12Zr2Ti2Si3Ge3Pb2O36 (F1-1), 60 atoms, 450 eV, 2×2×2 k-points: 42.2 min on 16 virtual CPU cores (AMD EPYC)
VASP, r²SCAN, ground state and a hole in Ba9's 3d, Ba12Zr2Ti2Si3Ge3Pb2O36 (F1-1), 60 atoms, 450 eV, 2×2×2 k-points: 44.1 min on 16 virtual CPU cores (AMD EPYC)
VASP, r²SCAN, ground state and a hole in Ba12's 3d, Ba12Zr2Ti2Si3Ge3Pb2O36 (F1-1), 60 atoms, 450 eV, 2×2×2 k-points: 10.7 min on 16 virtual CPU cores (AMD EPYC)
VASP, r²SCAN, ground state and a hole in Pb2's 4f, Ba12Zr2Ti2Si3Ge3Pb2O36 (F1-1), 60 atoms, 450 eV, 2×2×2 k-points: 7.0 min on 16 virtual CPU cores (Intel(R) Xeon(R) Processor)
VASP, r²SCAN, core levels, Ba2ZrPbO6, 10 atoms, 500 eV, 5×5×5 k-points: 1.5 min on 16 virtual CPU cores (AMD EPYC)
VASP, LAK, core levels, Ba2ZrPbO6, 10 atoms, 500 eV, 5×5×5 k-points: 1.7 min on 16 virtual CPU cores (AMD EPYC)
VASP, r²SCAN, permittivity, Ba2ZrPbO6, 10 atoms, 450 eV, 6×6×6 k-points: 4.8 min on 16 virtual CPU cores (AMD EPYC)
VASP, r²SCAN, ground state, a hole in O2's 1s and its K edge, Ba2ZrPbO6, 40 atoms, 450 eV, 3×3×2 k-points, then 496 bands on 4×4×3: 15.6 min on 16 virtual CPU cores (AMD EPYC)
VASP, r²SCAN, ground state, a hole in O3's 1s and its K edge, Ba2ZrPbO6, 40 atoms, 450 eV, 3×3×2 k-points, then 496 bands on 4×4×3: 13.9 min on 16 virtual CPU cores (AMD EPYC)
VASP, r²SCAN, ground state and a hole in Zr1's 3d, Ba2ZrPbO6, 40 atoms, 450 eV, 3×3×2 k-points: 5.4 min on 16 virtual CPU cores (AMD EPYC)
VASP, r²SCAN, ground state and a hole in Ba1's 3d, Ba2ZrPbO6, 40 atoms, 450 eV, 3×3×2 k-points: 13.7 min on 16 virtual CPU cores (AMD EPYC)
VASP, r²SCAN, ground state and a hole in Pb1's 4f, Ba2ZrPbO6, 40 atoms, 450 eV, 3×3×2 k-points: 7.6 min on 16 virtual CPU cores (AMD EPYC)
VASP, r²SCAN, core levels, BaGeO3, 30 atoms, 500 eV, 4×4×2 k-points: 4.8 min on 16 virtual CPU cores (AMD EPYC)
VASP, LAK, core levels, BaGeO3, 30 atoms, 500 eV, 4×4×2 k-points: 6.5 min on 16 virtual CPU cores (AMD EPYC)
VASP, r²SCAN, permittivity, BaGeO3, 30 atoms, 450 eV, 3×3×2 k-points: 4.4 min on 16 virtual CPU cores (AMD EPYC)
VASP, r²SCAN, ground state, a hole in O3's 1s and its K edge, BaGeO3, 90 atoms, 450 eV, 2×2×2 k-points, then 1200 bands on 3×3×3: 22.6 min on 60 virtual CPU cores (AMD EPYC)
VASP, r²SCAN, ground state, a hole in O4's 1s and its K edge, BaGeO3, 90 atoms, 450 eV, 2×2×2 k-points, then 1200 bands on 3×3×3: 34.2 min on 60 virtual CPU cores (AMD EPYC)
VASP, r²SCAN, ground state and a hole in Ge1's 3d, BaGeO3, 90 atoms, 450 eV, 2×2×2 k-points: 24.7 min on 16 virtual CPU cores (AMD EPYC)
VASP, r²SCAN, ground state and a hole in Ba2's 3d, BaGeO3, 90 atoms, 450 eV, 2×2×2 k-points: 58.9 min on 16 virtual CPU cores (AMD EPYC)
VASP, r²SCAN, core levels, BaSiO3, 30 atoms, 500 eV, 4×4×2 k-points: 6.0 min on 16 virtual CPU cores (AMD EPYC)
VASP, LAK, core levels, BaSiO3, 30 atoms, 500 eV, 4×4×2 k-points: 5.3 min on 16 virtual CPU cores (AMD EPYC)
VASP, r²SCAN, permittivity, BaSiO3, 30 atoms, 450 eV, 4×4×2 k-points: 4.2 min on 16 virtual CPU cores (AMD EPYC)
VASP, r²SCAN, ground state, a hole in O2's 1s and its K edge, BaSiO3, 90 atoms, 450 eV, 2×2×2 k-points, then 1140 bands on 3×3×3: 30.6 min on 60 virtual CPU cores (AMD EPYC)
VASP, r²SCAN, ground state, a hole in O3's 1s and its K edge, BaSiO3, 90 atoms, 450 eV, 2×2×2 k-points, then 1140 bands on 3×3×3: 24.9 min on 60 virtual CPU cores (Intel(R) Xeon(R) Processor)
VASP, r²SCAN, ground state and a hole in Si1's 2p, BaSiO3, 90 atoms, 450 eV, 2×2×2 k-points: 19.4 min on 16 virtual CPU cores (AMD EPYC)
VASP, r²SCAN, ground state and a hole in Ba2's 3d, BaSiO3, 90 atoms, 450 eV, 2×2×2 k-points: 35.7 min on 16 virtual CPU cores (AMD EPYC)
VASP, r²SCAN, core levels, BaTiO3, 5 atoms, 500 eV, 6×6×6 k-points: 0.25 min on 16 virtual CPU cores (AMD EPYC)
VASP, LAK, core levels, BaTiO3, 5 atoms, 500 eV, 6×6×6 k-points: 0.52 min on 16 virtual CPU cores (AMD EPYC)
VASP, r²SCAN, permittivity, BaTiO3, 5 atoms, 450 eV, 7×7×7 k-points: 0.47 min on 16 virtual CPU cores (Intel(R) Xeon(R) Processor)
VASP, r²SCAN, ground state, a hole in O1's 1s and its K edge, BaTiO3, 45 atoms, 450 eV, 2×2×2 k-points, then 512 bands on 3×3×3: 10.8 min on 16 virtual CPU cores (AMD EPYC)
VASP, r²SCAN, ground state and a hole in Ti1's 2p, BaTiO3, 45 atoms, 450 eV, 2×2×2 k-points: 4.7 min on 16 virtual CPU cores (Intel(R) Xeon(R) Processor @ 2.80GHz)
VASP, r²SCAN, ground state and a hole in Ba1's 3d, BaTiO3, 45 atoms, 450 eV, 2×2×2 k-points: 29.4 min on 16 virtual CPU cores (AMD EPYC)
```

Further known sources of error: forms, sites, paths or phases that the search missed.

## Valence photoemission of Ba12Zr2Ti2Si3Ge3Pb2O36, polymorph F1

An X-ray ejects a valence electron from close to a nucleus, where its orbital is much as in the free atom. So the spectrum is the density of filled states, with each element's s, p, d and f parts weighted by that atomic shell's cross-section: I(E) = Σ (σ/s) × D(E), with s the share that is explained below. The weights fall at different rates as the photons harden, so two photon energies tell the orbitals apart.

The states are from r²SCAN, at a cutoff of 500 eV, on the structure that r²SCAN+rVV10 relaxed, and are repeated in LAK, a meta-GGA of another design, for an error bar. Their energies are Kohn–Sham levels, which put localised bands at too small a binding energy. Spin–orbit splitting, satellites, lifetimes and the angle of emission are left out. Spectra are broadened to 0.6 eV at half height.

A cross-section is for a whole electron, while D(E) counts only the part of each state that lies inside the atoms' spheres. So each cross-section is divided by the share of the free atom's orbital that lies inside the same sphere. That is rough where the share is small, as for a cation's empty outer shells.

Nothing bound by more than 34 eV is shown.

Ordering of polymorph F1: F1-1, P1, 60 atoms, standing for orderings with 100% of the polymorph's weight at 300 K.

For reference, Ba2ZrPbO6, BaGeO3, BaSiO3 and BaTiO3 are relaxed in the same way and put through the same calculation. They made up the lowest mixture of competing phases at 0 K in the learned potential of the structure search. DFT may favour another mixture, so a sample that split could hold other phases, with other spectra.

The cross-sections are calculated for free atoms in their ground configurations, in the Hartree–Fock–Slater model, without relativity. For each electron of a shell l they are σ = (4π²αω/3)[l R(l − 1)² + (l + 1) R(l + 1)²]/(2l + 1), with R the radial dipole integral to the continuum. Each orbital is given the cross-section of the element's outermost shell of that kind. Where the filled s or p shell beneath is in the valence too, states within 6 eV of that deep band's peak are given the deep shell's cross-section instead. A d or f part with no such shell in the valence is mostly the neighbours' tails, and gets no weight.

| Shell | Level in the free atom (eV) | Barns per electron at 1.5 keV | Barns per electron at 6 keV | Radius set for the sphere (Å) | Share inside it |
| --- | --- | --- | --- | --- | --- |
| O 2s | -29.2 | 934 | 18.3 | 0.85 | 0.85 |
| O 2p | -14.2 | 63.5 | 0.31 | 0.85 | 0.778 |
| Si 3s | -13.6 | 538 | 16.4 | 1.11 | 0.571 |
| Si 3p | -6.5 | 92.5 | 0.771 | 1.11 | 0.358 |
| Ti 4s | -6.2 | 237 | 10.4 | 1.45 | 0.315 |
| Ti 4p | -3.4 | 58.3 | 0.831 | 1.45 | 0.104 |
| Ti 3p | -44.6 | 1800 | 25.2 | 1.45 | 0.997 |
| Ti 3d | -8.6 | 90.9 | 0.285 | 1.45 | 0.938 |
| Ge 4s | -14.4 | 744 | 42.5 | 1.2 | 0.66 |
| Ge 4p | -6.4 | 382 | 9.03 | 1.2 | 0.387 |
| Ge 3d | -39.4 | 1880 | 9.91 | 1.2 | 0.997 |
| Zr 5p | -3.2 | 102 | 3.34 | 1.45 | 0.0668 |
| Zr 4p | -37.1 | 2290 | 75.9 | 1.45 | 0.988 |
| Zr 4d | -7.0 | 586 | 4.87 | 1.45 | 0.821 |
| Ba 6s | -4.5 | 146 | 10.2 | 1.45 | 0.0748 |
| Ba 5s | -36.0 | 1490 | 103 | 1.45 | 0.961 |
| Ba 6p | -2.7 | 70.7 | 3.51 | 1.45 | 0.0259 |
| Ba 5p | -22.9 | 1370 | 68.1 | 1.45 | 0.907 |
| Ba 5d | -4.9 | 552 | 9.43 | 1.45 | 0.538 |
| Pb 6s | -12.1 | 567 | 44.1 | 1.45 | 0.658 |
| Pb 6p | -5.8 | 339 | 24.6 | 1.45 | 0.385 |
| Pb 5d | -30.8 | 3830 | 153 | 1.45 | 0.992 |
| Zr 5s | -5.9 | 234 | 14.9 | 1.45 | 0.235 |

### Ba12Zr2Ti2Si3Ge3Pb2O36, polymorph F1, ordering F1-1

In r²SCAN, on a 3×3×3 mesh, the highest filled level is at 4.3265 eV. The settings and the last cycles are below, and then, as a sample of VASP's projections, those of the highest filled band at the first k-point. The atoms are 36 O, 3 Si, 2 Ti, 3 Ge, 2 Zr, 12 Ba, 2 Pb, in that order.

```
ENCUT = 500
ISMEAR = 0
SIGMA = 0.03
METAGGA = R2SCAN
LORBIT = 1
RWIGS = 0.85 1.11 1.45 1.2 1.45 1.45 1.45

       N       E                     dE             d eps       ncg     rms          rms(c)
DAV:   7    -0.981801302308E+03   -0.28055E-04   -0.71033E-04 12264   0.125E-01    0.604E-02
DAV:   8    -0.981801339021E+03   -0.36713E-04   -0.93103E-05  7040   0.728E-02
   1 F= -.98180134E+03 E0= -.98180134E+03  d E =-.337190-133

band   235 # energy    4.31252083 # occ.  2.00000000
ion      s     py     pz     px    dxy    dyz    dz2    dxz  x2-y2  fy3x2   fxyz   fyz2    fz3   fxz2   fzx2    fx3    tot
    1  0.000  0.001  0.009  0.002  0.000  0.000  0.000  0.000  0.000  0.000  0.000  0.000  0.000  0.000  0.000  0.000  0.012
    2  0.000  0.002  0.003  0.002  0.000  0.000  0.000  0.000  0.000  0.000  0.000  0.000  0.000  0.000  0.000  0.000  0.007
    3  0.000  0.001  0.005  0.001  0.000  0.000  0.000  0.000  0.000  0.000  0.000  0.000  0.000  0.000  0.000  0.000  0.006
    4  0.000  0.000  0.000  0.000  0.000  0.000  0.000  0.000  0.000  0.000  0.000  0.000  0.000  0.000  0.000  0.000  0.000
    5  0.000  0.002  0.018  0.006  0.000  0.000  0.000  0.000  0.000  0.000  0.000  0.000  0.000  0.000  0.000  0.000  0.026
    6  0.000  0.001  0.007  0.005  0.000  0.000  0.000  0.000  0.000  0.000  0.000  0.000  0.000  0.000  0.000  0.000  0.013
    7  0.000  0.009  0.073  0.011  0.000  0.000  0.000  0.000  0.000  0.000  0.000  0.000  0.000  0.000  0.000  0.000  0.094
    8  0.000  0.006  0.007  0.008  0.000  0.000  0.000  0.000  0.000  0.000  0.000  0.000  0.000  0.000  0.000  0.000  0.020
    9  0.000  0.001  0.000  0.003  0.000  0.000  0.000  0.000  0.000  0.000  0.000  0.000  0.000  0.000  0.000  0.000  0.004
   10  0.000  0.003  0.001  0.000  0.000  0.000  0.000  0.000  0.000  0.000  0.000  0.000  0.000  0.000  0.000  0.000  0.004
   11  0.000  0.008  0.071  0.045  0.000  0.000  0.000  0.000  0.000  0.000  0.000  0.000  0.000  0.000  0.000  0.000  0.124
   12  0.000  0.031  0.013  0.009  0.000  0.000  0.000  0.000  0.000  0.000  0.000  0.000  0.000  0.000  0.000  0.000  0.053
   13  0.000  0.000  0.003  0.001  0.000  0.000  0.000  0.000  0.000  0.000  0.000  0.000  0.000  0.000  0.000  0.000  0.005
   14  0.000  0.000  0.001  0.003  0.000  0.000  0.000  0.000  0.000  0.000  0.000  0.000  0.000  0.000  0.000  0.000  0.004
   15  0.000  0.000  0.003  0.000  0.000  0.000  0.000  0.000  0.000  0.000  0.000  0.000  0.000  0.000  0.000  0.000  0.004
   16  0.000  0.000  0.002  0.001  0.000  0.000  0.000  0.000  0.000  0.000  0.000  0.000  0.000  0.000  0.000  0.000  0.003
   17  0.000  0.000  0.000  0.002  0.000  0.000  0.000  0.000  0.000  0.000  0.000  0.000  0.000  0.000  0.000  0.000  0.002
   18  0.000  0.000  0.002  0.000  0.000  0.000  0.000  0.000  0.000  0.000  0.000  0.000  0.000  0.000  0.000  0.000  0.003
   19  0.000  0.002  0.004  0.001  0.000  0.000  0.000  0.000  0.000  0.000  0.000  0.000  0.000  0.000  0.000  0.000  0.007
   20  0.000  0.000  0.006  0.004  0.000  0.000  0.000  0.000  0.000  0.000  0.000  0.000  0.000  0.000  0.000  0.000  0.010
   21  0.000  0.000  0.000  0.000  0.000  0.000  0.000  0.000  0.000  0.000  0.000  0.000  0.000  0.000  0.000  0.000  0.001
   22  0.000  0.002  0.007  0.000  0.000  0.000  0.000  0.000  0.000  0.000  0.000  0.000  0.000  0.000  0.000  0.000  0.009
   23  0.000  0.000  0.010  0.007  0.000  0.000  0.000  0.000  0.000  0.000  0.000  0.000  0.000  0.000  0.000  0.000  0.017
   24  0.000  0.002  0.014  0.007  0.000  0.000  0.000  0.000  0.000  0.000  0.000  0.000  0.000  0.000  0.000  0.000  0.023
   25  0.000  0.003  0.008  0.007  0.000  0.000  0.000  0.000  0.000  0.000  0.000  0.000  0.000  0.000  0.000  0.000  0.018
   26  0.000  0.014  0.064  0.017  0.000  0.000  0.000  0.000  0.000  0.000  0.000  0.000  0.000  0.000  0.000  0.000  0.095
   27  0.000  0.000  0.001  0.000  0.000  0.000  0.000  0.000  0.000  0.000  0.000  0.000  0.000  0.000  0.000  0.000  0.001
   28  0.000  0.000  0.000  0.001  0.000  0.000  0.000  0.000  0.000  0.000  0.000  0.000  0.000  0.000  0.000  0.000  0.001
   29  0.000  0.018  0.009  0.009  0.000  0.000  0.000  0.000  0.000  0.000  0.000  0.000  0.000  0.000  0.000  0.000  0.036
   30  0.000  0.005  0.041  0.025  0.000  0.000  0.000  0.000  0.000  0.000  0.000  0.000  0.000  0.000  0.000  0.000  0.071
   31  0.000  0.000  0.001  0.002  0.000  0.000  0.000  0.000  0.000  0.000  0.000  0.000  0.000  0.000  0.000  0.000  0.002
   32  0.000  0.000  0.004  0.002  0.000  0.000  0.000  0.000  0.000  0.000  0.000  0.000  0.000  0.000  0.000  0.000  0.007
   33  0.000  0.000  0.002  0.001  0.000  0.000  0.000  0.000  0.000  0.000  0.000  0.000  0.000  0.000  0.000  0.000  0.003
   34  0.000  0.000  0.004  0.000  0.000  0.000  0.000  0.000  0.000  0.000  0.000  0.000  0.000  0.000  0.000  0.000  0.004
   35  0.000  0.000  0.002  0.001  0.000  0.000  0.000  0.000  0.000  0.000  0.000  0.000  0.000  0.000  0.000  0.000  0.003
   36  0.000  0.000  0.000  0.000  0.000  0.000  0.000  0.000  0.000  0.000  0.000  0.000  0.000  0.000  0.000  0.000  0.000
   37  0.000  0.000  0.000  0.000  0.000  0.000  0.000  0.000  0.000  0.000  0.000  0.000  0.000  0.000  0.000  0.000  0.000
   38  0.000  0.000  0.000  0.000  0.001  0.001  0.000  0.000  0.000  0.000  0.000  0.001  0.000  0.000  0.000  0.000  0.004
   39  0.000  0.000  0.000  0.000  0.000  0.000  0.000  0.000  0.000  0.000  0.000  0.000  0.000  0.000  0.000  0.000  0.001
   40  0.000  0.000  0.000  0.000  0.000  0.000  0.000  0.000  0.000  0.000  0.000  0.001  0.000  0.000  0.000  0.000  0.002
   41  0.000  0.002  0.000  0.001  0.000  0.000  0.000  0.000  0.000  0.000  0.000  0.003  0.000  0.001  0.000  0.001  0.009
   42  0.000  0.000  0.000  0.000  0.000  0.000  0.000  0.000  0.000  0.000  0.000  0.000  0.000  0.000  0.000  0.000  0.001
   43  0.000  0.000  0.000  0.000  0.000  0.000  0.000  0.000  0.000  0.000  0.000  0.000  0.000  0.000  0.000  0.000  0.001
   44  0.000  0.000  0.000  0.000  0.000  0.000  0.000  0.000  0.000  0.000  0.000  0.000  0.000  0.000  0.000  0.000  0.002
   45  0.000  0.000  0.000  0.000  0.000  0.000  0.000  0.000  0.000  0.000  0.000  0.000  0.000  0.000  0.000  0.000  0.001
   46  0.000  0.000  0.000  0.000  0.000  0.000  0.000  0.000  0.000  0.000  0.000  0.000  0.000  0.000  0.000  0.000  0.000
   47  0.000  0.000  0.000  0.000  0.000  0.000  0.000  0.000  0.000  0.000  0.000  0.000  0.000  0.000  0.000  0.000  0.002
   48  0.000  0.000  0.000  0.000  0.000  0.000  0.000  0.000  0.000  0.000  0.000  0.000  0.000  0.000  0.000  0.000  0.001
   49  0.000  0.000  0.000  0.000  0.000  0.000  0.000  0.000  0.000  0.000  0.000  0.000  0.000  0.000  0.000  0.000  0.002
   50  0.000  0.000  0.000  0.000  0.000  0.000  0.000  0.000  0.000  0.000  0.000  0.000  0.000  0.000  0.000  0.000  0.000
   51  0.000  0.000  0.000  0.001  0.000  0.000  0.000  0.000  0.000  0.000  0.000  0.000  0.000  0.000  0.000  0.000  0.002
   52  0.000  0.000  0.000  0.000  0.000  0.000  0.000  0.000  0.000  0.000  0.000  0.000  0.000  0.000  0.000  0.000  0.002
   53  0.000  0.000  0.000  0.000  0.000  0.000  0.000  0.000  0.000  0.000  0.000  0.000  0.000  0.000  0.000  0.000  0.001
   54  0.000  0.000  0.000  0.000  0.000  0.000  0.000  0.000  0.000  0.000  0.000  0.000  0.000  0.000  0.000  0.000  0.001
   55  0.000  0.000  0.000  0.000  0.000  0.000  0.000  0.000  0.000  0.000  0.000  0.000  0.000  0.000  0.000  0.000  0.001
   56  0.000  0.000  0.000  0.000  0.000  0.000  0.000  0.000  0.000  0.000  0.000  0.000  0.000  0.000  0.000  0.000  0.002
   57  0.000  0.000  0.000  0.000  0.000  0.000  0.000  0.000  0.000  0.000  0.000  0.000  0.000  0.000  0.000  0.000  0.002
   58  0.000  0.000  0.000  0.001  0.000  0.000  0.000  0.000  0.000  0.000  0.000  0.000  0.000  0.000  0.000  0.000  0.002
   59  0.000  0.000  0.000  0.000  0.000  0.000  0.000  0.000  0.000  0.000  0.000  0.000  0.000  0.000  0.000  0.000  0.000
   60  0.000  0.000  0.000  0.000  0.000  0.000  0.000  0.000  0.000  0.000  0.000  0.000  0.000  0.000  0.000  0.000  0.000
tot    0.002  0.118  0.395  0.188  0.003  0.003  0.002  0.002  0.002  0.001  0.000  0.006  0.001  0.002  0.003  0.003  0.731
```

In LAK, on a 3×3×3 mesh, the highest filled level is at 4.5232 eV. The settings and the last cycles are below, and then, as a sample of VASP's projections, those of the highest filled band at the first k-point. The atoms are 36 O, 3 Si, 2 Ti, 3 Ge, 2 Zr, 12 Ba, 2 Pb, in that order.

```
ENCUT = 500
ISMEAR = 0
SIGMA = 0.03
METAGGA = LAK
LORBIT = 1
RWIGS = 0.85 1.11 1.45 1.2 1.45 1.45 1.45

       N       E                     dE             d eps       ncg     rms          rms(c)
DAV:   7     0.238236073860E+03   -0.46232E-04   -0.27264E-03 15752   0.233E-01    0.153E-01
DAV:   8     0.238236060951E+03   -0.12909E-04   -0.42502E-04  8216   0.905E-02
   1 F= 0.23823606E+03 E0= 0.23823606E+03  d E =-.345556E-19

band   235 # energy    4.50868755 # occ.  2.00000000
ion      s     py     pz     px    dxy    dyz    dz2    dxz  x2-y2  fy3x2   fxyz   fyz2    fz3   fxz2   fzx2    fx3    tot
    1  0.000  0.001  0.008  0.001  0.000  0.000  0.000  0.000  0.000  0.000  0.000  0.000  0.000  0.000  0.000  0.000  0.010
    2  0.000  0.001  0.003  0.002  0.000  0.000  0.000  0.000  0.000  0.000  0.000  0.000  0.000  0.000  0.000  0.000  0.006
    3  0.000  0.001  0.005  0.001  0.000  0.000  0.000  0.000  0.000  0.000  0.000  0.000  0.000  0.000  0.000  0.000  0.007
    4  0.000  0.000  0.000  0.000  0.000  0.000  0.000  0.000  0.000  0.000  0.000  0.000  0.000  0.000  0.000  0.000  0.000
    5  0.000  0.002  0.017  0.006  0.000  0.000  0.000  0.000  0.000  0.000  0.000  0.000  0.000  0.000  0.000  0.000  0.024
    6  0.000  0.001  0.007  0.005  0.000  0.000  0.000  0.000  0.000  0.000  0.000  0.000  0.000  0.000  0.000  0.000  0.012
    7  0.000  0.009  0.074  0.011  0.000  0.000  0.000  0.000  0.000  0.000  0.000  0.000  0.000  0.000  0.000  0.000  0.095
    8  0.000  0.006  0.007  0.007  0.000  0.000  0.000  0.000  0.000  0.000  0.000  0.000  0.000  0.000  0.000  0.000  0.019
    9  0.000  0.001  0.000  0.004  0.000  0.000  0.000  0.000  0.000  0.000  0.000  0.000  0.000  0.000  0.000  0.000  0.005
   10  0.000  0.004  0.001  0.000  0.000  0.000  0.000  0.000  0.000  0.000  0.000  0.000  0.000  0.000  0.000  0.000  0.005
   11  0.000  0.008  0.074  0.050  0.000  0.000  0.000  0.000  0.000  0.000  0.000  0.000  0.000  0.000  0.000  0.000  0.131
   12  0.000  0.033  0.013  0.008  0.000  0.000  0.000  0.000  0.000  0.000  0.000  0.000  0.000  0.000  0.000  0.000  0.054
   13  0.000  0.000  0.003  0.001  0.000  0.000  0.000  0.000  0.000  0.000  0.000  0.000  0.000  0.000  0.000  0.000  0.004
   14  0.000  0.000  0.001  0.003  0.000  0.000  0.000  0.000  0.000  0.000  0.000  0.000  0.000  0.000  0.000  0.000  0.004
   15  0.000  0.000  0.003  0.000  0.000  0.000  0.000  0.000  0.000  0.000  0.000  0.000  0.000  0.000  0.000  0.000  0.004
   16  0.000  0.000  0.002  0.001  0.000  0.000  0.000  0.000  0.000  0.000  0.000  0.000  0.000  0.000  0.000  0.000  0.003
   17  0.000  0.000  0.000  0.001  0.000  0.000  0.000  0.000  0.000  0.000  0.000  0.000  0.000  0.000  0.000  0.000  0.002
   18  0.000  0.000  0.002  0.000  0.000  0.000  0.000  0.000  0.000  0.000  0.000  0.000  0.000  0.000  0.000  0.000  0.002
   19  0.000  0.002  0.003  0.001  0.000  0.000  0.000  0.000  0.000  0.000  0.000  0.000  0.000  0.000  0.000  0.000  0.006
   20  0.000  0.000  0.005  0.003  0.000  0.000  0.000  0.000  0.000  0.000  0.000  0.000  0.000  0.000  0.000  0.000  0.009
   21  0.000  0.000  0.000  0.000  0.000  0.000  0.000  0.000  0.000  0.000  0.000  0.000  0.000  0.000  0.000  0.000  0.000
   22  0.000  0.002  0.007  0.000  0.000  0.000  0.000  0.000  0.000  0.000  0.000  0.000  0.000  0.000  0.000  0.000  0.009
   23  0.000  0.000  0.010  0.006  0.000  0.000  0.000  0.000  0.000  0.000  0.000  0.000  0.000  0.000  0.000  0.000  0.016
   24  0.000  0.002  0.013  0.006  0.000  0.000  0.000  0.000  0.000  0.000  0.000  0.000  0.000  0.000  0.000  0.000  0.021
   25  0.000  0.003  0.007  0.007  0.000  0.000  0.000  0.000  0.000  0.000  0.000  0.000  0.000  0.000  0.000  0.000  0.017
   26  0.000  0.014  0.064  0.017  0.000  0.000  0.000  0.000  0.000  0.000  0.000  0.000  0.000  0.000  0.000  0.000  0.095
   27  0.000  0.000  0.001  0.000  0.000  0.000  0.000  0.000  0.000  0.000  0.000  0.000  0.000  0.000  0.000  0.000  0.001
   28  0.000  0.000  0.000  0.001  0.000  0.000  0.000  0.000  0.000  0.000  0.000  0.000  0.000  0.000  0.000  0.000  0.001
   29  0.000  0.018  0.008  0.009  0.000  0.000  0.000  0.000  0.000  0.000  0.000  0.000  0.000  0.000  0.000  0.000  0.036
   30  0.000  0.005  0.041  0.026  0.000  0.000  0.000  0.000  0.000  0.000  0.000  0.000  0.000  0.000  0.000  0.000  0.073
   31  0.000  0.000  0.001  0.002  0.000  0.000  0.000  0.000  0.000  0.000  0.000  0.000  0.000  0.000  0.000  0.000  0.002
   32  0.000  0.000  0.004  0.002  0.000  0.000  0.000  0.000  0.000  0.000  0.000  0.000  0.000  0.000  0.000  0.000  0.007
   33  0.000  0.000  0.001  0.001  0.000  0.000  0.000  0.000  0.000  0.000  0.000  0.000  0.000  0.000  0.000  0.000  0.003
   34  0.000  0.000  0.003  0.000  0.000  0.000  0.000  0.000  0.000  0.000  0.000  0.000  0.000  0.000  0.000  0.000  0.004
   35  0.000  0.000  0.002  0.001  0.000  0.000  0.000  0.000  0.000  0.000  0.000  0.000  0.000  0.000  0.000  0.000  0.003
   36  0.000  0.000  0.000  0.000  0.000  0.000  0.000  0.000  0.000  0.000  0.000  0.000  0.000  0.000  0.000  0.000  0.000
   37  0.000  0.000  0.000  0.000  0.000  0.000  0.000  0.000  0.000  0.000  0.000  0.000  0.000  0.000  0.000  0.000  0.000
   38  0.000  0.000  0.000  0.000  0.001  0.001  0.000  0.000  0.000  0.000  0.000  0.001  0.000  0.000  0.000  0.000  0.004
   39  0.000  0.000  0.000  0.000  0.000  0.000  0.000  0.000  0.000  0.000  0.000  0.000  0.000  0.000  0.000  0.000  0.001
   40  0.000  0.000  0.000  0.000  0.000  0.000  0.000  0.000  0.000  0.000  0.000  0.001  0.000  0.000  0.000  0.000  0.002
   41  0.000  0.002  0.000  0.001  0.000  0.000  0.000  0.000  0.000  0.000  0.000  0.003  0.000  0.001  0.000  0.001  0.010
   42  0.000  0.000  0.000  0.000  0.000  0.000  0.000  0.000  0.000  0.000  0.000  0.000  0.000  0.000  0.000  0.000  0.001
   43  0.000  0.000  0.000  0.000  0.000  0.000  0.000  0.000  0.000  0.000  0.000  0.000  0.000  0.000  0.000  0.000  0.001
   44  0.000  0.000  0.000  0.000  0.000  0.000  0.000  0.000  0.000  0.000  0.000  0.000  0.000  0.000  0.000  0.000  0.002
   45  0.000  0.000  0.000  0.000  0.000  0.000  0.000  0.000  0.000  0.000  0.000  0.000  0.000  0.000  0.000  0.000  0.001
   46  0.000  0.000  0.000  0.000  0.000  0.000  0.000  0.000  0.000  0.000  0.000  0.000  0.000  0.000  0.000  0.000  0.000
   47  0.000  0.000  0.000  0.000  0.000  0.000  0.000  0.000  0.000  0.000  0.000  0.000  0.000  0.000  0.000  0.000  0.002
   48  0.000  0.000  0.000  0.000  0.000  0.000  0.000  0.000  0.000  0.000  0.000  0.000  0.000  0.000  0.000  0.000  0.001
   49  0.000  0.000  0.000  0.000  0.000  0.000  0.000  0.000  0.000  0.000  0.000  0.000  0.000  0.000  0.000  0.000  0.002
   50  0.000  0.000  0.000  0.000  0.000  0.000  0.000  0.000  0.000  0.000  0.000  0.000  0.000  0.000  0.000  0.000  0.000
   51  0.000  0.000  0.000  0.001  0.000  0.000  0.000  0.000  0.000  0.000  0.000  0.000  0.000  0.000  0.000  0.000  0.002
   52  0.000  0.000  0.000  0.000  0.000  0.000  0.000  0.000  0.000  0.000  0.000  0.000  0.000  0.000  0.000  0.000  0.002
   53  0.000  0.000  0.000  0.000  0.000  0.000  0.000  0.000  0.000  0.000  0.000  0.000  0.000  0.000  0.000  0.000  0.001
   54  0.000  0.000  0.000  0.000  0.000  0.000  0.000  0.000  0.000  0.000  0.000  0.000  0.000  0.000  0.000  0.000  0.001
   55  0.000  0.000  0.000  0.000  0.000  0.000  0.000  0.000  0.000  0.000  0.000  0.000  0.000  0.000  0.000  0.000  0.001
   56  0.000  0.000  0.000  0.000  0.000  0.000  0.000  0.000  0.000  0.000  0.000  0.000  0.000  0.000  0.000  0.000  0.002
   57  0.000  0.000  0.000  0.000  0.000  0.000  0.000  0.000  0.000  0.000  0.000  0.000  0.000  0.000  0.000  0.000  0.002
   58  0.000  0.000  0.000  0.001  0.000  0.000  0.000  0.000  0.000  0.000  0.000  0.000  0.000  0.000  0.000  0.000  0.002
   59  0.000  0.000  0.000  0.000  0.000  0.000  0.000  0.000  0.000  0.000  0.000  0.000  0.000  0.000  0.000  0.000  0.000
   60  0.000  0.000  0.000  0.000  0.000  0.000  0.000  0.000  0.000  0.000  0.000  0.000  0.000  0.000  0.000  0.000  0.000
tot    0.002  0.118  0.391  0.190  0.003  0.003  0.002  0.002  0.002  0.001  0.000  0.006  0.001  0.002  0.003  0.003  0.729
```

The filled states of r²SCAN, per eV and atom, summed from VASP's projections with a Gaussian of standard deviation 0.15 eV, and the two spectra in barns per eV and atom, are below. Rows with next to no filled states are left out.

| Binding energy (eV) | O s | O p | Si s | Si p | Si d | Ti s | Ti p | Ti d | Ti f | Ge s | Ge p | Ge d | Zr p | Zr d | Ba s | Ba p | Ba d | Pb s | Pb p | Pb d | At 1.5 keV | At 6 keV |
| --- | --- | --- | --- | --- | --- | --- | --- | --- | --- | --- | --- | --- | --- | --- | --- | --- | --- | --- | --- | --- | --- | --- |
| -0.4 | 0.000 | 0.001 | 0.000 | 0.000 | 0.000 | 0.000 | 0.000 | 0.000 | 0.000 | 0.000 | 0.000 | 0.000 | 0.000 | 0.000 | 0.000 | 0.000 | 0.000 | 0.000 | 0.000 | 0.000 | 2.71 | 0.0447 |
| -0.2 | 0.000 | 0.027 | 0.000 | 0.000 | 0.000 | 0.000 | 0.000 | 0.000 | 0.000 | 0.000 | 0.000 | 0.000 | 0.000 | 0.000 | 0.000 | 0.000 | 0.000 | 0.000 | 0.000 | 0.000 | 11.6 | 0.204 |
| 0.0 | 0.000 | 0.184 | 0.000 | 0.000 | 0.001 | 0.000 | 0.001 | 0.001 | 0.001 | 0.000 | 0.000 | 0.001 | 0.000 | 0.000 | 0.000 | 0.002 | 0.002 | 0.000 | 0.000 | 0.000 | 32.1 | 0.612 |
| 0.2 | 0.001 | 0.420 | 0.000 | 0.001 | 0.002 | 0.000 | 0.001 | 0.002 | 0.003 | 0.000 | 0.000 | 0.001 | 0.000 | 0.001 | 0.000 | 0.006 | 0.005 | 0.000 | 0.000 | 0.000 | 62.5 | 1.32 |
| 0.4 | 0.001 | 0.543 | 0.000 | 0.001 | 0.003 | 0.001 | 0.001 | 0.005 | 0.004 | 0.000 | 0.001 | 0.002 | 0.001 | 0.001 | 0.001 | 0.010 | 0.007 | 0.000 | 0.000 | 0.001 | 95.9 | 2.21 |
| 0.6 | 0.002 | 0.643 | 0.000 | 0.001 | 0.003 | 0.002 | 0.002 | 0.008 | 0.006 | 0.001 | 0.002 | 0.003 | 0.001 | 0.002 | 0.001 | 0.015 | 0.009 | 0.000 | 0.000 | 0.002 | 127 | 3.09 |
| 0.8 | 0.003 | 0.723 | 0.000 | 0.002 | 0.005 | 0.002 | 0.003 | 0.011 | 0.006 | 0.001 | 0.003 | 0.004 | 0.002 | 0.002 | 0.001 | 0.017 | 0.011 | 0.000 | 0.001 | 0.004 | 149 | 3.7 |
| 1.0 | 0.003 | 0.746 | 0.000 | 0.003 | 0.006 | 0.002 | 0.004 | 0.010 | 0.005 | 0.001 | 0.003 | 0.005 | 0.002 | 0.003 | 0.001 | 0.016 | 0.012 | 0.000 | 0.001 | 0.004 | 156 | 3.89 |
| 1.2 | 0.003 | 0.640 | 0.000 | 0.003 | 0.006 | 0.002 | 0.004 | 0.010 | 0.004 | 0.001 | 0.003 | 0.005 | 0.002 | 0.003 | 0.001 | 0.014 | 0.011 | 0.000 | 0.001 | 0.004 | 152 | 3.84 |
| 1.4 | 0.003 | 0.541 | 0.000 | 0.003 | 0.007 | 0.002 | 0.005 | 0.010 | 0.002 | 0.001 | 0.003 | 0.005 | 0.002 | 0.004 | 0.001 | 0.014 | 0.009 | 0.000 | 0.001 | 0.005 | 149 | 3.9 |
| 1.6 | 0.003 | 0.552 | 0.001 | 0.003 | 0.009 | 0.003 | 0.006 | 0.013 | 0.002 | 0.001 | 0.002 | 0.006 | 0.003 | 0.005 | 0.001 | 0.016 | 0.009 | 0.000 | 0.001 | 0.005 | 157 | 4.23 |
| 1.8 | 0.003 | 0.570 | 0.001 | 0.004 | 0.010 | 0.004 | 0.007 | 0.023 | 0.002 | 0.001 | 0.002 | 0.006 | 0.003 | 0.006 | 0.001 | 0.018 | 0.009 | 0.000 | 0.001 | 0.005 | 167 | 4.63 |
| 2.0 | 0.003 | 0.562 | 0.001 | 0.003 | 0.010 | 0.004 | 0.008 | 0.044 | 0.002 | 0.001 | 0.002 | 0.006 | 0.002 | 0.007 | 0.002 | 0.021 | 0.010 | 0.000 | 0.001 | 0.005 | 172 | 4.89 |
| 2.2 | 0.003 | 0.541 | 0.001 | 0.003 | 0.009 | 0.003 | 0.007 | 0.058 | 0.002 | 0.001 | 0.002 | 0.005 | 0.002 | 0.008 | 0.002 | 0.023 | 0.011 | 0.000 | 0.001 | 0.004 | 164 | 4.74 |
| 2.4 | 0.002 | 0.416 | 0.001 | 0.003 | 0.008 | 0.001 | 0.004 | 0.044 | 0.001 | 0.000 | 0.002 | 0.003 | 0.002 | 0.009 | 0.003 | 0.018 | 0.009 | 0.000 | 0.001 | 0.003 | 140 | 4.08 |
| 2.6 | 0.002 | 0.286 | 0.001 | 0.004 | 0.004 | 0.001 | 0.002 | 0.022 | 0.001 | 0.000 | 0.003 | 0.002 | 0.002 | 0.014 | 0.002 | 0.012 | 0.005 | 0.000 | 0.001 | 0.002 | 115 | 3.33 |
| 2.8 | 0.003 | 0.249 | 0.001 | 0.006 | 0.003 | 0.001 | 0.001 | 0.011 | 0.000 | 0.001 | 0.005 | 0.002 | 0.002 | 0.018 | 0.002 | 0.010 | 0.004 | 0.001 | 0.002 | 0.002 | 101 | 2.92 |
| 3.0 | 0.004 | 0.217 | 0.001 | 0.010 | 0.002 | 0.001 | 0.001 | 0.007 | 0.000 | 0.001 | 0.005 | 0.002 | 0.002 | 0.013 | 0.002 | 0.008 | 0.003 | 0.001 | 0.003 | 0.003 | 97.2 | 2.87 |
| 3.2 | 0.006 | 0.219 | 0.001 | 0.015 | 0.001 | 0.001 | 0.002 | 0.008 | 0.000 | 0.001 | 0.008 | 0.001 | 0.003 | 0.008 | 0.001 | 0.008 | 0.003 | 0.001 | 0.007 | 0.003 | 103 | 3.13 |
| 3.4 | 0.008 | 0.266 | 0.002 | 0.017 | 0.001 | 0.001 | 0.002 | 0.009 | 0.001 | 0.001 | 0.015 | 0.001 | 0.004 | 0.008 | 0.002 | 0.009 | 0.003 | 0.001 | 0.012 | 0.002 | 116 | 3.58 |
| 3.6 | 0.009 | 0.298 | 0.002 | 0.017 | 0.001 | 0.001 | 0.002 | 0.012 | 0.001 | 0.001 | 0.023 | 0.001 | 0.004 | 0.008 | 0.002 | 0.010 | 0.004 | 0.001 | 0.015 | 0.002 | 124 | 3.82 |
| 3.8 | 0.008 | 0.258 | 0.003 | 0.016 | 0.001 | 0.002 | 0.002 | 0.012 | 0.000 | 0.001 | 0.025 | 0.001 | 0.003 | 0.007 | 0.001 | 0.009 | 0.004 | 0.001 | 0.011 | 0.001 | 119 | 3.6 |
| 4.0 | 0.006 | 0.211 | 0.003 | 0.013 | 0.001 | 0.003 | 0.002 | 0.008 | 0.000 | 0.001 | 0.023 | 0.001 | 0.003 | 0.009 | 0.001 | 0.006 | 0.003 | 0.001 | 0.007 | 0.001 | 105 | 3.11 |
| 4.2 | 0.005 | 0.183 | 0.004 | 0.010 | 0.001 | 0.004 | 0.001 | 0.004 | 0.000 | 0.001 | 0.021 | 0.001 | 0.002 | 0.011 | 0.000 | 0.005 | 0.002 | 0.001 | 0.007 | 0.001 | 88.1 | 2.55 |
| 4.4 | 0.003 | 0.118 | 0.003 | 0.005 | 0.000 | 0.002 | 0.001 | 0.002 | 0.000 | 0.001 | 0.014 | 0.001 | 0.001 | 0.010 | 0.000 | 0.003 | 0.001 | 0.001 | 0.005 | 0.001 | 68.5 | 1.93 |
| 4.6 | 0.003 | 0.092 | 0.003 | 0.005 | 0.001 | 0.001 | 0.000 | 0.001 | 0.000 | 0.001 | 0.011 | 0.001 | 0.001 | 0.012 | 0.000 | 0.002 | 0.001 | 0.001 | 0.002 | 0.001 | 51.5 | 1.38 |
| 4.8 | 0.002 | 0.083 | 0.003 | 0.007 | 0.001 | 0.000 | 0.000 | 0.000 | 0.000 | 0.000 | 0.008 | 0.001 | 0.001 | 0.012 | 0.000 | 0.001 | 0.000 | 0.001 | 0.002 | 0.000 | 36.6 | 0.952 |
| 5.0 | 0.001 | 0.036 | 0.001 | 0.005 | 0.001 | 0.000 | 0.000 | 0.000 | 0.000 | 0.000 | 0.002 | 0.000 | 0.000 | 0.003 | 0.000 | 0.001 | 0.000 | 0.000 | 0.003 | 0.000 | 21.4 | 0.585 |
| 5.2 | 0.000 | 0.013 | 0.000 | 0.002 | 0.000 | 0.000 | 0.000 | 0.000 | 0.000 | 0.000 | 0.000 | 0.000 | 0.000 | 0.000 | 0.000 | 0.000 | 0.000 | 0.000 | 0.002 | 0.000 | 11.9 | 0.383 |
| 5.4 | 0.001 | 0.016 | 0.002 | 0.002 | 0.000 | 0.000 | 0.000 | 0.000 | 0.000 | 0.000 | 0.000 | 0.000 | 0.000 | 0.000 | 0.000 | 0.000 | 0.000 | 0.001 | 0.002 | 0.000 | 11.1 | 0.407 |
| 5.6 | 0.002 | 0.027 | 0.004 | 0.003 | 0.000 | 0.000 | 0.000 | 0.000 | 0.000 | 0.000 | 0.000 | 0.000 | 0.000 | 0.000 | 0.000 | 0.001 | 0.000 | 0.002 | 0.003 | 0.000 | 14.8 | 0.527 |
| 5.8 | 0.002 | 0.018 | 0.005 | 0.001 | 0.000 | 0.000 | 0.000 | 0.000 | 0.000 | 0.000 | 0.000 | 0.000 | 0.000 | 0.001 | 0.000 | 0.000 | 0.000 | 0.001 | 0.001 | 0.000 | 21.7 | 0.711 |
| 6.0 | 0.007 | 0.050 | 0.016 | 0.002 | 0.000 | 0.000 | 0.000 | 0.000 | 0.000 | 0.002 | 0.000 | 0.000 | 0.001 | 0.003 | 0.000 | 0.001 | 0.000 | 0.001 | 0.002 | 0.000 | 31.5 | 1 |
| 6.2 | 0.007 | 0.054 | 0.017 | 0.002 | 0.000 | 0.000 | 0.000 | 0.000 | 0.000 | 0.001 | 0.000 | 0.000 | 0.001 | 0.002 | 0.000 | 0.001 | 0.000 | 0.001 | 0.004 | 0.000 | 37.1 | 1.24 |
| 6.4 | 0.005 | 0.030 | 0.007 | 0.001 | 0.000 | 0.000 | 0.000 | 0.000 | 0.000 | 0.006 | 0.000 | 0.000 | 0.000 | 0.001 | 0.000 | 0.001 | 0.000 | 0.000 | 0.003 | 0.000 | 42 | 1.59 |
| 6.6 | 0.010 | 0.043 | 0.003 | 0.000 | 0.000 | 0.000 | 0.000 | 0.000 | 0.000 | 0.026 | 0.000 | 0.000 | 0.001 | 0.002 | 0.000 | 0.001 | 0.000 | 0.000 | 0.001 | 0.000 | 55.9 | 2.3 |
| 6.8 | 0.015 | 0.063 | 0.001 | 0.000 | 0.000 | 0.000 | 0.000 | 0.001 | 0.000 | 0.043 | 0.001 | 0.000 | 0.002 | 0.006 | 0.000 | 0.002 | 0.000 | 0.000 | 0.000 | 0.000 | 67.2 | 2.84 |
| 7.0 | 0.013 | 0.054 | 0.001 | 0.000 | 0.000 | 0.000 | 0.000 | 0.001 | 0.000 | 0.037 | 0.001 | 0.000 | 0.001 | 0.006 | 0.000 | 0.002 | 0.000 | 0.000 | 0.000 | 0.000 | 57.7 | 2.45 |
| 7.2 | 0.003 | 0.015 | 0.000 | 0.000 | 0.000 | 0.000 | 0.000 | 0.000 | 0.000 | 0.010 | 0.000 | 0.000 | 0.000 | 0.002 | 0.000 | 0.000 | 0.000 | 0.000 | 0.000 | 0.000 | 34.7 | 1.54 |
| 7.4 | 0.001 | 0.005 | 0.000 | 0.000 | 0.000 | 0.000 | 0.000 | 0.000 | 0.000 | 0.001 | 0.000 | 0.000 | 0.000 | 0.000 | 0.000 | 0.000 | 0.000 | 0.005 | 0.000 | 0.000 | 24.2 | 1.27 |
| 7.6 | 0.004 | 0.021 | 0.001 | 0.001 | 0.000 | 0.000 | 0.000 | 0.001 | 0.000 | 0.000 | 0.000 | 0.000 | 0.000 | 0.001 | 0.000 | 0.001 | 0.000 | 0.026 | 0.000 | 0.000 | 33 | 1.92 |
| 7.8 | 0.006 | 0.037 | 0.004 | 0.002 | 0.001 | 0.000 | 0.001 | 0.001 | 0.000 | 0.000 | 0.000 | 0.000 | 0.000 | 0.002 | 0.000 | 0.001 | 0.000 | 0.043 | 0.000 | 0.001 | 42.1 | 2.47 |
| 8.0 | 0.005 | 0.027 | 0.003 | 0.001 | 0.000 | 0.000 | 0.000 | 0.001 | 0.000 | 0.000 | 0.000 | 0.000 | 0.000 | 0.001 | 0.000 | 0.001 | 0.000 | 0.030 | 0.000 | 0.001 | 35 | 2.04 |
| 8.2 | 0.001 | 0.006 | 0.001 | 0.000 | 0.000 | 0.000 | 0.000 | 0.000 | 0.000 | 0.000 | 0.000 | 0.000 | 0.000 | 0.000 | 0.000 | 0.000 | 0.000 | 0.007 | 0.000 | 0.000 | 17.7 | 1.03 |
| 8.4 | 0.000 | 0.000 | 0.000 | 0.000 | 0.000 | 0.000 | 0.000 | 0.000 | 0.000 | 0.000 | 0.000 | 0.000 | 0.000 | 0.000 | 0.000 | 0.000 | 0.000 | 0.000 | 0.000 | 0.000 | 5.31 | 0.307 |
| 9.6 | 0.000 | 0.000 | 0.000 | 0.000 | 0.000 | 0.000 | 0.000 | 0.000 | 0.000 | 0.000 | 0.000 | 0.000 | 0.000 | 0.000 | 0.000 | 0.001 | 0.000 | 0.000 | 0.000 | 0.000 | 59.2 | 2.92 |
| 9.8 | 0.000 | 0.000 | 0.000 | 0.000 | 0.000 | 0.000 | 0.000 | 0.000 | 0.000 | 0.000 | 0.000 | 0.000 | 0.000 | 0.000 | 0.000 | 0.038 | 0.000 | 0.000 | 0.000 | 0.000 | 280 | 13.8 |
| 10.0 | 0.004 | 0.003 | 0.000 | 0.000 | 0.000 | 0.000 | 0.000 | 0.000 | 0.000 | 0.000 | 0.000 | 0.000 | 0.000 | 0.000 | 0.000 | 0.384 | 0.000 | 0.000 | 0.000 | 0.000 | 805 | 39.6 |
| 10.2 | 0.017 | 0.013 | 0.001 | 0.000 | 0.000 | 0.000 | 0.000 | 0.001 | 0.000 | 0.001 | 0.000 | 0.000 | 0.000 | 0.000 | 0.000 | 1.128 | 0.000 | 0.000 | 0.000 | 0.001 | 1480 | 72.5 |
| 10.4 | 0.025 | 0.023 | 0.001 | 0.001 | 0.000 | 0.000 | 0.000 | 0.001 | 0.000 | 0.001 | 0.001 | 0.000 | 0.000 | 0.000 | 0.000 | 1.484 | 0.000 | 0.000 | 0.000 | 0.001 | 1800 | 88.4 |
| 10.6 | 0.019 | 0.021 | 0.001 | 0.001 | 0.000 | 0.000 | 0.000 | 0.001 | 0.000 | 0.001 | 0.001 | 0.000 | 0.000 | 0.000 | 0.000 | 1.118 | 0.000 | 0.000 | 0.000 | 0.001 | 1510 | 74.2 |
| 10.8 | 0.007 | 0.011 | 0.000 | 0.000 | 0.000 | 0.000 | 0.000 | 0.001 | 0.000 | 0.000 | 0.000 | 0.000 | 0.000 | 0.000 | 0.000 | 0.473 | 0.000 | 0.000 | 0.000 | 0.001 | 880 | 43.2 |
| 11.0 | 0.001 | 0.002 | 0.000 | 0.000 | 0.000 | 0.000 | 0.000 | 0.000 | 0.000 | 0.000 | 0.000 | 0.000 | 0.000 | 0.000 | 0.000 | 0.098 | 0.000 | 0.000 | 0.000 | 0.000 | 352 | 17.3 |
| 11.2 | 0.000 | 0.000 | 0.000 | 0.000 | 0.000 | 0.000 | 0.000 | 0.000 | 0.000 | 0.000 | 0.000 | 0.000 | 0.000 | 0.000 | 0.000 | 0.007 | 0.000 | 0.000 | 0.000 | 0.000 | 93.5 | 4.59 |
| 14.2 | 0.000 | 0.000 | 0.000 | 0.000 | 0.000 | 0.000 | 0.000 | 0.000 | 0.000 | 0.000 | 0.000 | 0.000 | 0.000 | 0.000 | 0.000 | 0.000 | 0.000 | 0.000 | 0.000 | 0.001 | 43.4 | 1.62 |
| 14.4 | 0.008 | 0.000 | 0.000 | 0.000 | 0.000 | 0.000 | 0.000 | 0.000 | 0.000 | 0.000 | 0.000 | 0.000 | 0.000 | 0.000 | 0.000 | 0.000 | 0.000 | 0.000 | 0.000 | 0.017 | 144 | 5.38 |
| 14.6 | 0.040 | 0.002 | 0.000 | 0.000 | 0.000 | 0.000 | 0.001 | 0.001 | 0.000 | 0.000 | 0.000 | 0.000 | 0.001 | 0.001 | 0.000 | 0.001 | 0.000 | 0.000 | 0.000 | 0.086 | 270 | 10.1 |
| 14.8 | 0.038 | 0.002 | 0.000 | 0.000 | 0.000 | 0.000 | 0.001 | 0.001 | 0.000 | 0.000 | 0.000 | 0.000 | 0.001 | 0.001 | 0.000 | 0.001 | 0.000 | 0.000 | 0.000 | 0.083 | 324 | 12.2 |
| 15.0 | 0.018 | 0.002 | 0.000 | 0.001 | 0.000 | 0.000 | 0.000 | 0.000 | 0.000 | 0.000 | 0.000 | 0.000 | 0.000 | 0.000 | 0.000 | 0.000 | 0.000 | 0.000 | 0.000 | 0.054 | 335 | 12.7 |
| 15.2 | 0.033 | 0.004 | 0.000 | 0.002 | 0.001 | 0.000 | 0.000 | 0.000 | 0.000 | 0.000 | 0.000 | 0.000 | 0.000 | 0.000 | 0.000 | 0.000 | 0.000 | 0.001 | 0.000 | 0.116 | 355 | 13.6 |
| 15.4 | 0.018 | 0.002 | 0.000 | 0.001 | 0.000 | 0.000 | 0.000 | 0.000 | 0.000 | 0.000 | 0.000 | 0.000 | 0.000 | 0.000 | 0.000 | 0.000 | 0.000 | 0.000 | 0.000 | 0.064 | 389 | 15.1 |
| 15.6 | 0.002 | 0.000 | 0.000 | 0.000 | 0.000 | 0.000 | 0.000 | 0.000 | 0.000 | 0.000 | 0.000 | 0.000 | 0.000 | 0.000 | 0.000 | 0.000 | 0.000 | 0.000 | 0.000 | 0.062 | 632 | 25 |
| 15.8 | 0.000 | 0.001 | 0.000 | 0.000 | 0.000 | 0.000 | 0.000 | 0.000 | 0.000 | 0.000 | 0.000 | 0.000 | 0.000 | 0.000 | 0.000 | 0.000 | 0.000 | 0.000 | 0.000 | 0.366 | 1060 | 42.2 |
| 16.0 | 0.001 | 0.001 | 0.000 | 0.000 | 0.000 | 0.000 | 0.000 | 0.000 | 0.000 | 0.000 | 0.000 | 0.000 | 0.000 | 0.000 | 0.000 | 0.000 | 0.000 | 0.000 | 0.000 | 0.441 | 1120 | 44.4 |
| 16.2 | 0.017 | 0.000 | 0.000 | 0.000 | 0.000 | 0.000 | 0.001 | 0.001 | 0.000 | 0.000 | 0.000 | 0.000 | 0.000 | 0.000 | 0.000 | 0.000 | 0.000 | 0.000 | 0.000 | 0.095 | 708 | 26.9 |
| 16.4 | 0.128 | 0.000 | 0.000 | 0.000 | 0.000 | 0.001 | 0.007 | 0.008 | 0.002 | 0.000 | 0.000 | 0.002 | 0.000 | 0.000 | 0.000 | 0.002 | 0.000 | 0.000 | 0.000 | 0.004 | 364 | 11.4 |
| 16.6 | 0.245 | 0.001 | 0.000 | 0.000 | 0.000 | 0.004 | 0.011 | 0.012 | 0.004 | 0.001 | 0.002 | 0.006 | 0.001 | 0.000 | 0.000 | 0.003 | 0.000 | 0.000 | 0.000 | 0.001 | 296 | 6.72 |
| 16.8 | 0.251 | 0.001 | 0.000 | 0.001 | 0.000 | 0.003 | 0.006 | 0.006 | 0.003 | 0.001 | 0.004 | 0.010 | 0.002 | 0.000 | 0.001 | 0.003 | 0.000 | 0.000 | 0.000 | 0.001 | 334 | 6.94 |
| 17.0 | 0.282 | 0.002 | 0.001 | 0.003 | 0.001 | 0.002 | 0.004 | 0.003 | 0.002 | 0.001 | 0.005 | 0.008 | 0.004 | 0.001 | 0.001 | 0.003 | 0.000 | 0.000 | 0.002 | 0.001 | 409 | 8.51 |
| 17.2 | 0.422 | 0.003 | 0.001 | 0.009 | 0.003 | 0.001 | 0.003 | 0.002 | 0.001 | 0.001 | 0.006 | 0.006 | 0.007 | 0.001 | 0.001 | 0.004 | 0.000 | 0.000 | 0.005 | 0.001 | 524 | 11 |
| 17.4 | 0.574 | 0.005 | 0.002 | 0.015 | 0.005 | 0.001 | 0.001 | 0.001 | 0.000 | 0.000 | 0.013 | 0.009 | 0.007 | 0.002 | 0.001 | 0.006 | 0.000 | 0.000 | 0.003 | 0.004 | 607 | 12.9 |
| 17.6 | 0.501 | 0.005 | 0.003 | 0.012 | 0.006 | 0.001 | 0.000 | 0.001 | 0.000 | 0.000 | 0.012 | 0.009 | 0.004 | 0.003 | 0.001 | 0.005 | 0.000 | 0.001 | 0.002 | 0.007 | 567 | 12.4 |
| 17.8 | 0.249 | 0.002 | 0.002 | 0.005 | 0.003 | 0.001 | 0.001 | 0.000 | 0.000 | 0.000 | 0.004 | 0.004 | 0.002 | 0.002 | 0.001 | 0.003 | 0.000 | 0.002 | 0.001 | 0.013 | 459 | 11 |
| 18.0 | 0.182 | 0.001 | 0.000 | 0.003 | 0.001 | 0.001 | 0.001 | 0.001 | 0.000 | 0.000 | 0.001 | 0.001 | 0.002 | 0.001 | 0.001 | 0.002 | 0.000 | 0.005 | 0.000 | 0.038 | 409 | 11.3 |
| 18.2 | 0.204 | 0.001 | 0.000 | 0.003 | 0.001 | 0.001 | 0.001 | 0.001 | 0.000 | 0.001 | 0.000 | 0.001 | 0.002 | 0.002 | 0.001 | 0.001 | 0.000 | 0.005 | 0.001 | 0.060 | 403 | 11.9 |
| 18.4 | 0.163 | 0.001 | 0.001 | 0.004 | 0.002 | 0.000 | 0.000 | 0.000 | 0.000 | 0.001 | 0.000 | 0.000 | 0.002 | 0.001 | 0.000 | 0.001 | 0.000 | 0.002 | 0.001 | 0.045 | 358 | 10.6 |
| 18.6 | 0.143 | 0.002 | 0.001 | 0.003 | 0.001 | 0.000 | 0.000 | 0.000 | 0.000 | 0.009 | 0.000 | 0.000 | 0.001 | 0.001 | 0.001 | 0.001 | 0.000 | 0.001 | 0.001 | 0.017 | 295 | 8.34 |
| 18.8 | 0.192 | 0.003 | 0.001 | 0.002 | 0.001 | 0.000 | 0.000 | 0.000 | 0.000 | 0.022 | 0.001 | 0.001 | 0.002 | 0.001 | 0.001 | 0.002 | 0.000 | 0.001 | 0.000 | 0.009 | 249 | 6.64 |
| 19.0 | 0.132 | 0.002 | 0.006 | 0.001 | 0.000 | 0.000 | 0.000 | 0.000 | 0.000 | 0.013 | 0.001 | 0.000 | 0.001 | 0.001 | 0.001 | 0.001 | 0.000 | 0.000 | 0.000 | 0.002 | 202 | 5.14 |
| 19.2 | 0.106 | 0.002 | 0.013 | 0.001 | 0.000 | 0.000 | 0.000 | 0.000 | 0.000 | 0.002 | 0.000 | 0.000 | 0.001 | 0.001 | 0.001 | 0.001 | 0.000 | 0.000 | 0.000 | 0.002 | 163 | 4.01 |
| 19.4 | 0.107 | 0.002 | 0.014 | 0.001 | 0.000 | 0.000 | 0.000 | 0.000 | 0.000 | 0.000 | 0.000 | 0.000 | 0.000 | 0.000 | 0.001 | 0.001 | 0.000 | 0.001 | 0.000 | 0.006 | 132 | 3.25 |
| 19.6 | 0.056 | 0.001 | 0.007 | 0.000 | 0.000 | 0.000 | 0.000 | 0.000 | 0.000 | 0.000 | 0.000 | 0.000 | 0.000 | 0.000 | 0.000 | 0.000 | 0.000 | 0.001 | 0.000 | 0.005 | 86.4 | 2.17 |
| 19.8 | 0.008 | 0.000 | 0.001 | 0.000 | 0.000 | 0.000 | 0.000 | 0.000 | 0.000 | 0.000 | 0.000 | 0.000 | 0.000 | 0.000 | 0.000 | 0.000 | 0.000 | 0.000 | 0.000 | 0.001 | 37 | 0.943 |
| 23.2 | 0.000 | 0.000 | 0.000 | 0.000 | 0.000 | 0.000 | 0.000 | 0.000 | 0.000 | 0.000 | 0.000 | 0.001 | 0.000 | 0.000 | 0.000 | 0.000 | 0.000 | 0.000 | 0.000 | 0.000 | 51.7 | 0.275 |
| 23.4 | 0.000 | 0.000 | 0.000 | 0.000 | 0.000 | 0.000 | 0.000 | 0.000 | 0.000 | 0.000 | 0.000 | 0.027 | 0.000 | 0.000 | 0.000 | 0.000 | 0.000 | 0.000 | 0.000 | 0.000 | 238 | 1.27 |
| 23.6 | 0.001 | 0.000 | 0.000 | 0.000 | 0.000 | 0.000 | 0.000 | 0.000 | 0.000 | 0.000 | 0.000 | 0.277 | 0.000 | 0.000 | 0.000 | 0.000 | 0.000 | 0.000 | 0.000 | 0.000 | 650 | 3.47 |
| 23.8 | 0.004 | 0.001 | 0.000 | 0.000 | 0.000 | 0.000 | 0.000 | 0.000 | 0.000 | 0.000 | 0.000 | 0.744 | 0.000 | 0.000 | 0.000 | 0.000 | 0.000 | 0.000 | 0.000 | 0.000 | 1100 | 5.9 |
| 24.0 | 0.012 | 0.003 | 0.000 | 0.000 | 0.000 | 0.000 | 0.000 | 0.000 | 0.000 | 0.000 | 0.000 | 0.796 | 0.000 | 0.000 | 0.000 | 0.000 | 0.000 | 0.000 | 0.000 | 0.000 | 1190 | 6.49 |
| 24.2 | 0.012 | 0.003 | 0.000 | 0.000 | 0.000 | 0.000 | 0.000 | 0.000 | 0.000 | 0.000 | 0.000 | 0.486 | 0.000 | 0.000 | 0.000 | 0.000 | 0.000 | 0.000 | 0.000 | 0.000 | 855 | 4.69 |
| 24.4 | 0.003 | 0.001 | 0.000 | 0.000 | 0.000 | 0.000 | 0.000 | 0.000 | 0.000 | 0.000 | 0.000 | 0.090 | 0.000 | 0.000 | 0.000 | 0.000 | 0.000 | 0.000 | 0.000 | 0.000 | 390 | 2.16 |
| 24.6 | 0.000 | 0.000 | 0.000 | 0.000 | 0.000 | 0.000 | 0.000 | 0.000 | 0.000 | 0.000 | 0.000 | 0.003 | 0.000 | 0.000 | 0.000 | 0.000 | 0.000 | 0.000 | 0.000 | 0.000 | 108 | 0.655 |
| 25.0 | 0.000 | 0.000 | 0.000 | 0.000 | 0.000 | 0.000 | 0.000 | 0.000 | 0.000 | 0.000 | 0.000 | 0.000 | 0.000 | 0.000 | 0.002 | 0.000 | 0.000 | 0.000 | 0.000 | 0.000 | 80.3 | 5.47 |
| 25.2 | 0.000 | 0.000 | 0.000 | 0.000 | 0.000 | 0.000 | 0.000 | 0.000 | 0.000 | 0.000 | 0.000 | 0.000 | 0.000 | 0.000 | 0.062 | 0.000 | 0.000 | 0.000 | 0.000 | 0.000 | 314 | 21.7 |
| 25.4 | 0.001 | 0.000 | 0.000 | 0.000 | 0.000 | 0.000 | 0.000 | 0.000 | 0.000 | 0.000 | 0.000 | 0.000 | 0.001 | 0.000 | 0.511 | 0.000 | 0.000 | 0.000 | 0.000 | 0.000 | 694 | 48.1 |
| 25.6 | 0.002 | 0.000 | 0.000 | 0.000 | 0.000 | 0.000 | 0.000 | 0.000 | 0.000 | 0.000 | 0.000 | 0.000 | 0.002 | 0.000 | 0.882 | 0.000 | 0.000 | 0.000 | 0.000 | 0.000 | 855 | 59.2 |
| 25.8 | 0.001 | 0.000 | 0.000 | 0.000 | 0.000 | 0.000 | 0.000 | 0.000 | 0.000 | 0.000 | 0.000 | 0.000 | 0.001 | 0.000 | 0.325 | 0.000 | 0.000 | 0.000 | 0.000 | 0.000 | 587 | 40.6 |
| 26.0 | 0.000 | 0.000 | 0.000 | 0.000 | 0.000 | 0.000 | 0.000 | 0.000 | 0.000 | 0.000 | 0.000 | 0.000 | 0.000 | 0.000 | 0.026 | 0.000 | 0.000 | 0.000 | 0.000 | 0.000 | 234 | 15.8 |
| 26.2 | 0.000 | 0.000 | 0.000 | 0.000 | 0.000 | 0.000 | 0.000 | 0.000 | 0.000 | 0.000 | 0.000 | 0.000 | 0.001 | 0.000 | 0.000 | 0.000 | 0.000 | 0.000 | 0.000 | 0.000 | 123 | 5.78 |
| 26.4 | 0.001 | 0.000 | 0.000 | 0.000 | 0.000 | 0.000 | 0.000 | 0.000 | 0.000 | 0.000 | 0.000 | 0.000 | 0.042 | 0.000 | 0.000 | 0.000 | 0.000 | 0.000 | 0.000 | 0.000 | 291 | 9.79 |
| 26.6 | 0.009 | 0.002 | 0.000 | 0.000 | 0.000 | 0.000 | 0.000 | 0.000 | 0.000 | 0.000 | 0.000 | 0.000 | 0.324 | 0.000 | 0.001 | 0.000 | 0.000 | 0.000 | 0.000 | 0.000 | 583 | 19.2 |
| 26.8 | 0.012 | 0.003 | 0.000 | 0.000 | 0.000 | 0.000 | 0.000 | 0.000 | 0.000 | 0.000 | 0.000 | 0.000 | 0.433 | 0.000 | 0.002 | 0.000 | 0.000 | 0.000 | 0.000 | 0.000 | 645 | 21.3 |
| 27.0 | 0.003 | 0.001 | 0.000 | 0.000 | 0.000 | 0.000 | 0.000 | 0.000 | 0.000 | 0.000 | 0.000 | 0.000 | 0.101 | 0.000 | 0.000 | 0.000 | 0.000 | 0.000 | 0.000 | 0.000 | 387 | 12.8 |
| 27.2 | 0.000 | 0.000 | 0.000 | 0.000 | 0.000 | 0.000 | 0.000 | 0.000 | 0.000 | 0.000 | 0.000 | 0.000 | 0.004 | 0.000 | 0.000 | 0.000 | 0.000 | 0.000 | 0.000 | 0.000 | 126 | 4.15 |
| 32.6 | 0.000 | 0.000 | 0.000 | 0.000 | 0.000 | 0.000 | 0.001 | 0.000 | 0.000 | 0.000 | 0.000 | 0.000 | 0.000 | 0.000 | 0.000 | 0.000 | 0.000 | 0.000 | 0.000 | 0.000 | 53.8 | 0.755 |
| 32.8 | 0.000 | 0.000 | 0.000 | 0.000 | 0.000 | 0.000 | 0.043 | 0.000 | 0.000 | 0.000 | 0.000 | 0.000 | 0.000 | 0.000 | 0.000 | 0.000 | 0.000 | 0.000 | 0.000 | 0.000 | 201 | 2.83 |
| 33.0 | 0.002 | 0.001 | 0.000 | 0.000 | 0.000 | 0.000 | 0.278 | 0.000 | 0.000 | 0.000 | 0.000 | 0.000 | 0.000 | 0.000 | 0.000 | 0.000 | 0.000 | 0.000 | 0.000 | 0.000 | 429 | 6.02 |
| 33.2 | 0.004 | 0.002 | 0.000 | 0.000 | 0.000 | 0.000 | 0.449 | 0.000 | 0.000 | 0.000 | 0.000 | 0.000 | 0.000 | 0.000 | 0.000 | 0.000 | 0.000 | 0.000 | 0.000 | 0.000 | 519 | 7.29 |
| 33.4 | 0.002 | 0.001 | 0.000 | 0.000 | 0.000 | 0.000 | 0.175 | 0.000 | 0.000 | 0.000 | 0.000 | 0.000 | 0.000 | 0.000 | 0.000 | 0.000 | 0.000 | 0.000 | 0.000 | 0.000 | 356 | 5 |
| 33.6 | 0.000 | 0.000 | 0.000 | 0.000 | 0.000 | 0.000 | 0.015 | 0.000 | 0.000 | 0.000 | 0.000 | 0.000 | 0.000 | 0.000 | 0.000 | 0.000 | 0.000 | 0.000 | 0.000 | 0.000 | 138 | 1.94 |

The peaks at 1.5 keV are below. A peak's place in LAK is the energy that has the same share of the electrons above it.

| Phase | Binding energy (eV) | In LAK (eV) | Height (b/eV per atom) | Made of |
| --- | --- | --- | --- | --- |
| F1-1 | 2.0 ± <0.1 | 2.0 | 172 | Ba p 32%, O p 26%, Pb d 11% |
| F1-1 | 3.6 ± <0.1 | 3.6 | 124 | Ba p 20%, O p 18%, Ge p 16% |
| F1-1 | 6.8 ± <0.1 | 6.8 | 67.2 | Ge s 55%, O s 20% |
| F1-1 | 7.8 ± 0.1 | 7.7 | 42.1 | Pb s 63%, O s 12% |
| F1-1 | 10.4 ± 0.1 | 10.5 | 1800 | Ba p 98% |
| F1-1 | 15.9 ± 0.2 | 16.1 | 1170 | Pb d 99% |
| F1-1 | 17.4 ± 0.5 | 17.9 | 607 | O s 87% |
| F1-1 | 23.9 ± 0.1 | 24.0 | 1210 | Ge d 99% |
| F1-1 | 25.6 ± 0.1 | 25.7 | 855 | Ba s 99% |
| F1-1 | 26.7 ± 0.3 | 27.0 | 661 | Zr p 98% |
| F1-1 | 33.2 ± 0.5 | 33.7 | 519 | Ti p 99% |

### Ba2ZrPbO6, a competing phase

In r²SCAN, on a 6×6×6 mesh, the highest filled level is at 4.3740 eV. The settings and the last cycles are below, and then, as a sample of VASP's projections, those of the highest filled band at the first k-point. The atoms are 6 O, 1 Zr, 2 Ba, 1 Pb, in that order.

```
ENCUT = 500
ISMEAR = 0
SIGMA = 0.03
METAGGA = R2SCAN
LORBIT = 1
RWIGS = 0.85 1.45 1.45 1.45

       N       E                     dE             d eps       ncg     rms          rms(c)
DAV:   7    -0.199895711375E+03    0.17886E-04   -0.55016E-05 14224   0.102E-01    0.634E-03
DAV:   8    -0.199895711183E+03    0.19169E-06   -0.55059E-06  9408   0.310E-02
   1 F= -.19989571E+03 E0= -.19989571E+03  d E =-.140420-107

band    42 # energy    4.35474565 # occ.  2.00000000
ion      s     py     pz     px    dxy    dyz    dz2    dxz  x2-y2  fy3x2   fxyz   fyz2    fz3   fxz2   fzx2    fx3    tot
    1  0.000  0.010  0.000  0.001  0.000  0.000  0.000  0.000  0.000  0.000  0.000  0.000  0.000  0.000  0.000  0.000  0.012
    2  0.000  0.129  0.035  0.004  0.000  0.000  0.000  0.000  0.000  0.000  0.000  0.000  0.000  0.000  0.000  0.000  0.168
    3  0.000  0.018  0.048  0.104  0.000  0.000  0.000  0.000  0.000  0.000  0.000  0.000  0.000  0.000  0.000  0.000  0.170
    4  0.000  0.018  0.048  0.104  0.000  0.000  0.000  0.000  0.000  0.000  0.000  0.000  0.000  0.000  0.000  0.000  0.170
    5  0.000  0.010  0.000  0.001  0.000  0.000  0.000  0.000  0.000  0.000  0.000  0.000  0.000  0.000  0.000  0.000  0.012
    6  0.000  0.129  0.035  0.004  0.000  0.000  0.000  0.000  0.000  0.000  0.000  0.000  0.000  0.000  0.000  0.000  0.168
    7  0.000  0.000  0.000  0.000  0.000  0.000  0.000  0.000  0.000  0.000  0.000  0.000  0.000  0.000  0.000  0.000  0.000
    8  0.000  0.000  0.000  0.000  0.000  0.000  0.001  0.001  0.000  0.000  0.000  0.001  0.000  0.000  0.000  0.002  0.005
    9  0.000  0.000  0.000  0.000  0.000  0.000  0.001  0.001  0.000  0.000  0.000  0.001  0.000  0.000  0.000  0.002  0.005
   10  0.000  0.000  0.000  0.000  0.000  0.000  0.000  0.000  0.000  0.000  0.000  0.000  0.000  0.000  0.000  0.000  0.001
tot    0.000  0.314  0.166  0.219  0.000  0.001  0.002  0.002  0.000  0.000  0.000  0.002  0.000  0.000  0.000  0.003  0.711
```

In LAK, on a 6×6×6 mesh, the highest filled level is at 4.5909 eV. The settings and the last cycles are below, and then, as a sample of VASP's projections, those of the highest filled band at the first k-point. The atoms are 6 O, 1 Zr, 2 Ba, 1 Pb, in that order.

```
ENCUT = 500
ISMEAR = 0
SIGMA = 0.03
METAGGA = LAK
LORBIT = 1
RWIGS = 0.85 1.45 1.45 1.45

       N       E                     dE             d eps       ncg     rms          rms(c)
DAV:   8     0.835514416387E+02    0.32777E-04   -0.51847E-05 14040   0.680E-02    0.153E-02
DAV:   9     0.835514422287E+02    0.58996E-06   -0.10515E-05 10264   0.389E-02
   1 F= 0.83551442E+02 E0= 0.83551442E+02  d E =-.738149-130

band    42 # energy    4.57359529 # occ.  2.00000000
ion      s     py     pz     px    dxy    dyz    dz2    dxz  x2-y2  fy3x2   fxyz   fyz2    fz3   fxz2   fzx2    fx3    tot
    1  0.000  0.009  0.000  0.001  0.000  0.000  0.000  0.000  0.000  0.000  0.000  0.000  0.000  0.000  0.000  0.000  0.011
    2  0.000  0.128  0.036  0.004  0.000  0.000  0.000  0.000  0.000  0.000  0.000  0.000  0.000  0.000  0.000  0.000  0.168
    3  0.000  0.019  0.048  0.103  0.000  0.000  0.000  0.000  0.000  0.000  0.000  0.000  0.000  0.000  0.000  0.000  0.170
    4  0.000  0.019  0.048  0.103  0.000  0.000  0.000  0.000  0.000  0.000  0.000  0.000  0.000  0.000  0.000  0.000  0.170
    5  0.000  0.009  0.000  0.001  0.000  0.000  0.000  0.000  0.000  0.000  0.000  0.000  0.000  0.000  0.000  0.000  0.011
    6  0.000  0.128  0.036  0.004  0.000  0.000  0.000  0.000  0.000  0.000  0.000  0.000  0.000  0.000  0.000  0.000  0.168
    7  0.000  0.000  0.000  0.000  0.000  0.000  0.000  0.000  0.000  0.000  0.000  0.000  0.000  0.000  0.000  0.000  0.000
    8  0.000  0.000  0.000  0.000  0.000  0.000  0.001  0.001  0.000  0.000  0.000  0.001  0.000  0.000  0.000  0.001  0.005
    9  0.000  0.000  0.000  0.000  0.000  0.000  0.001  0.001  0.000  0.000  0.000  0.001  0.000  0.000  0.000  0.001  0.005
   10  0.000  0.000  0.000  0.000  0.000  0.000  0.000  0.000  0.000  0.000  0.000  0.000  0.000  0.000  0.000  0.000  0.001
tot    0.000  0.313  0.168  0.216  0.000  0.001  0.002  0.002  0.000  0.000  0.000  0.002  0.000  0.000  0.000  0.003  0.709
```

The filled states of r²SCAN, per eV and atom, summed from VASP's projections with a Gaussian of standard deviation 0.15 eV, and the two spectra in barns per eV and atom, are below. Rows with next to no filled states are left out.

| Binding energy (eV) | O s | O p | Zr s | Zr p | Zr d | Zr f | Ba s | Ba p | Ba d | Ba f | Pb s | Pb p | Pb d | Pb f | At 1.5 keV | At 6 keV |
| --- | --- | --- | --- | --- | --- | --- | --- | --- | --- | --- | --- | --- | --- | --- | --- | --- |
| -0.4 | 0.000 | 0.002 | 0.000 | 0.000 | 0.000 | 0.000 | 0.000 | 0.000 | 0.000 | 0.000 | 0.000 | 0.000 | 0.000 | 0.000 | 8.02 | 0.21 |
| -0.2 | 0.000 | 0.052 | 0.000 | 0.001 | 0.000 | 0.001 | 0.000 | 0.000 | 0.000 | 0.000 | 0.000 | 0.000 | 0.001 | 0.000 | 32.8 | 0.871 |
| 0.0 | 0.000 | 0.332 | 0.000 | 0.004 | 0.001 | 0.005 | 0.000 | 0.002 | 0.002 | 0.001 | 0.000 | 0.000 | 0.007 | 0.001 | 83.9 | 2.26 |
| 0.2 | 0.001 | 0.714 | 0.001 | 0.009 | 0.003 | 0.011 | 0.000 | 0.007 | 0.005 | 0.002 | 0.000 | 0.002 | 0.016 | 0.004 | 144 | 3.95 |
| 0.4 | 0.002 | 0.857 | 0.001 | 0.010 | 0.006 | 0.013 | 0.000 | 0.011 | 0.008 | 0.003 | 0.001 | 0.004 | 0.017 | 0.008 | 186 | 5.16 |
| 0.6 | 0.002 | 0.872 | 0.002 | 0.008 | 0.009 | 0.012 | 0.000 | 0.014 | 0.010 | 0.003 | 0.001 | 0.004 | 0.014 | 0.009 | 209 | 5.92 |
| 0.8 | 0.003 | 0.890 | 0.003 | 0.010 | 0.009 | 0.012 | 0.001 | 0.020 | 0.011 | 0.004 | 0.002 | 0.004 | 0.014 | 0.009 | 229 | 6.75 |
| 1.0 | 0.003 | 0.881 | 0.004 | 0.012 | 0.012 | 0.012 | 0.001 | 0.023 | 0.014 | 0.004 | 0.002 | 0.004 | 0.018 | 0.007 | 248 | 7.56 |
| 1.2 | 0.004 | 0.780 | 0.005 | 0.012 | 0.015 | 0.010 | 0.001 | 0.021 | 0.017 | 0.002 | 0.002 | 0.004 | 0.020 | 0.006 | 254 | 7.85 |
| 1.4 | 0.004 | 0.680 | 0.005 | 0.012 | 0.022 | 0.008 | 0.003 | 0.016 | 0.017 | 0.001 | 0.002 | 0.003 | 0.021 | 0.005 | 238 | 7.4 |
| 1.6 | 0.004 | 0.471 | 0.004 | 0.011 | 0.031 | 0.004 | 0.003 | 0.009 | 0.010 | 0.001 | 0.001 | 0.003 | 0.020 | 0.003 | 210 | 6.46 |
| 1.8 | 0.002 | 0.284 | 0.003 | 0.005 | 0.038 | 0.001 | 0.001 | 0.011 | 0.005 | 0.000 | 0.001 | 0.002 | 0.012 | 0.001 | 195 | 5.9 |
| 2.0 | 0.001 | 0.444 | 0.002 | 0.003 | 0.085 | 0.000 | 0.001 | 0.030 | 0.009 | 0.001 | 0.000 | 0.003 | 0.008 | 0.003 | 203 | 6.05 |
| 2.2 | 0.001 | 0.466 | 0.003 | 0.003 | 0.085 | 0.000 | 0.003 | 0.028 | 0.010 | 0.001 | 0.000 | 0.005 | 0.006 | 0.004 | 194 | 5.8 |
| 2.4 | 0.001 | 0.309 | 0.004 | 0.005 | 0.045 | 0.001 | 0.004 | 0.012 | 0.006 | 0.001 | 0.000 | 0.009 | 0.005 | 0.003 | 154 | 4.81 |
| 2.6 | 0.001 | 0.206 | 0.002 | 0.006 | 0.022 | 0.001 | 0.003 | 0.006 | 0.004 | 0.000 | 0.000 | 0.015 | 0.003 | 0.002 | 119 | 4.1 |
| 2.8 | 0.002 | 0.202 | 0.001 | 0.009 | 0.016 | 0.003 | 0.002 | 0.005 | 0.003 | 0.000 | 0.001 | 0.029 | 0.002 | 0.001 | 111 | 4.21 |
| 3.0 | 0.003 | 0.256 | 0.002 | 0.011 | 0.026 | 0.003 | 0.002 | 0.006 | 0.004 | 0.000 | 0.001 | 0.043 | 0.002 | 0.001 | 118 | 4.63 |
| 3.2 | 0.003 | 0.238 | 0.003 | 0.009 | 0.030 | 0.003 | 0.001 | 0.004 | 0.003 | 0.000 | 0.001 | 0.042 | 0.002 | 0.001 | 119 | 4.7 |
| 3.4 | 0.002 | 0.184 | 0.005 | 0.004 | 0.030 | 0.001 | 0.000 | 0.003 | 0.002 | 0.000 | 0.001 | 0.035 | 0.001 | 0.002 | 120 | 4.71 |
| 3.6 | 0.002 | 0.293 | 0.011 | 0.003 | 0.056 | 0.001 | 0.000 | 0.004 | 0.002 | 0.000 | 0.001 | 0.057 | 0.001 | 0.003 | 123 | 4.81 |
| 3.8 | 0.001 | 0.248 | 0.011 | 0.001 | 0.049 | 0.000 | 0.000 | 0.003 | 0.002 | 0.000 | 0.000 | 0.049 | 0.001 | 0.003 | 102 | 3.97 |
| 4.0 | 0.000 | 0.078 | 0.004 | 0.000 | 0.016 | 0.000 | 0.000 | 0.001 | 0.001 | 0.000 | 0.000 | 0.015 | 0.000 | 0.001 | 55.9 | 2.18 |
| 4.2 | 0.000 | 0.006 | 0.000 | 0.000 | 0.001 | 0.000 | 0.000 | 0.000 | 0.000 | 0.000 | 0.000 | 0.001 | 0.000 | 0.000 | 18.9 | 0.741 |
| 6.2 | 0.001 | 0.003 | 0.000 | 0.000 | 0.000 | 0.000 | 0.000 | 0.000 | 0.000 | 0.000 | 0.004 | 0.000 | 0.000 | 0.000 | 20 | 1.22 |
| 6.4 | 0.005 | 0.021 | 0.000 | 0.002 | 0.002 | 0.001 | 0.000 | 0.000 | 0.000 | 0.000 | 0.032 | 0.000 | 0.000 | 0.000 | 58.1 | 3.53 |
| 6.6 | 0.016 | 0.069 | 0.002 | 0.005 | 0.007 | 0.001 | 0.000 | 0.001 | 0.000 | 0.000 | 0.102 | 0.000 | 0.000 | 0.000 | 107 | 6.53 |
| 6.8 | 0.020 | 0.097 | 0.004 | 0.005 | 0.013 | 0.001 | 0.000 | 0.001 | 0.000 | 0.000 | 0.141 | 0.000 | 0.000 | 0.000 | 127 | 7.73 |
| 7.0 | 0.011 | 0.061 | 0.003 | 0.002 | 0.010 | 0.001 | 0.000 | 0.001 | 0.000 | 0.000 | 0.086 | 0.000 | 0.000 | 0.000 | 96.5 | 5.86 |
| 7.2 | 0.002 | 0.014 | 0.001 | 0.000 | 0.003 | 0.000 | 0.000 | 0.000 | 0.000 | 0.000 | 0.020 | 0.000 | 0.000 | 0.000 | 46.2 | 2.8 |
| 7.4 | 0.000 | 0.001 | 0.000 | 0.000 | 0.000 | 0.000 | 0.000 | 0.000 | 0.000 | 0.000 | 0.001 | 0.000 | 0.000 | 0.000 | 13.7 | 0.83 |
| 9.8 | 0.000 | 0.000 | 0.000 | 0.000 | 0.000 | 0.000 | 0.000 | 0.007 | 0.000 | 0.000 | 0.000 | 0.000 | 0.000 | 0.000 | 197 | 9.67 |
| 10.0 | 0.004 | 0.001 | 0.000 | 0.000 | 0.000 | 0.000 | 0.000 | 0.187 | 0.000 | 0.000 | 0.000 | 0.000 | 0.000 | 0.000 | 737 | 36.1 |
| 10.2 | 0.021 | 0.008 | 0.000 | 0.000 | 0.001 | 0.000 | 0.000 | 1.165 | 0.000 | 0.000 | 0.000 | 0.000 | 0.002 | 0.000 | 1600 | 78.7 |
| 10.4 | 0.034 | 0.019 | 0.000 | 0.000 | 0.002 | 0.001 | 0.000 | 1.950 | 0.000 | 0.000 | 0.000 | 0.001 | 0.005 | 0.001 | 2080 | 102 |
| 10.6 | 0.019 | 0.015 | 0.000 | 0.000 | 0.002 | 0.000 | 0.000 | 1.148 | 0.000 | 0.000 | 0.000 | 0.000 | 0.004 | 0.000 | 1640 | 80.3 |
| 10.8 | 0.004 | 0.005 | 0.000 | 0.000 | 0.001 | 0.000 | 0.000 | 0.288 | 0.000 | 0.000 | 0.000 | 0.000 | 0.002 | 0.000 | 802 | 39.3 |
| 11.0 | 0.000 | 0.001 | 0.000 | 0.000 | 0.000 | 0.000 | 0.000 | 0.028 | 0.000 | 0.000 | 0.000 | 0.000 | 0.000 | 0.000 | 247 | 12.1 |
| 11.2 | 0.000 | 0.000 | 0.000 | 0.000 | 0.000 | 0.000 | 0.000 | 0.001 | 0.000 | 0.000 | 0.000 | 0.000 | 0.000 | 0.000 | 47.7 | 2.34 |
| 13.6 | 0.001 | 0.000 | 0.000 | 0.000 | 0.000 | 0.000 | 0.000 | 0.000 | 0.000 | 0.000 | 0.000 | 0.000 | 0.001 | 0.000 | 145 | 5.44 |
| 13.8 | 0.020 | 0.001 | 0.000 | 0.001 | 0.000 | 0.000 | 0.000 | 0.000 | 0.000 | 0.000 | 0.000 | 0.000 | 0.045 | 0.000 | 559 | 21 |
| 14.0 | 0.134 | 0.007 | 0.001 | 0.008 | 0.003 | 0.002 | 0.000 | 0.003 | 0.000 | 0.000 | 0.000 | 0.000 | 0.312 | 0.000 | 1240 | 46.5 |
| 14.2 | 0.222 | 0.014 | 0.002 | 0.010 | 0.007 | 0.002 | 0.000 | 0.004 | 0.000 | 0.000 | 0.000 | 0.000 | 0.552 | 0.000 | 1590 | 59.9 |
| 14.4 | 0.109 | 0.008 | 0.002 | 0.003 | 0.004 | 0.001 | 0.000 | 0.002 | 0.000 | 0.000 | 0.000 | 0.000 | 0.291 | 0.000 | 1200 | 45.4 |
| 14.6 | 0.015 | 0.001 | 0.000 | 0.000 | 0.001 | 0.000 | 0.000 | 0.000 | 0.000 | 0.000 | 0.000 | 0.000 | 0.043 | 0.000 | 613 | 23.3 |
| 14.8 | 0.001 | 0.000 | 0.000 | 0.000 | 0.000 | 0.000 | 0.000 | 0.000 | 0.000 | 0.000 | 0.000 | 0.000 | 0.009 | 0.000 | 674 | 26.5 |
| 15.0 | 0.000 | 0.001 | 0.000 | 0.000 | 0.000 | 0.000 | 0.000 | 0.000 | 0.000 | 0.000 | 0.000 | 0.000 | 0.229 | 0.000 | 1830 | 72.6 |
| 15.2 | 0.000 | 0.003 | 0.000 | 0.000 | 0.000 | 0.000 | 0.000 | 0.001 | 0.000 | 0.000 | 0.000 | 0.000 | 1.267 | 0.000 | 3270 | 130 |
| 15.4 | 0.000 | 0.003 | 0.000 | 0.000 | 0.000 | 0.000 | 0.000 | 0.001 | 0.000 | 0.000 | 0.000 | 0.000 | 1.187 | 0.000 | 3200 | 127 |
| 15.6 | 0.000 | 0.000 | 0.000 | 0.000 | 0.000 | 0.000 | 0.000 | 0.000 | 0.000 | 0.000 | 0.000 | 0.000 | 0.188 | 0.000 | 1690 | 67.2 |
| 15.8 | 0.000 | 0.000 | 0.000 | 0.000 | 0.000 | 0.000 | 0.000 | 0.000 | 0.000 | 0.000 | 0.000 | 0.000 | 0.005 | 0.000 | 483 | 19.2 |
| 16.2 | 0.007 | 0.000 | 0.000 | 0.000 | 0.000 | 0.000 | 0.000 | 0.000 | 0.000 | 0.000 | 0.000 | 0.000 | 0.000 | 0.000 | 89.8 | 2.16 |
| 16.4 | 0.125 | 0.000 | 0.000 | 0.007 | 0.000 | 0.001 | 0.000 | 0.001 | 0.000 | 0.000 | 0.000 | 0.004 | 0.001 | 0.001 | 268 | 6.17 |
| 16.6 | 0.488 | 0.001 | 0.000 | 0.027 | 0.002 | 0.004 | 0.001 | 0.005 | 0.000 | 0.000 | 0.001 | 0.014 | 0.006 | 0.003 | 520 | 12.1 |
| 16.8 | 0.601 | 0.002 | 0.001 | 0.027 | 0.007 | 0.004 | 0.001 | 0.006 | 0.000 | 0.000 | 0.002 | 0.016 | 0.014 | 0.004 | 668 | 15.7 |
| 17.0 | 0.508 | 0.001 | 0.003 | 0.013 | 0.010 | 0.002 | 0.001 | 0.005 | 0.000 | 0.000 | 0.002 | 0.013 | 0.018 | 0.003 | 654 | 15.9 |
| 17.2 | 0.322 | 0.001 | 0.003 | 0.006 | 0.007 | 0.001 | 0.001 | 0.003 | 0.000 | 0.000 | 0.004 | 0.007 | 0.018 | 0.002 | 644 | 17.2 |
| 17.4 | 0.311 | 0.002 | 0.002 | 0.010 | 0.004 | 0.001 | 0.001 | 0.003 | 0.000 | 0.000 | 0.016 | 0.002 | 0.070 | 0.000 | 838 | 25.1 |
| 17.6 | 0.521 | 0.004 | 0.003 | 0.012 | 0.009 | 0.001 | 0.002 | 0.004 | 0.000 | 0.000 | 0.022 | 0.001 | 0.189 | 0.000 | 1130 | 35.8 |
| 17.8 | 0.536 | 0.003 | 0.005 | 0.006 | 0.011 | 0.001 | 0.001 | 0.004 | 0.000 | 0.000 | 0.014 | 0.001 | 0.233 | 0.000 | 1140 | 36.6 |
| 18.0 | 0.235 | 0.001 | 0.004 | 0.001 | 0.004 | 0.000 | 0.000 | 0.002 | 0.000 | 0.000 | 0.004 | 0.000 | 0.107 | 0.000 | 747 | 24.1 |
| 18.2 | 0.031 | 0.000 | 0.001 | 0.000 | 0.000 | 0.000 | 0.000 | 0.000 | 0.000 | 0.000 | 0.000 | 0.000 | 0.014 | 0.000 | 302 | 9.79 |
| 18.4 | 0.001 | 0.000 | 0.000 | 0.000 | 0.000 | 0.000 | 0.000 | 0.000 | 0.000 | 0.000 | 0.000 | 0.000 | 0.000 | 0.000 | 72.8 | 2.37 |
| 25.0 | 0.000 | 0.000 | 0.000 | 0.000 | 0.000 | 0.000 | 0.001 | 0.000 | 0.000 | 0.000 | 0.000 | 0.000 | 0.000 | 0.000 | 70.6 | 4.74 |
| 25.2 | 0.000 | 0.000 | 0.000 | 0.002 | 0.000 | 0.000 | 0.041 | 0.000 | 0.000 | 0.000 | 0.000 | 0.000 | 0.000 | 0.000 | 308 | 20.5 |
| 25.4 | 0.000 | 0.000 | 0.000 | 0.020 | 0.000 | 0.000 | 0.465 | 0.000 | 0.000 | 0.000 | 0.000 | 0.000 | 0.000 | 0.000 | 761 | 49.4 |
| 25.6 | 0.001 | 0.000 | 0.000 | 0.047 | 0.000 | 0.000 | 0.910 | 0.000 | 0.000 | 0.000 | 0.000 | 0.000 | 0.000 | 0.000 | 1220 | 71 |
| 25.8 | 0.007 | 0.002 | 0.000 | 0.239 | 0.000 | 0.000 | 0.317 | 0.000 | 0.000 | 0.000 | 0.000 | 0.000 | 0.000 | 0.000 | 1670 | 76.5 |
| 26.0 | 0.033 | 0.008 | 0.000 | 1.186 | 0.000 | 0.000 | 0.047 | 0.000 | 0.000 | 0.000 | 0.000 | 0.000 | 0.000 | 0.000 | 2100 | 78.1 |
| 26.2 | 0.030 | 0.007 | 0.000 | 1.068 | 0.000 | 0.000 | 0.030 | 0.000 | 0.000 | 0.000 | 0.000 | 0.000 | 0.000 | 0.000 | 1850 | 63.6 |
| 26.4 | 0.005 | 0.001 | 0.000 | 0.166 | 0.000 | 0.000 | 0.005 | 0.000 | 0.000 | 0.000 | 0.000 | 0.000 | 0.000 | 0.000 | 948 | 32 |
| 26.6 | 0.000 | 0.000 | 0.000 | 0.004 | 0.000 | 0.000 | 0.000 | 0.000 | 0.000 | 0.000 | 0.000 | 0.000 | 0.000 | 0.000 | 267 | 8.97 |

The peaks at 1.5 keV are below. A peak's place in LAK is the energy that has the same share of the electrons above it.

| Phase | Binding energy (eV) | In LAK (eV) | Height (b/eV per atom) | Made of |
| --- | --- | --- | --- | --- |
| Ba2ZrPbO6 | 1.2 ± <0.1 | 1.2 | 254 | Pb d 30%, O p 25%, Ba p 21% |
| Ba2ZrPbO6 | 6.8 ± 0.1 | 6.7 | 127 | Pb s 70%, O s 13% |
| Ba2ZrPbO6 | 10.4 ± 0.1 | 10.5 | 2080 | Ba p 98% |
| Ba2ZrPbO6 | 14.2 ± 0.3 | 14.5 | 1590 | Pb d 89%, O s 10% |
| Ba2ZrPbO6 | 15.3 ± 0.2 | 15.5 | 3490 | Pb d 100% |
| Ba2ZrPbO6 | 16.9 ± 0.5 | 17.4 | 676 | O s 81% |
| Ba2ZrPbO6 | 17.7 ± 0.4 | 18.1 | 1190 | Pb d 55%, O s 41% |
| Ba2ZrPbO6 | 26.0 ± 0.3 | 26.3 | 2100 | Zr p 87%, Ba s 12% |

### BaGeO3, a competing phase

In r²SCAN, on a 4×4×3 mesh, the highest filled level is at 1.0627 eV. The settings and the last cycles are below, and then, as a sample of VASP's projections, those of the highest filled band at the first k-point. The atoms are 18 O, 6 Ge, 6 Ba, in that order.

```
ENCUT = 500
ISMEAR = 0
SIGMA = 0.03
METAGGA = R2SCAN
LORBIT = 1
RWIGS = 0.85 1.2 1.45

       N       E                     dE             d eps       ncg     rms          rms(c)
DAV:   4    -0.432842766401E+03   -0.29158E-06   -0.63766E-06  3772   0.168E-02    0.158E-02
DAV:   5    -0.432842765699E+03    0.70157E-06   -0.35015E-06  3620   0.156E-02
   1 F= -.43284277E+03 E0= -.43284277E+03  d E =-.110183E-28

band   126 # energy    1.00625075 # occ.  2.00000000
ion      s     py     pz     px    dxy    dyz    dz2    dxz  x2-y2  fy3x2   fxyz   fyz2    fz3   fxz2   fzx2    fx3    tot
    1  0.000  0.013  0.006  0.093  0.000  0.000  0.000  0.000  0.000  0.000  0.000  0.000  0.000  0.000  0.000  0.000  0.113
    2  0.000  0.008  0.001  0.003  0.000  0.000  0.000  0.000  0.000  0.000  0.000  0.000  0.000  0.000  0.000  0.000  0.012
    3  0.000  0.002  0.009  0.007  0.000  0.000  0.000  0.000  0.000  0.000  0.000  0.000  0.000  0.000  0.000  0.000  0.017
    4  0.000  0.002  0.007  0.000  0.000  0.000  0.000  0.000  0.000  0.000  0.000  0.000  0.000  0.000  0.000  0.000  0.009
    5  0.000  0.000  0.023  0.004  0.000  0.000  0.000  0.000  0.000  0.000  0.000  0.000  0.000  0.000  0.000  0.000  0.027
    6  0.000  0.002  0.007  0.000  0.000  0.000  0.000  0.000  0.000  0.000  0.000  0.000  0.000  0.000  0.000  0.000  0.009
    7  0.000  0.002  0.009  0.007  0.000  0.000  0.000  0.000  0.000  0.000  0.000  0.000  0.000  0.000  0.000  0.000  0.017
    8  0.000  0.008  0.001  0.003  0.000  0.000  0.000  0.000  0.000  0.000  0.000  0.000  0.000  0.000  0.000  0.000  0.012
    9  0.000  0.013  0.006  0.093  0.000  0.000  0.000  0.000  0.000  0.000  0.000  0.000  0.000  0.000  0.000  0.000  0.113
   10  0.000  0.013  0.006  0.093  0.000  0.000  0.000  0.000  0.000  0.000  0.000  0.000  0.000  0.000  0.000  0.000  0.113
   11  0.000  0.008  0.001  0.003  0.000  0.000  0.000  0.000  0.000  0.000  0.000  0.000  0.000  0.000  0.000  0.000  0.012
   12  0.000  0.002  0.009  0.007  0.000  0.000  0.000  0.000  0.000  0.000  0.000  0.000  0.000  0.000  0.000  0.000  0.017
   13  0.000  0.002  0.007  0.000  0.000  0.000  0.000  0.000  0.000  0.000  0.000  0.000  0.000  0.000  0.000  0.000  0.009
   14  0.000  0.000  0.023  0.004  0.000  0.000  0.000  0.000  0.000  0.000  0.000  0.000  0.000  0.000  0.000  0.000  0.027
   15  0.000  0.002  0.007  0.000  0.000  0.000  0.000  0.000  0.000  0.000  0.000  0.000  0.000  0.000  0.000  0.000  0.009
   16  0.000  0.002  0.009  0.007  0.000  0.000  0.000  0.000  0.000  0.000  0.000  0.000  0.000  0.000  0.000  0.000  0.017
   17  0.000  0.008  0.001  0.003  0.000  0.000  0.000  0.000  0.000  0.000  0.000  0.000  0.000  0.000  0.000  0.000  0.012
   18  0.000  0.013  0.006  0.093  0.000  0.000  0.000  0.000  0.000  0.000  0.000  0.000  0.000  0.000  0.000  0.000  0.113
   19  0.000  0.000  0.000  0.000  0.000  0.000  0.002  0.000  0.000  0.000  0.000  0.000  0.002  0.000  0.000  0.000  0.005
   20  0.000  0.000  0.000  0.000  0.000  0.000  0.000  0.000  0.000  0.000  0.000  0.000  0.000  0.000  0.000  0.000  0.001
   21  0.000  0.000  0.000  0.000  0.000  0.000  0.002  0.000  0.000  0.000  0.000  0.000  0.002  0.000  0.000  0.000  0.005
   22  0.000  0.000  0.000  0.000  0.000  0.000  0.002  0.000  0.000  0.000  0.000  0.000  0.002  0.000  0.000  0.000  0.005
   23  0.000  0.000  0.000  0.000  0.000  0.000  0.000  0.000  0.000  0.000  0.000  0.000  0.000  0.000  0.000  0.000  0.001
   24  0.000  0.000  0.000  0.000  0.000  0.000  0.002  0.000  0.000  0.000  0.000  0.000  0.002  0.000  0.000  0.000  0.005
   25  0.000  0.002  0.004  0.006  0.000  0.000  0.000  0.000  0.000  0.000  0.001  0.000  0.000  0.000  0.000  0.000  0.013
   26  0.000  0.000  0.000  0.000  0.000  0.001  0.000  0.000  0.000  0.000  0.000  0.000  0.000  0.000  0.000  0.000  0.002
   27  0.000  0.000  0.000  0.000  0.000  0.001  0.000  0.000  0.000  0.000  0.000  0.000  0.000  0.000  0.000  0.000  0.002
   28  0.000  0.002  0.004  0.006  0.000  0.000  0.000  0.000  0.000  0.000  0.001  0.000  0.000  0.000  0.000  0.000  0.013
   29  0.000  0.000  0.000  0.000  0.000  0.001  0.000  0.000  0.000  0.000  0.000  0.000  0.000  0.000  0.000  0.000  0.002
   30  0.000  0.000  0.000  0.000  0.000  0.001  0.000  0.000  0.000  0.000  0.000  0.000  0.000  0.000  0.000  0.000  0.002
tot    0.001  0.103  0.146  0.432  0.000  0.003  0.007  0.002  0.001  0.001  0.002  0.000  0.009  0.000  0.001  0.000  0.710
```

In LAK, on a 4×4×3 mesh, the highest filled level is at 1.1771 eV. The settings and the last cycles are below, and then, as a sample of VASP's projections, those of the highest filled band at the first k-point. The atoms are 18 O, 6 Ge, 6 Ba, in that order.

```
ENCUT = 500
ISMEAR = 0
SIGMA = 0.03
METAGGA = LAK
LORBIT = 1
RWIGS = 0.85 1.2 1.45

       N       E                     dE             d eps       ncg     rms          rms(c)
DAV:   8     0.127251529355E+03   -0.22358E-03   -0.80144E-04  7580   0.226E-01    0.342E-02
DAV:   9     0.127251545617E+03    0.16262E-04   -0.10630E-04  5332   0.839E-02
   1 F= 0.12725155E+03 E0= 0.12725155E+03  d E =-.165883E-25

band   126 # energy    1.11279970 # occ.  2.00000000
ion      s     py     pz     px    dxy    dyz    dz2    dxz  x2-y2  fy3x2   fxyz   fyz2    fz3   fxz2   fzx2    fx3    tot
    1  0.000  0.014  0.007  0.094  0.000  0.000  0.000  0.000  0.000  0.000  0.000  0.000  0.000  0.000  0.000  0.000  0.116
    2  0.000  0.006  0.000  0.003  0.000  0.000  0.000  0.000  0.000  0.000  0.000  0.000  0.000  0.000  0.000  0.000  0.010
    3  0.000  0.002  0.009  0.006  0.000  0.000  0.000  0.000  0.000  0.000  0.000  0.000  0.000  0.000  0.000  0.000  0.017
    4  0.000  0.002  0.006  0.000  0.000  0.000  0.000  0.000  0.000  0.000  0.000  0.000  0.000  0.000  0.000  0.000  0.008
    5  0.000  0.000  0.021  0.004  0.000  0.000  0.000  0.000  0.000  0.000  0.000  0.000  0.000  0.000  0.000  0.000  0.025
    6  0.000  0.002  0.006  0.000  0.000  0.000  0.000  0.000  0.000  0.000  0.000  0.000  0.000  0.000  0.000  0.000  0.008
    7  0.000  0.002  0.009  0.006  0.000  0.000  0.000  0.000  0.000  0.000  0.000  0.000  0.000  0.000  0.000  0.000  0.017
    8  0.000  0.006  0.000  0.003  0.000  0.000  0.000  0.000  0.000  0.000  0.000  0.000  0.000  0.000  0.000  0.000  0.010
    9  0.000  0.014  0.007  0.094  0.000  0.000  0.000  0.000  0.000  0.000  0.000  0.000  0.000  0.000  0.000  0.000  0.116
   10  0.000  0.014  0.007  0.094  0.000  0.000  0.000  0.000  0.000  0.000  0.000  0.000  0.000  0.000  0.000  0.000  0.116
   11  0.000  0.006  0.000  0.003  0.000  0.000  0.000  0.000  0.000  0.000  0.000  0.000  0.000  0.000  0.000  0.000  0.010
   12  0.000  0.002  0.009  0.006  0.000  0.000  0.000  0.000  0.000  0.000  0.000  0.000  0.000  0.000  0.000  0.000  0.017
   13  0.000  0.002  0.006  0.000  0.000  0.000  0.000  0.000  0.000  0.000  0.000  0.000  0.000  0.000  0.000  0.000  0.008
   14  0.000  0.000  0.021  0.004  0.000  0.000  0.000  0.000  0.000  0.000  0.000  0.000  0.000  0.000  0.000  0.000  0.025
   15  0.000  0.002  0.006  0.000  0.000  0.000  0.000  0.000  0.000  0.000  0.000  0.000  0.000  0.000  0.000  0.000  0.008
   16  0.000  0.002  0.009  0.006  0.000  0.000  0.000  0.000  0.000  0.000  0.000  0.000  0.000  0.000  0.000  0.000  0.017
   17  0.000  0.006  0.000  0.003  0.000  0.000  0.000  0.000  0.000  0.000  0.000  0.000  0.000  0.000  0.000  0.000  0.010
   18  0.000  0.014  0.007  0.094  0.000  0.000  0.000  0.000  0.000  0.000  0.000  0.000  0.000  0.000  0.000  0.000  0.116
   19  0.000  0.000  0.000  0.000  0.000  0.000  0.002  0.000  0.000  0.000  0.000  0.000  0.002  0.000  0.000  0.000  0.005
   20  0.000  0.000  0.000  0.000  0.000  0.000  0.000  0.000  0.000  0.000  0.000  0.000  0.000  0.000  0.000  0.000  0.001
   21  0.000  0.000  0.000  0.000  0.000  0.000  0.002  0.000  0.000  0.000  0.000  0.000  0.002  0.000  0.000  0.000  0.005
   22  0.000  0.000  0.000  0.000  0.000  0.000  0.002  0.000  0.000  0.000  0.000  0.000  0.002  0.000  0.000  0.000  0.005
   23  0.000  0.000  0.000  0.000  0.000  0.000  0.000  0.000  0.000  0.000  0.000  0.000  0.000  0.000  0.000  0.000  0.001
   24  0.000  0.000  0.000  0.000  0.000  0.000  0.002  0.000  0.000  0.000  0.000  0.000  0.002  0.000  0.000  0.000  0.005
   25  0.000  0.003  0.004  0.006  0.000  0.000  0.000  0.000  0.000  0.000  0.001  0.000  0.000  0.000  0.000  0.000  0.013
   26  0.000  0.000  0.000  0.000  0.000  0.001  0.000  0.000  0.000  0.000  0.000  0.000  0.000  0.000  0.000  0.000  0.002
   27  0.000  0.000  0.000  0.000  0.000  0.001  0.000  0.000  0.000  0.000  0.000  0.000  0.000  0.000  0.000  0.000  0.002
   28  0.000  0.003  0.004  0.006  0.000  0.000  0.000  0.000  0.000  0.000  0.001  0.000  0.000  0.000  0.000  0.000  0.013
   29  0.000  0.000  0.000  0.000  0.000  0.001  0.000  0.000  0.000  0.000  0.000  0.000  0.000  0.000  0.000  0.000  0.002
   30  0.000  0.000  0.000  0.000  0.000  0.001  0.000  0.000  0.000  0.000  0.000  0.000  0.000  0.000  0.000  0.000  0.002
tot    0.001  0.101  0.143  0.434  0.000  0.003  0.008  0.003  0.001  0.001  0.002  0.000  0.008  0.000  0.001  0.000  0.707
```

The filled states of r²SCAN, per eV and atom, summed from VASP's projections with a Gaussian of standard deviation 0.15 eV, and the two spectra in barns per eV and atom, are below. Rows with next to no filled states are left out.

| Binding energy (eV) | O s | O p | Ge s | Ge p | Ge d | Ge f | Ba s | Ba p | Ba d | Ba f | At 1.5 keV | At 6 keV |
| --- | --- | --- | --- | --- | --- | --- | --- | --- | --- | --- | --- | --- |
| -0.4 | 0.000 | 0.003 | 0.000 | 0.000 | 0.000 | 0.000 | 0.000 | 0.000 | 0.000 | 0.000 | 11 | 0.253 |
| -0.2 | 0.000 | 0.071 | 0.000 | 0.000 | 0.001 | 0.001 | 0.000 | 0.002 | 0.000 | 0.000 | 46.6 | 1.07 |
| 0.0 | 0.000 | 0.500 | 0.000 | 0.001 | 0.010 | 0.006 | 0.000 | 0.014 | 0.003 | 0.003 | 121 | 2.76 |
| 0.2 | 0.001 | 1.116 | 0.000 | 0.003 | 0.027 | 0.012 | 0.001 | 0.034 | 0.009 | 0.006 | 203 | 4.59 |
| 0.4 | 0.001 | 1.109 | 0.001 | 0.005 | 0.032 | 0.011 | 0.001 | 0.034 | 0.016 | 0.004 | 242 | 5.35 |
| 0.6 | 0.002 | 0.914 | 0.001 | 0.007 | 0.032 | 0.008 | 0.001 | 0.027 | 0.020 | 0.002 | 229 | 4.92 |
| 0.8 | 0.002 | 0.690 | 0.001 | 0.010 | 0.026 | 0.006 | 0.001 | 0.018 | 0.016 | 0.001 | 192 | 4.02 |
| 1.0 | 0.003 | 0.490 | 0.001 | 0.013 | 0.020 | 0.005 | 0.002 | 0.013 | 0.009 | 0.001 | 157 | 3.32 |
| 1.2 | 0.003 | 0.411 | 0.001 | 0.015 | 0.017 | 0.004 | 0.003 | 0.011 | 0.006 | 0.001 | 144 | 3.1 |
| 1.4 | 0.005 | 0.481 | 0.002 | 0.022 | 0.019 | 0.004 | 0.003 | 0.012 | 0.005 | 0.001 | 153 | 3.25 |
| 1.6 | 0.008 | 0.700 | 0.005 | 0.036 | 0.026 | 0.007 | 0.004 | 0.011 | 0.007 | 0.001 | 153 | 3.11 |
| 1.8 | 0.004 | 0.424 | 0.003 | 0.022 | 0.017 | 0.004 | 0.003 | 0.005 | 0.005 | 0.000 | 110 | 2.18 |
| 2.0 | 0.001 | 0.068 | 0.000 | 0.004 | 0.003 | 0.001 | 0.001 | 0.001 | 0.001 | 0.000 | 56.1 | 1.14 |
| 2.2 | 0.000 | 0.011 | 0.000 | 0.002 | 0.000 | 0.000 | 0.000 | 0.001 | 0.000 | 0.000 | 47.6 | 1.23 |
| 2.4 | 0.004 | 0.113 | 0.002 | 0.026 | 0.002 | 0.000 | 0.000 | 0.007 | 0.001 | 0.000 | 107 | 2.99 |
| 2.6 | 0.016 | 0.436 | 0.009 | 0.100 | 0.007 | 0.002 | 0.001 | 0.023 | 0.006 | 0.001 | 192 | 5.27 |
| 2.8 | 0.020 | 0.560 | 0.014 | 0.130 | 0.010 | 0.003 | 0.002 | 0.021 | 0.009 | 0.001 | 212 | 5.68 |
| 3.0 | 0.008 | 0.236 | 0.007 | 0.055 | 0.004 | 0.001 | 0.001 | 0.006 | 0.004 | 0.000 | 152 | 4.03 |
| 3.2 | 0.003 | 0.074 | 0.001 | 0.018 | 0.001 | 0.000 | 0.000 | 0.004 | 0.001 | 0.000 | 101 | 2.74 |
| 3.4 | 0.010 | 0.204 | 0.004 | 0.048 | 0.001 | 0.000 | 0.001 | 0.011 | 0.003 | 0.000 | 99.9 | 2.78 |
| 3.6 | 0.012 | 0.244 | 0.007 | 0.057 | 0.002 | 0.000 | 0.001 | 0.010 | 0.004 | 0.000 | 96.4 | 2.66 |
| 3.8 | 0.005 | 0.102 | 0.004 | 0.024 | 0.001 | 0.000 | 0.000 | 0.003 | 0.002 | 0.000 | 62.8 | 1.7 |
| 4.0 | 0.001 | 0.020 | 0.001 | 0.005 | 0.000 | 0.000 | 0.000 | 0.000 | 0.000 | 0.000 | 32.9 | 0.969 |
| 4.2 | 0.002 | 0.009 | 0.005 | 0.000 | 0.000 | 0.000 | 0.000 | 0.000 | 0.000 | 0.000 | 40.4 | 1.52 |
| 4.4 | 0.020 | 0.068 | 0.041 | 0.000 | 0.002 | 0.000 | 0.000 | 0.003 | 0.001 | 0.000 | 81.9 | 3.17 |
| 4.6 | 0.036 | 0.136 | 0.073 | 0.007 | 0.004 | 0.001 | 0.001 | 0.006 | 0.001 | 0.000 | 117 | 4.22 |
| 4.8 | 0.013 | 0.162 | 0.026 | 0.047 | 0.006 | 0.001 | 0.000 | 0.004 | 0.001 | 0.000 | 114 | 3.56 |
| 5.0 | 0.001 | 0.166 | 0.002 | 0.064 | 0.006 | 0.001 | 0.000 | 0.003 | 0.001 | 0.000 | 81.3 | 2.1 |
| 5.2 | 0.000 | 0.039 | 0.000 | 0.015 | 0.001 | 0.000 | 0.000 | 0.001 | 0.000 | 0.000 | 39.9 | 0.895 |
| 5.4 | 0.000 | 0.002 | 0.000 | 0.001 | 0.000 | 0.000 | 0.000 | 0.000 | 0.000 | 0.000 | 12.1 | 0.252 |
| 6.6 | 0.000 | 0.000 | 0.000 | 0.000 | 0.000 | 0.000 | 0.000 | 0.000 | 0.000 | 0.000 | 23 | 0.98 |
| 6.8 | 0.004 | 0.020 | 0.015 | 0.002 | 0.001 | 0.000 | 0.000 | 0.002 | 0.000 | 0.000 | 87.6 | 3.73 |
| 7.0 | 0.034 | 0.152 | 0.112 | 0.019 | 0.005 | 0.002 | 0.000 | 0.017 | 0.000 | 0.000 | 183 | 7.79 |
| 7.2 | 0.050 | 0.223 | 0.165 | 0.027 | 0.007 | 0.002 | 0.000 | 0.022 | 0.001 | 0.000 | 209 | 8.92 |
| 7.4 | 0.014 | 0.063 | 0.046 | 0.008 | 0.002 | 0.001 | 0.000 | 0.006 | 0.000 | 0.000 | 131 | 5.61 |
| 7.6 | 0.001 | 0.003 | 0.002 | 0.000 | 0.000 | 0.000 | 0.000 | 0.000 | 0.000 | 0.000 | 45.3 | 1.93 |
| 9.0 | 0.000 | 0.000 | 0.000 | 0.000 | 0.000 | 0.000 | 0.000 | 0.001 | 0.000 | 0.000 | 110 | 5.42 |
| 9.2 | 0.001 | 0.001 | 0.000 | 0.000 | 0.000 | 0.000 | 0.000 | 0.067 | 0.000 | 0.000 | 508 | 25 |
| 9.4 | 0.009 | 0.015 | 0.004 | 0.002 | 0.001 | 0.000 | 0.000 | 0.750 | 0.000 | 0.000 | 1330 | 65.5 |
| 9.6 | 0.020 | 0.044 | 0.013 | 0.005 | 0.002 | 0.000 | 0.000 | 1.936 | 0.000 | 0.000 | 2030 | 100 |
| 9.8 | 0.013 | 0.041 | 0.012 | 0.004 | 0.002 | 0.000 | 0.000 | 1.493 | 0.000 | 0.000 | 1840 | 90.4 |
| 10.0 | 0.003 | 0.012 | 0.003 | 0.001 | 0.001 | 0.000 | 0.000 | 0.415 | 0.000 | 0.000 | 998 | 49.1 |
| 10.2 | 0.000 | 0.001 | 0.000 | 0.000 | 0.000 | 0.000 | 0.000 | 0.036 | 0.000 | 0.000 | 328 | 16.1 |
| 10.4 | 0.000 | 0.000 | 0.000 | 0.000 | 0.000 | 0.000 | 0.000 | 0.001 | 0.000 | 0.000 | 64.5 | 3.18 |
| 16.2 | 0.013 | 0.000 | 0.000 | 0.001 | 0.001 | 0.000 | 0.000 | 0.000 | 0.000 | 0.000 | 146 | 2.84 |
| 16.4 | 0.209 | 0.002 | 0.003 | 0.013 | 0.016 | 0.001 | 0.001 | 0.002 | 0.000 | 0.000 | 460 | 8.98 |
| 16.6 | 0.814 | 0.008 | 0.008 | 0.054 | 0.056 | 0.004 | 0.003 | 0.008 | 0.001 | 0.000 | 860 | 16.9 |
| 16.8 | 0.984 | 0.011 | 0.020 | 0.062 | 0.068 | 0.005 | 0.003 | 0.012 | 0.001 | 0.000 | 993 | 19.7 |
| 17.0 | 0.554 | 0.007 | 0.024 | 0.027 | 0.046 | 0.003 | 0.001 | 0.007 | 0.000 | 0.000 | 724 | 14.5 |
| 17.2 | 0.110 | 0.001 | 0.006 | 0.005 | 0.010 | 0.001 | 0.000 | 0.001 | 0.000 | 0.000 | 333 | 6.72 |
| 17.4 | 0.005 | 0.000 | 0.000 | 0.000 | 0.000 | 0.000 | 0.000 | 0.000 | 0.000 | 0.000 | 93.8 | 1.9 |
| 17.8 | 0.001 | 0.000 | 0.000 | 0.000 | 0.000 | 0.000 | 0.000 | 0.000 | 0.000 | 0.000 | 44.8 | 0.965 |
| 18.0 | 0.041 | 0.001 | 0.004 | 0.002 | 0.003 | 0.000 | 0.000 | 0.000 | 0.000 | 0.000 | 163 | 3.51 |
| 18.2 | 0.305 | 0.004 | 0.030 | 0.012 | 0.025 | 0.003 | 0.001 | 0.002 | 0.000 | 0.000 | 331 | 7.14 |
| 18.4 | 0.403 | 0.006 | 0.040 | 0.016 | 0.033 | 0.004 | 0.001 | 0.002 | 0.000 | 0.000 | 365 | 7.88 |
| 18.6 | 0.094 | 0.001 | 0.009 | 0.004 | 0.008 | 0.001 | 0.000 | 0.001 | 0.000 | 0.000 | 220 | 4.76 |
| 18.8 | 0.004 | 0.000 | 0.000 | 0.000 | 0.000 | 0.000 | 0.000 | 0.000 | 0.000 | 0.000 | 84.2 | 1.87 |
| 19.0 | 0.009 | 0.000 | 0.002 | 0.000 | 0.000 | 0.000 | 0.000 | 0.000 | 0.000 | 0.000 | 70.4 | 1.76 |
| 19.2 | 0.105 | 0.002 | 0.020 | 0.002 | 0.001 | 0.001 | 0.001 | 0.000 | 0.000 | 0.000 | 138 | 3.55 |
| 19.4 | 0.213 | 0.004 | 0.040 | 0.003 | 0.003 | 0.003 | 0.001 | 0.001 | 0.000 | 0.000 | 175 | 4.52 |
| 19.6 | 0.076 | 0.002 | 0.014 | 0.001 | 0.001 | 0.001 | 0.000 | 0.000 | 0.000 | 0.000 | 122 | 3.14 |
| 19.8 | 0.005 | 0.000 | 0.001 | 0.000 | 0.000 | 0.000 | 0.000 | 0.000 | 0.000 | 0.000 | 45.9 | 1.18 |
| 22.8 | 0.000 | 0.000 | 0.000 | 0.000 | 0.006 | 0.000 | 0.000 | 0.000 | 0.000 | 0.000 | 322 | 1.71 |
| 23.0 | 0.000 | 0.000 | 0.000 | 0.000 | 0.220 | 0.000 | 0.000 | 0.000 | 0.000 | 0.000 | 1300 | 6.96 |
| 23.2 | 0.004 | 0.003 | 0.000 | 0.000 | 1.646 | 0.000 | 0.001 | 0.000 | 0.000 | 0.000 | 3120 | 16.7 |
| 23.4 | 0.027 | 0.010 | 0.000 | 0.001 | 3.229 | 0.000 | 0.001 | 0.000 | 0.000 | 0.000 | 4630 | 25 |
| 23.6 | 0.062 | 0.015 | 0.001 | 0.003 | 2.845 | 0.000 | 0.002 | 0.000 | 0.000 | 0.000 | 4470 | 24.5 |
| 23.8 | 0.054 | 0.007 | 0.000 | 0.002 | 1.434 | 0.000 | 0.001 | 0.000 | 0.000 | 0.000 | 2890 | 16 |
| 24.0 | 0.012 | 0.001 | 0.000 | 0.001 | 0.267 | 0.000 | 0.000 | 0.000 | 0.000 | 0.000 | 1230 | 7.27 |
| 24.2 | 0.001 | 0.000 | 0.000 | 0.000 | 0.011 | 0.000 | 0.000 | 0.000 | 0.000 | 0.000 | 376 | 5.22 |
| 24.4 | 0.000 | 0.000 | 0.000 | 0.000 | 0.000 | 0.000 | 0.023 | 0.000 | 0.000 | 0.000 | 286 | 16.5 |
| 24.6 | 0.001 | 0.000 | 0.000 | 0.000 | 0.001 | 0.000 | 0.346 | 0.000 | 0.000 | 0.000 | 619 | 42.5 |
| 24.8 | 0.003 | 0.000 | 0.000 | 0.000 | 0.002 | 0.000 | 0.941 | 0.000 | 0.000 | 0.000 | 875 | 60.5 |
| 25.0 | 0.002 | 0.000 | 0.000 | 0.000 | 0.001 | 0.000 | 0.457 | 0.000 | 0.000 | 0.000 | 677 | 46.9 |
| 25.2 | 0.000 | 0.000 | 0.000 | 0.000 | 0.000 | 0.000 | 0.040 | 0.000 | 0.000 | 0.000 | 285 | 19.7 |
| 25.4 | 0.000 | 0.000 | 0.000 | 0.000 | 0.000 | 0.000 | 0.001 | 0.000 | 0.000 | 0.000 | 65.4 | 4.53 |

The peaks at 1.5 keV are below. A peak's place in LAK is the energy that has the same share of the electrons above it.

| Phase | Binding energy (eV) | In LAK (eV) | Height (b/eV per atom) | Made of |
| --- | --- | --- | --- | --- |
| BaGeO3 | 0.4 ± <0.1 | 0.4 | 242 | Ba p 34%, O p 34%, Ge d 23% |
| BaGeO3 | 2.7 ± <0.1 | 2.7 | 215 | Ge p 42%, Ba p 22%, O p 15% |
| BaGeO3 | 4.7 ± <0.1 | 4.7 | 121 | Ge s 37%, Ge p 22%, O s 18% |
| BaGeO3 | 7.1 ± <0.1 | 7.1 | 211 | Ge s 55%, O s 16%, Ba p 11% |
| BaGeO3 | 9.7 ± <0.1 | 9.7 | 2060 | Ba p 98% |
| BaGeO3 | 16.8 ± 0.5 | 17.3 | 993 | O s 81% |
| BaGeO3 | 18.3 ± 0.5 | 18.8 | 375 | O s 77%, Ge d 11% |
| BaGeO3 | 19.4 ± 0.4 | 19.8 | 175 | O s 80%, Ge s 15% |
| BaGeO3 | 23.5 ± 0.1 | 23.6 | 4780 | Ge d 99% |
| BaGeO3 | 24.8 ± <0.1 | 24.8 | 875 | Ba s 100% |

### BaSiO3, a competing phase

In r²SCAN, on a 5×5×3 mesh, the highest filled level is at 2.1893 eV. The settings and the last cycles are below, and then, as a sample of VASP's projections, those of the highest filled band at the first k-point. The atoms are 18 O, 6 Si, 6 Ba, in that order.

```
ENCUT = 500
ISMEAR = 0
SIGMA = 0.03
METAGGA = R2SCAN
LORBIT = 1
RWIGS = 0.85 1.11 1.45

       N       E                     dE             d eps       ncg     rms          rms(c)
DAV:   7    -0.424826448793E+03    0.30396E-04   -0.12493E-03  7952   0.156E-01    0.488E-02
DAV:   8    -0.424826474400E+03   -0.25607E-04   -0.16158E-04  6848   0.759E-02
   1 F= -.42482647E+03 E0= -.42482647E+03  d E =-.192781E-18

band    96 # energy    2.16312940 # occ.  2.00000000
ion      s     py     pz     px    dxy    dyz    dz2    dxz  x2-y2  fy3x2   fxyz   fyz2    fz3   fxz2   fzx2    fx3    tot
    1  0.000  0.005  0.011  0.033  0.000  0.000  0.000  0.000  0.000  0.000  0.000  0.000  0.000  0.000  0.000  0.000  0.049
    2  0.000  0.009  0.010  0.051  0.000  0.000  0.000  0.000  0.000  0.000  0.000  0.000  0.000  0.000  0.000  0.000  0.070
    3  0.000  0.000  0.010  0.000  0.000  0.000  0.000  0.000  0.000  0.000  0.000  0.000  0.000  0.000  0.000  0.000  0.010
    4  0.000  0.005  0.011  0.033  0.000  0.000  0.000  0.000  0.000  0.000  0.000  0.000  0.000  0.000  0.000  0.000  0.049
    5  0.000  0.009  0.010  0.051  0.000  0.000  0.000  0.000  0.000  0.000  0.000  0.000  0.000  0.000  0.000  0.000  0.070
    6  0.000  0.018  0.004  0.000  0.000  0.000  0.000  0.000  0.000  0.000  0.000  0.000  0.000  0.000  0.000  0.000  0.022
    7  0.000  0.000  0.032  0.000  0.000  0.000  0.000  0.000  0.000  0.000  0.000  0.000  0.000  0.000  0.000  0.000  0.032
    8  0.000  0.018  0.004  0.000  0.000  0.000  0.000  0.000  0.000  0.000  0.000  0.000  0.000  0.000  0.000  0.000  0.022
    9  0.000  0.000  0.010  0.000  0.000  0.000  0.000  0.000  0.000  0.000  0.000  0.000  0.000  0.000  0.000  0.000  0.010
   10  0.000  0.000  0.010  0.000  0.000  0.000  0.000  0.000  0.000  0.000  0.000  0.000  0.000  0.000  0.000  0.000  0.010
   11  0.000  0.018  0.004  0.000  0.000  0.000  0.000  0.000  0.000  0.000  0.000  0.000  0.000  0.000  0.000  0.000  0.022
   12  0.000  0.000  0.032  0.000  0.000  0.000  0.000  0.000  0.000  0.000  0.000  0.000  0.000  0.000  0.000  0.000  0.032
   13  0.000  0.018  0.004  0.000  0.000  0.000  0.000  0.000  0.000  0.000  0.000  0.000  0.000  0.000  0.000  0.000  0.022
   14  0.000  0.009  0.010  0.051  0.000  0.000  0.000  0.000  0.000  0.000  0.000  0.000  0.000  0.000  0.000  0.000  0.070
   15  0.000  0.005  0.011  0.033  0.000  0.000  0.000  0.000  0.000  0.000  0.000  0.000  0.000  0.000  0.000  0.000  0.049
   16  0.000  0.000  0.010  0.000  0.000  0.000  0.000  0.000  0.000  0.000  0.000  0.000  0.000  0.000  0.000  0.000  0.010
   17  0.000  0.009  0.010  0.051  0.000  0.000  0.000  0.000  0.000  0.000  0.000  0.000  0.000  0.000  0.000  0.000  0.070
   18  0.000  0.005  0.011  0.033  0.000  0.000  0.000  0.000  0.000  0.000  0.000  0.000  0.000  0.000  0.000  0.000  0.049
   19  0.000  0.000  0.000  0.000  0.000  0.000  0.000  0.000  0.000  0.000  0.000  0.000  0.002  0.000  0.000  0.000  0.003
   20  0.000  0.000  0.000  0.000  0.000  0.000  0.000  0.000  0.000  0.000  0.000  0.000  0.001  0.000  0.000  0.000  0.001
   21  0.000  0.000  0.000  0.000  0.000  0.000  0.000  0.000  0.000  0.000  0.000  0.000  0.002  0.000  0.000  0.000  0.003
   22  0.000  0.000  0.000  0.000  0.000  0.000  0.000  0.000  0.000  0.000  0.000  0.000  0.002  0.000  0.000  0.000  0.003
   23  0.000  0.000  0.000  0.000  0.000  0.000  0.000  0.000  0.000  0.000  0.000  0.000  0.001  0.000  0.000  0.000  0.001
   24  0.000  0.000  0.000  0.000  0.000  0.000  0.000  0.000  0.000  0.000  0.000  0.000  0.002  0.000  0.000  0.000  0.003
   25  0.000  0.002  0.002  0.004  0.000  0.000  0.000  0.000  0.000  0.000  0.000  0.000  0.000  0.000  0.000  0.000  0.008
   26  0.000  0.000  0.001  0.001  0.000  0.001  0.000  0.000  0.000  0.000  0.000  0.000  0.000  0.000  0.000  0.000  0.004
   27  0.000  0.000  0.001  0.001  0.000  0.001  0.000  0.000  0.000  0.000  0.000  0.000  0.000  0.000  0.000  0.000  0.004
   28  0.000  0.000  0.001  0.001  0.000  0.001  0.000  0.000  0.000  0.000  0.000  0.000  0.000  0.000  0.000  0.000  0.004
   29  0.000  0.000  0.001  0.001  0.000  0.001  0.000  0.000  0.000  0.000  0.000  0.000  0.000  0.000  0.000  0.000  0.004
   30  0.000  0.002  0.002  0.004  0.000  0.000  0.000  0.000  0.000  0.000  0.000  0.000  0.000  0.000  0.000  0.000  0.008
tot    0.000  0.132  0.212  0.347  0.000  0.004  0.001  0.002  0.001  0.001  0.001  0.000  0.011  0.000  0.001  0.000  0.714
```

In LAK, on a 5×5×3 mesh, the highest filled level is at 2.2718 eV. The settings and the last cycles are below, and then, as a sample of VASP's projections, those of the highest filled band at the first k-point. The atoms are 18 O, 6 Si, 6 Ba, in that order.

```
ENCUT = 500
ISMEAR = 0
SIGMA = 0.03
METAGGA = LAK
LORBIT = 1
RWIGS = 0.85 1.11 1.45

       N       E                     dE             d eps       ncg     rms          rms(c)
DAV:   9     0.517364883154E+01    0.44353E-04   -0.23103E-04  7352   0.983E-02    0.296E-02
DAV:  10     0.517365590996E+01    0.70784E-05   -0.31905E-05  4304   0.445E-02
   1 F= 0.51736559E+01 E0= 0.51736559E+01  d E =-.232737E-20

band    96 # energy    2.24275768 # occ.  2.00000000
ion      s     py     pz     px    dxy    dyz    dz2    dxz  x2-y2  fy3x2   fxyz   fyz2    fz3   fxz2   fzx2    fx3    tot
    1  0.000  0.005  0.011  0.033  0.000  0.000  0.000  0.000  0.000  0.000  0.000  0.000  0.000  0.000  0.000  0.000  0.049
    2  0.000  0.009  0.010  0.051  0.000  0.000  0.000  0.000  0.000  0.000  0.000  0.000  0.000  0.000  0.000  0.000  0.071
    3  0.000  0.000  0.010  0.000  0.000  0.000  0.000  0.000  0.000  0.000  0.000  0.000  0.000  0.000  0.000  0.000  0.010
    4  0.000  0.005  0.011  0.033  0.000  0.000  0.000  0.000  0.000  0.000  0.000  0.000  0.000  0.000  0.000  0.000  0.049
    5  0.000  0.009  0.010  0.051  0.000  0.000  0.000  0.000  0.000  0.000  0.000  0.000  0.000  0.000  0.000  0.000  0.071
    6  0.000  0.017  0.004  0.000  0.000  0.000  0.000  0.000  0.000  0.000  0.000  0.000  0.000  0.000  0.000  0.000  0.021
    7  0.000  0.000  0.031  0.000  0.000  0.000  0.000  0.000  0.000  0.000  0.000  0.000  0.000  0.000  0.000  0.000  0.031
    8  0.000  0.017  0.004  0.000  0.000  0.000  0.000  0.000  0.000  0.000  0.000  0.000  0.000  0.000  0.000  0.000  0.021
    9  0.000  0.000  0.010  0.000  0.000  0.000  0.000  0.000  0.000  0.000  0.000  0.000  0.000  0.000  0.000  0.000  0.010
   10  0.000  0.000  0.010  0.000  0.000  0.000  0.000  0.000  0.000  0.000  0.000  0.000  0.000  0.000  0.000  0.000  0.010
   11  0.000  0.017  0.004  0.000  0.000  0.000  0.000  0.000  0.000  0.000  0.000  0.000  0.000  0.000  0.000  0.000  0.021
   12  0.000  0.000  0.031  0.000  0.000  0.000  0.000  0.000  0.000  0.000  0.000  0.000  0.000  0.000  0.000  0.000  0.031
   13  0.000  0.017  0.004  0.000  0.000  0.000  0.000  0.000  0.000  0.000  0.000  0.000  0.000  0.000  0.000  0.000  0.021
   14  0.000  0.009  0.010  0.051  0.000  0.000  0.000  0.000  0.000  0.000  0.000  0.000  0.000  0.000  0.000  0.000  0.071
   15  0.000  0.005  0.011  0.033  0.000  0.000  0.000  0.000  0.000  0.000  0.000  0.000  0.000  0.000  0.000  0.000  0.049
   16  0.000  0.000  0.010  0.000  0.000  0.000  0.000  0.000  0.000  0.000  0.000  0.000  0.000  0.000  0.000  0.000  0.010
   17  0.000  0.009  0.010  0.051  0.000  0.000  0.000  0.000  0.000  0.000  0.000  0.000  0.000  0.000  0.000  0.000  0.071
   18  0.000  0.005  0.011  0.033  0.000  0.000  0.000  0.000  0.000  0.000  0.000  0.000  0.000  0.000  0.000  0.000  0.049
   19  0.000  0.000  0.000  0.000  0.000  0.000  0.000  0.000  0.000  0.000  0.000  0.000  0.002  0.000  0.000  0.000  0.003
   20  0.000  0.000  0.000  0.000  0.000  0.000  0.000  0.000  0.000  0.000  0.000  0.000  0.001  0.000  0.000  0.000  0.001
   21  0.000  0.000  0.000  0.000  0.000  0.000  0.000  0.000  0.000  0.000  0.000  0.000  0.002  0.000  0.000  0.000  0.003
   22  0.000  0.000  0.000  0.000  0.000  0.000  0.000  0.000  0.000  0.000  0.000  0.000  0.002  0.000  0.000  0.000  0.003
   23  0.000  0.000  0.000  0.000  0.000  0.000  0.000  0.000  0.000  0.000  0.000  0.000  0.001  0.000  0.000  0.000  0.001
   24  0.000  0.000  0.000  0.000  0.000  0.000  0.000  0.000  0.000  0.000  0.000  0.000  0.002  0.000  0.000  0.000  0.003
   25  0.000  0.002  0.002  0.004  0.000  0.000  0.000  0.000  0.000  0.000  0.000  0.000  0.000  0.000  0.000  0.000  0.008
   26  0.000  0.000  0.001  0.001  0.000  0.001  0.000  0.000  0.000  0.000  0.000  0.000  0.000  0.000  0.000  0.000  0.004
   27  0.000  0.000  0.001  0.001  0.000  0.001  0.000  0.000  0.000  0.000  0.000  0.000  0.000  0.000  0.000  0.000  0.004
   28  0.000  0.000  0.001  0.001  0.000  0.001  0.000  0.000  0.000  0.000  0.000  0.000  0.000  0.000  0.000  0.000  0.004
   29  0.000  0.000  0.001  0.001  0.000  0.001  0.000  0.000  0.000  0.000  0.000  0.000  0.000  0.000  0.000  0.000  0.004
   30  0.000  0.002  0.002  0.004  0.000  0.000  0.000  0.000  0.000  0.000  0.000  0.000  0.000  0.000  0.000  0.000  0.008
tot    0.000  0.130  0.211  0.347  0.000  0.004  0.001  0.002  0.001  0.001  0.001  0.000  0.011  0.000  0.001  0.000  0.712
```

The filled states of r²SCAN, per eV and atom, summed from VASP's projections with a Gaussian of standard deviation 0.15 eV, and the two spectra in barns per eV and atom, are below. Rows with next to no filled states are left out.

| Binding energy (eV) | O s | O p | Si s | Si p | Si d | Si f | Ba s | Ba p | Ba d | At 1.5 keV | At 6 keV |
| --- | --- | --- | --- | --- | --- | --- | --- | --- | --- | --- | --- |
| -0.4 | 0.000 | 0.002 | 0.000 | 0.000 | 0.000 | 0.000 | 0.000 | 0.000 | 0.000 | 4.55 | 0.101 |
| -0.2 | 0.000 | 0.048 | 0.000 | 0.000 | 0.000 | 0.001 | 0.000 | 0.001 | 0.000 | 17.5 | 0.384 |
| 0.0 | 0.000 | 0.281 | 0.000 | 0.001 | 0.002 | 0.004 | 0.000 | 0.005 | 0.002 | 42.5 | 0.942 |
| 0.2 | 0.000 | 0.554 | 0.000 | 0.002 | 0.005 | 0.008 | 0.001 | 0.009 | 0.006 | 72.4 | 1.69 |
| 0.4 | 0.001 | 0.600 | 0.000 | 0.002 | 0.012 | 0.008 | 0.001 | 0.014 | 0.007 | 99.6 | 2.53 |
| 0.6 | 0.001 | 0.673 | 0.000 | 0.002 | 0.027 | 0.007 | 0.000 | 0.024 | 0.009 | 122 | 3.32 |
| 0.8 | 0.001 | 0.690 | 0.000 | 0.004 | 0.034 | 0.006 | 0.000 | 0.026 | 0.011 | 133 | 3.7 |
| 1.0 | 0.003 | 0.654 | 0.001 | 0.009 | 0.034 | 0.005 | 0.001 | 0.022 | 0.013 | 132 | 3.63 |
| 1.2 | 0.004 | 0.604 | 0.001 | 0.014 | 0.032 | 0.003 | 0.001 | 0.020 | 0.012 | 125 | 3.37 |
| 1.4 | 0.005 | 0.549 | 0.002 | 0.020 | 0.029 | 0.003 | 0.001 | 0.017 | 0.010 | 115 | 3.07 |
| 1.6 | 0.005 | 0.433 | 0.002 | 0.021 | 0.024 | 0.003 | 0.002 | 0.013 | 0.007 | 107 | 2.88 |
| 1.8 | 0.005 | 0.464 | 0.002 | 0.023 | 0.028 | 0.004 | 0.002 | 0.016 | 0.006 | 109 | 2.98 |
| 2.0 | 0.006 | 0.627 | 0.004 | 0.028 | 0.039 | 0.006 | 0.003 | 0.019 | 0.006 | 110 | 2.96 |
| 2.2 | 0.005 | 0.540 | 0.002 | 0.028 | 0.034 | 0.005 | 0.004 | 0.011 | 0.006 | 88.8 | 2.33 |
| 2.4 | 0.002 | 0.204 | 0.001 | 0.012 | 0.013 | 0.002 | 0.002 | 0.003 | 0.003 | 55.4 | 1.45 |
| 2.6 | 0.001 | 0.036 | 0.001 | 0.004 | 0.002 | 0.000 | 0.000 | 0.002 | 0.000 | 47 | 1.35 |
| 2.8 | 0.007 | 0.149 | 0.005 | 0.025 | 0.003 | 0.001 | 0.000 | 0.012 | 0.002 | 83.8 | 2.5 |
| 3.0 | 0.019 | 0.440 | 0.015 | 0.072 | 0.010 | 0.002 | 0.001 | 0.028 | 0.006 | 134 | 3.89 |
| 3.2 | 0.021 | 0.529 | 0.018 | 0.085 | 0.013 | 0.002 | 0.002 | 0.023 | 0.009 | 144 | 4.02 |
| 3.4 | 0.012 | 0.276 | 0.012 | 0.041 | 0.007 | 0.001 | 0.002 | 0.009 | 0.005 | 115 | 3.12 |
| 3.6 | 0.015 | 0.153 | 0.028 | 0.018 | 0.003 | 0.001 | 0.001 | 0.006 | 0.003 | 92 | 2.48 |
| 3.8 | 0.018 | 0.170 | 0.034 | 0.020 | 0.003 | 0.001 | 0.001 | 0.008 | 0.003 | 80.5 | 2.19 |
| 4.0 | 0.010 | 0.156 | 0.011 | 0.025 | 0.002 | 0.000 | 0.001 | 0.011 | 0.003 | 63.9 | 1.71 |
| 4.2 | 0.006 | 0.131 | 0.001 | 0.023 | 0.002 | 0.000 | 0.001 | 0.008 | 0.003 | 45.1 | 1.15 |
| 4.4 | 0.005 | 0.072 | 0.002 | 0.010 | 0.002 | 0.000 | 0.000 | 0.003 | 0.001 | 35 | 0.805 |
| 4.6 | 0.013 | 0.139 | 0.007 | 0.013 | 0.006 | 0.000 | 0.000 | 0.003 | 0.001 | 33.5 | 0.688 |
| 4.8 | 0.012 | 0.126 | 0.006 | 0.011 | 0.005 | 0.000 | 0.000 | 0.002 | 0.001 | 27.3 | 0.533 |
| 5.0 | 0.002 | 0.023 | 0.001 | 0.002 | 0.001 | 0.000 | 0.000 | 0.000 | 0.000 | 14 | 0.266 |
| 5.2 | 0.000 | 0.001 | 0.000 | 0.000 | 0.000 | 0.000 | 0.000 | 0.000 | 0.000 | 4.62 | 0.0834 |
| 5.4 | 0.000 | 0.001 | 0.000 | 0.000 | 0.000 | 0.000 | 0.000 | 0.000 | 0.000 | 4.16 | 0.0587 |
| 5.6 | 0.000 | 0.028 | 0.000 | 0.010 | 0.002 | 0.000 | 0.000 | 0.001 | 0.000 | 11.9 | 0.157 |
| 5.8 | 0.000 | 0.157 | 0.000 | 0.054 | 0.008 | 0.001 | 0.000 | 0.003 | 0.000 | 21.7 | 0.284 |
| 6.0 | 0.000 | 0.156 | 0.000 | 0.053 | 0.008 | 0.001 | 0.000 | 0.003 | 0.000 | 21.5 | 0.279 |
| 6.2 | 0.000 | 0.027 | 0.000 | 0.009 | 0.001 | 0.000 | 0.000 | 0.000 | 0.000 | 11.6 | 0.149 |
| 6.4 | 0.000 | 0.001 | 0.000 | 0.000 | 0.000 | 0.000 | 0.000 | 0.000 | 0.000 | 3.53 | 0.0469 |
| 6.8 | 0.000 | 0.001 | 0.000 | 0.000 | 0.000 | 0.000 | 0.000 | 0.000 | 0.000 | 13.3 | 0.356 |
| 7.0 | 0.003 | 0.023 | 0.009 | 0.004 | 0.001 | 0.000 | 0.000 | 0.001 | 0.000 | 51.6 | 1.39 |
| 7.2 | 0.022 | 0.195 | 0.074 | 0.030 | 0.008 | 0.002 | 0.000 | 0.012 | 0.000 | 110 | 2.94 |
| 7.4 | 0.034 | 0.299 | 0.113 | 0.045 | 0.012 | 0.004 | 0.000 | 0.017 | 0.000 | 127 | 3.4 |
| 7.6 | 0.009 | 0.084 | 0.032 | 0.013 | 0.003 | 0.001 | 0.000 | 0.004 | 0.000 | 80.7 | 2.15 |
| 7.8 | 0.000 | 0.004 | 0.002 | 0.001 | 0.000 | 0.000 | 0.000 | 0.000 | 0.000 | 27.8 | 0.739 |
| 9.2 | 0.000 | 0.000 | 0.000 | 0.000 | 0.000 | 0.000 | 0.000 | 0.002 | 0.000 | 128 | 6.31 |
| 9.4 | 0.001 | 0.002 | 0.000 | 0.000 | 0.000 | 0.000 | 0.000 | 0.093 | 0.000 | 550 | 27 |
| 9.6 | 0.008 | 0.018 | 0.003 | 0.002 | 0.001 | 0.000 | 0.000 | 0.844 | 0.000 | 1360 | 67 |
| 9.8 | 0.018 | 0.049 | 0.009 | 0.005 | 0.002 | 0.000 | 0.000 | 1.879 | 0.000 | 1990 | 98.1 |
| 10.0 | 0.012 | 0.044 | 0.008 | 0.004 | 0.002 | 0.000 | 0.000 | 1.401 | 0.000 | 1770 | 86.8 |
| 10.2 | 0.003 | 0.015 | 0.002 | 0.001 | 0.001 | 0.000 | 0.000 | 0.424 | 0.000 | 963 | 47.4 |
| 10.4 | 0.000 | 0.001 | 0.000 | 0.000 | 0.000 | 0.000 | 0.000 | 0.041 | 0.000 | 324 | 16 |
| 10.6 | 0.000 | 0.000 | 0.000 | 0.000 | 0.000 | 0.000 | 0.000 | 0.001 | 0.000 | 66.5 | 3.27 |
| 16.6 | 0.000 | 0.000 | 0.000 | 0.000 | 0.000 | 0.000 | 0.000 | 0.000 | 0.000 | 33.8 | 0.687 |
| 16.8 | 0.028 | 0.001 | 0.000 | 0.002 | 0.001 | 0.000 | 0.000 | 0.000 | 0.000 | 155 | 3.15 |
| 17.0 | 0.305 | 0.006 | 0.001 | 0.027 | 0.008 | 0.001 | 0.001 | 0.003 | 0.000 | 410 | 8.34 |
| 17.2 | 0.762 | 0.015 | 0.004 | 0.064 | 0.020 | 0.003 | 0.003 | 0.008 | 0.001 | 662 | 13.5 |
| 17.4 | 0.671 | 0.014 | 0.015 | 0.047 | 0.019 | 0.003 | 0.002 | 0.006 | 0.000 | 727 | 14.9 |
| 17.6 | 0.547 | 0.014 | 0.033 | 0.026 | 0.016 | 0.004 | 0.001 | 0.005 | 0.000 | 617 | 12.7 |
| 17.8 | 0.387 | 0.010 | 0.029 | 0.016 | 0.011 | 0.003 | 0.001 | 0.004 | 0.000 | 413 | 8.56 |
| 18.0 | 0.072 | 0.002 | 0.005 | 0.003 | 0.002 | 0.001 | 0.000 | 0.001 | 0.000 | 191 | 3.97 |
| 18.2 | 0.003 | 0.000 | 0.000 | 0.000 | 0.000 | 0.000 | 0.000 | 0.000 | 0.000 | 53.8 | 1.12 |
| 18.8 | 0.000 | 0.000 | 0.000 | 0.000 | 0.000 | 0.000 | 0.000 | 0.000 | 0.000 | 29.9 | 0.614 |
| 19.0 | 0.027 | 0.000 | 0.002 | 0.001 | 0.001 | 0.000 | 0.000 | 0.000 | 0.000 | 123 | 2.54 |
| 19.2 | 0.267 | 0.003 | 0.018 | 0.014 | 0.007 | 0.002 | 0.001 | 0.001 | 0.000 | 278 | 5.71 |
| 19.4 | 0.470 | 0.005 | 0.031 | 0.024 | 0.012 | 0.004 | 0.002 | 0.002 | 0.000 | 339 | 6.97 |
| 19.6 | 0.147 | 0.002 | 0.010 | 0.008 | 0.004 | 0.001 | 0.001 | 0.001 | 0.000 | 227 | 4.66 |
| 19.8 | 0.008 | 0.000 | 0.001 | 0.000 | 0.000 | 0.000 | 0.000 | 0.000 | 0.000 | 93.8 | 1.94 |
| 20.0 | 0.010 | 0.000 | 0.002 | 0.000 | 0.000 | 0.000 | 0.000 | 0.000 | 0.000 | 71.4 | 1.52 |
| 20.2 | 0.109 | 0.002 | 0.017 | 0.003 | 0.000 | 0.001 | 0.001 | 0.000 | 0.000 | 133 | 2.86 |
| 20.4 | 0.220 | 0.004 | 0.035 | 0.006 | 0.001 | 0.003 | 0.002 | 0.001 | 0.000 | 168 | 3.62 |
| 20.6 | 0.078 | 0.001 | 0.013 | 0.002 | 0.000 | 0.001 | 0.001 | 0.000 | 0.000 | 117 | 2.51 |
| 20.8 | 0.005 | 0.000 | 0.001 | 0.000 | 0.000 | 0.000 | 0.000 | 0.000 | 0.000 | 44 | 0.946 |
| 24.4 | 0.000 | 0.000 | 0.000 | 0.000 | 0.000 | 0.000 | 0.001 | 0.000 | 0.000 | 66.3 | 4.6 |
| 24.6 | 0.000 | 0.000 | 0.000 | 0.000 | 0.000 | 0.000 | 0.041 | 0.000 | 0.000 | 288 | 20 |
| 24.8 | 0.001 | 0.000 | 0.000 | 0.000 | 0.000 | 0.000 | 0.464 | 0.000 | 0.000 | 679 | 47.1 |
| 25.0 | 0.004 | 0.000 | 0.000 | 0.000 | 0.000 | 0.000 | 0.938 | 0.000 | 0.000 | 873 | 60.5 |
| 25.2 | 0.002 | 0.000 | 0.000 | 0.000 | 0.000 | 0.000 | 0.343 | 0.000 | 0.000 | 610 | 42.3 |
| 25.4 | 0.000 | 0.000 | 0.000 | 0.000 | 0.000 | 0.000 | 0.023 | 0.000 | 0.000 | 233 | 16.1 |

The peaks at 1.5 keV are below. A peak's place in LAK is the energy that has the same share of the electrons above it.

| Phase | Binding energy (eV) | In LAK (eV) | Height (b/eV per atom) | Made of |
| --- | --- | --- | --- | --- |
| BaSiO3 | 0.9 ± <0.1 | 0.9 | 133 | Ba p 47%, O p 40% |
| BaSiO3 | 3.1 ± <0.1 | 3.1 | 146 | Ba p 38%, O p 22%, O s 13%, Si p 11% |
| BaSiO3 | 5.9 ± 0.1 | 6.0 | 23.3 | Si p 44%, O p 40%, Ba p 14% |
| BaSiO3 | 7.3 ± 0.1 | 7.4 | 128 | Si s 52%, O s 18%, Ba p 12%, O p 12% |
| BaSiO3 | 9.9 ± <0.1 | 9.9 | 2000 | Ba p 99% |
| BaSiO3 | 17.4 ± 0.5 | 17.9 | 727 | O s 93% |
| BaSiO3 | 19.4 ± 0.5 | 19.9 | 339 | O s 92% |
| BaSiO3 | 20.4 ± 0.5 | 20.9 | 168 | O s 86%, Si s 12% |
| BaSiO3 | 25.0 ± <0.1 | 25.0 | 873 | Ba s 100% |

### BaTiO3, a competing phase

In r²SCAN, on a 7×7×7 mesh, the highest filled level is at 5.4790 eV. The settings and the last cycles are below, and then, as a sample of VASP's projections, those of the highest filled band at the first k-point. The atoms are 3 O, 1 Ti, 1 Ba, in that order.

```
ENCUT = 500
ISMEAR = 0
SIGMA = 0.03
METAGGA = R2SCAN
LORBIT = 1
RWIGS = 0.85 1.45 1.45

       N       E                     dE             d eps       ncg     rms          rms(c)
DAV:   7    -0.780805160328E+02    0.13789E-04   -0.13145E-04  4524   0.135E-01    0.104E-02
DAV:   8    -0.780805179081E+02   -0.18753E-05   -0.19159E-05  3068   0.554E-02
   1 F= -.78080518E+02 E0= -.78080518E+02  d E =-.102767E-40

band    20 # energy    5.14886633 # occ.  2.00000000
ion      s     py     pz     px    dxy    dyz    dz2    dxz  x2-y2  fy3x2   fxyz   fyz2    fz3   fxz2   fzx2    fx3    tot
    1  0.002  0.256  0.000  0.000  0.000  0.000  0.000  0.000  0.000  0.000  0.000  0.000  0.000  0.000  0.000  0.000  0.258
    2  0.000  0.203  0.000  0.001  0.000  0.000  0.000  0.000  0.000  0.000  0.000  0.000  0.000  0.000  0.000  0.000  0.205
    3  0.000  0.203  0.000  0.001  0.000  0.000  0.000  0.000  0.000  0.000  0.000  0.000  0.000  0.000  0.000  0.000  0.205
    4  0.000  0.012  0.000  0.000  0.000  0.007  0.000  0.000  0.074  0.000  0.000  0.009  0.000  0.000  0.041  0.000  0.143
    5  0.000  0.030  0.000  0.000  0.000  0.000  0.000  0.000  0.000  0.000  0.000  0.000  0.000  0.000  0.001  0.000  0.031
tot    0.002  0.705  0.000  0.002  0.000  0.008  0.000  0.000  0.074  0.000  0.000  0.009  0.000  0.000  0.042  0.000  0.843
```

In LAK, on a 7×7×7 mesh, the highest filled level is at 5.6998 eV. The settings and the last cycles are below, and then, as a sample of VASP's projections, those of the highest filled band at the first k-point. The atoms are 3 O, 1 Ti, 1 Ba, in that order.

```
ENCUT = 500
ISMEAR = 0
SIGMA = 0.03
METAGGA = LAK
LORBIT = 1
RWIGS = 0.85 1.45 1.45

       N       E                     dE             d eps       ncg     rms          rms(c)
DAV:   8     0.851833527659E+00    0.16200E-04   -0.37763E-05  3544   0.507E-02    0.731E-03
DAV:   9     0.851834308398E+00    0.78074E-06   -0.13213E-06  2564   0.213E-02
   1 F= 0.85183431E+00 E0= 0.85183431E+00  d E =-.136161E-21

band    20 # energy    5.35611055 # occ.  2.00000000
ion      s     py     pz     px    dxy    dyz    dz2    dxz  x2-y2  fy3x2   fxyz   fyz2    fz3   fxz2   fzx2    fx3    tot
    1  0.000  0.000  0.000  0.192  0.000  0.000  0.000  0.000  0.000  0.000  0.000  0.000  0.000  0.000  0.000  0.000  0.192
    2  0.001  0.001  0.000  0.236  0.000  0.000  0.000  0.000  0.000  0.000  0.000  0.000  0.000  0.000  0.000  0.000  0.238
    3  0.001  0.001  0.000  0.236  0.000  0.000  0.000  0.000  0.000  0.000  0.000  0.000  0.000  0.000  0.000  0.000  0.238
    4  0.000  0.000  0.000  0.011  0.071  0.000  0.000  0.007  0.000  0.000  0.041  0.000  0.000  0.009  0.000  0.000  0.140
    5  0.000  0.000  0.000  0.030  0.000  0.000  0.000  0.000  0.000  0.000  0.001  0.000  0.000  0.000  0.000  0.000  0.031
tot    0.002  0.001  0.000  0.704  0.071  0.000  0.000  0.008  0.000  0.000  0.042  0.000  0.000  0.009  0.000  0.000  0.839
```

The filled states of r²SCAN, per eV and atom, summed from VASP's projections with a Gaussian of standard deviation 0.15 eV, and the two spectra in barns per eV and atom, are below. Rows with next to no filled states are left out.

| Binding energy (eV) | O s | O p | Ti s | Ti p | Ti d | Ti f | Ba s | Ba p | Ba d | Ba f | At 1.5 keV | At 6 keV |
| --- | --- | --- | --- | --- | --- | --- | --- | --- | --- | --- | --- | --- |
| -0.4 | 0.000 | 0.002 | 0.000 | 0.000 | 0.000 | 0.000 | 0.000 | 0.000 | 0.000 | 0.000 | 2.91 | 0.0361 |
| -0.2 | 0.000 | 0.047 | 0.000 | 0.000 | 0.000 | 0.000 | 0.000 | 0.000 | 0.000 | 0.000 | 11.6 | 0.177 |
| 0.0 | 0.000 | 0.208 | 0.000 | 0.000 | 0.001 | 0.003 | 0.000 | 0.001 | 0.002 | 0.001 | 32.1 | 0.616 |
| 0.2 | 0.001 | 0.413 | 0.000 | 0.002 | 0.007 | 0.009 | 0.000 | 0.007 | 0.004 | 0.002 | 67.1 | 1.53 |
| 0.4 | 0.002 | 0.650 | 0.001 | 0.006 | 0.021 | 0.021 | 0.000 | 0.017 | 0.007 | 0.003 | 109 | 2.76 |
| 0.6 | 0.003 | 0.735 | 0.002 | 0.011 | 0.034 | 0.031 | 0.001 | 0.025 | 0.008 | 0.003 | 144 | 3.81 |
| 0.8 | 0.003 | 0.888 | 0.004 | 0.015 | 0.041 | 0.038 | 0.001 | 0.030 | 0.012 | 0.005 | 152 | 4.02 |
| 1.0 | 0.002 | 0.665 | 0.003 | 0.011 | 0.035 | 0.028 | 0.001 | 0.018 | 0.011 | 0.004 | 125 | 3.19 |
| 1.2 | 0.002 | 0.346 | 0.002 | 0.009 | 0.026 | 0.016 | 0.001 | 0.007 | 0.006 | 0.003 | 89.8 | 2.14 |
| 1.4 | 0.002 | 0.319 | 0.004 | 0.016 | 0.034 | 0.015 | 0.001 | 0.005 | 0.006 | 0.002 | 76.1 | 1.74 |
| 1.6 | 0.002 | 0.364 | 0.007 | 0.019 | 0.047 | 0.015 | 0.001 | 0.007 | 0.007 | 0.002 | 85.2 | 2.08 |
| 1.8 | 0.001 | 0.363 | 0.008 | 0.020 | 0.061 | 0.012 | 0.001 | 0.012 | 0.007 | 0.002 | 114 | 3.2 |
| 2.0 | 0.001 | 0.402 | 0.006 | 0.022 | 0.083 | 0.009 | 0.001 | 0.026 | 0.010 | 0.002 | 172 | 5.46 |
| 2.2 | 0.001 | 0.604 | 0.005 | 0.034 | 0.143 | 0.009 | 0.001 | 0.065 | 0.017 | 0.002 | 243 | 8.03 |
| 2.4 | 0.001 | 0.737 | 0.006 | 0.065 | 0.167 | 0.011 | 0.001 | 0.066 | 0.022 | 0.002 | 271 | 8.62 |
| 2.6 | 0.002 | 0.680 | 0.009 | 0.081 | 0.145 | 0.012 | 0.002 | 0.034 | 0.020 | 0.001 | 234 | 6.89 |
| 2.8 | 0.002 | 0.449 | 0.008 | 0.049 | 0.116 | 0.008 | 0.003 | 0.019 | 0.010 | 0.001 | 174 | 4.77 |
| 3.0 | 0.002 | 0.391 | 0.009 | 0.032 | 0.153 | 0.007 | 0.004 | 0.012 | 0.006 | 0.001 | 133 | 3.44 |
| 3.2 | 0.002 | 0.383 | 0.012 | 0.029 | 0.174 | 0.006 | 0.003 | 0.008 | 0.004 | 0.001 | 115 | 2.83 |
| 3.4 | 0.001 | 0.381 | 0.017 | 0.024 | 0.170 | 0.005 | 0.005 | 0.008 | 0.005 | 0.001 | 105 | 2.57 |
| 3.6 | 0.001 | 0.324 | 0.020 | 0.016 | 0.161 | 0.003 | 0.003 | 0.004 | 0.004 | 0.000 | 96.3 | 2.36 |
| 3.8 | 0.001 | 0.306 | 0.043 | 0.011 | 0.141 | 0.002 | 0.002 | 0.002 | 0.003 | 0.000 | 88.6 | 2.25 |
| 4.0 | 0.001 | 0.281 | 0.061 | 0.009 | 0.103 | 0.002 | 0.001 | 0.001 | 0.002 | 0.001 | 73.6 | 1.97 |
| 4.2 | 0.001 | 0.111 | 0.032 | 0.003 | 0.030 | 0.001 | 0.000 | 0.000 | 0.001 | 0.000 | 45.1 | 1.27 |
| 4.4 | 0.000 | 0.016 | 0.005 | 0.000 | 0.003 | 0.000 | 0.000 | 0.000 | 0.000 | 0.000 | 18 | 0.532 |
| 4.6 | 0.000 | 0.001 | 0.000 | 0.000 | 0.000 | 0.000 | 0.000 | 0.000 | 0.000 | 0.000 | 4.46 | 0.137 |
| 9.2 | 0.000 | 0.000 | 0.000 | 0.000 | 0.000 | 0.000 | 0.000 | 0.004 | 0.000 | 0.000 | 106 | 5.18 |
| 9.4 | 0.003 | 0.001 | 0.000 | 0.000 | 0.000 | 0.000 | 0.000 | 0.099 | 0.000 | 0.000 | 412 | 20.1 |
| 9.6 | 0.017 | 0.006 | 0.000 | 0.001 | 0.002 | 0.001 | 0.000 | 0.612 | 0.000 | 0.000 | 986 | 48.2 |
| 9.8 | 0.029 | 0.019 | 0.000 | 0.001 | 0.005 | 0.002 | 0.000 | 1.217 | 0.000 | 0.000 | 1540 | 75.3 |
| 10.0 | 0.030 | 0.030 | 0.000 | 0.002 | 0.007 | 0.003 | 0.000 | 1.319 | 0.000 | 0.000 | 1650 | 80.6 |
| 10.2 | 0.020 | 0.024 | 0.000 | 0.001 | 0.006 | 0.002 | 0.000 | 0.836 | 0.000 | 0.000 | 1260 | 61.7 |
| 10.4 | 0.007 | 0.014 | 0.000 | 0.000 | 0.004 | 0.001 | 0.000 | 0.371 | 0.000 | 0.000 | 723 | 35.4 |
| 10.6 | 0.002 | 0.007 | 0.000 | 0.000 | 0.002 | 0.000 | 0.000 | 0.152 | 0.000 | 0.000 | 329 | 16.1 |
| 10.8 | 0.000 | 0.002 | 0.000 | 0.000 | 0.000 | 0.000 | 0.000 | 0.034 | 0.000 | 0.000 | 118 | 5.81 |
| 11.0 | 0.000 | 0.000 | 0.000 | 0.000 | 0.000 | 0.000 | 0.000 | 0.002 | 0.000 | 0.000 | 31 | 1.52 |
| 16.4 | 0.004 | 0.000 | 0.000 | 0.000 | 0.000 | 0.000 | 0.000 | 0.000 | 0.000 | 0.000 | 115 | 2.33 |
| 16.6 | 0.137 | 0.000 | 0.000 | 0.009 | 0.005 | 0.003 | 0.001 | 0.001 | 0.000 | 0.000 | 431 | 8.73 |
| 16.8 | 0.935 | 0.001 | 0.003 | 0.056 | 0.042 | 0.018 | 0.003 | 0.008 | 0.001 | 0.001 | 914 | 18.5 |
| 17.0 | 1.440 | 0.001 | 0.005 | 0.074 | 0.083 | 0.023 | 0.003 | 0.012 | 0.002 | 0.001 | 1120 | 22.7 |
| 17.2 | 0.601 | 0.001 | 0.007 | 0.026 | 0.037 | 0.008 | 0.001 | 0.006 | 0.001 | 0.000 | 879 | 18 |
| 17.4 | 0.341 | 0.000 | 0.017 | 0.011 | 0.012 | 0.004 | 0.002 | 0.007 | 0.001 | 0.000 | 593 | 12.7 |
| 17.6 | 0.441 | 0.000 | 0.031 | 0.010 | 0.011 | 0.004 | 0.005 | 0.011 | 0.000 | 0.000 | 463 | 10.5 |
| 17.8 | 0.295 | 0.000 | 0.023 | 0.005 | 0.007 | 0.003 | 0.004 | 0.009 | 0.000 | 0.000 | 329 | 7.63 |
| 18.0 | 0.065 | 0.000 | 0.005 | 0.001 | 0.002 | 0.001 | 0.001 | 0.002 | 0.000 | 0.000 | 160 | 3.74 |
| 18.2 | 0.004 | 0.000 | 0.000 | 0.000 | 0.000 | 0.000 | 0.000 | 0.000 | 0.000 | 0.000 | 47.5 | 1.12 |
| 24.6 | 0.000 | 0.000 | 0.000 | 0.000 | 0.000 | 0.000 | 0.011 | 0.000 | 0.000 | 0.000 | 168 | 11.7 |
| 24.8 | 0.000 | 0.000 | 0.000 | 0.000 | 0.000 | 0.000 | 0.215 | 0.000 | 0.000 | 0.000 | 501 | 34.8 |
| 25.0 | 0.002 | 0.000 | 0.000 | 0.001 | 0.000 | 0.000 | 0.820 | 0.000 | 0.000 | 0.000 | 828 | 57.4 |
| 25.2 | 0.003 | 0.000 | 0.000 | 0.001 | 0.000 | 0.000 | 0.646 | 0.000 | 0.000 | 0.000 | 759 | 52.6 |
| 25.4 | 0.001 | 0.000 | 0.000 | 0.000 | 0.000 | 0.000 | 0.109 | 0.000 | 0.000 | 0.000 | 387 | 26.8 |
| 25.6 | 0.000 | 0.000 | 0.000 | 0.000 | 0.000 | 0.000 | 0.004 | 0.000 | 0.000 | 0.000 | 110 | 7.61 |
| 33.2 | 0.000 | 0.000 | 0.000 | 0.029 | 0.000 | 0.000 | 0.000 | 0.000 | 0.000 | 0.000 | 639 | 8.96 |
| 33.4 | 0.004 | 0.002 | 0.000 | 0.685 | 0.000 | 0.000 | 0.000 | 0.000 | 0.000 | 0.000 | 1930 | 27.1 |
| 33.6 | 0.017 | 0.009 | 0.000 | 2.803 | 0.000 | 0.000 | 0.000 | 0.000 | 0.000 | 0.000 | 3180 | 44.6 |
| 33.8 | 0.013 | 0.006 | 0.000 | 2.003 | 0.000 | 0.000 | 0.000 | 0.000 | 0.000 | 0.000 | 2940 | 41.3 |
| 34.0 | 0.002 | 0.001 | 0.000 | 0.250 | 0.000 | 0.000 | 0.000 | 0.000 | 0.000 | 0.000 | 2070 | 29.1 |

The peaks at 1.5 keV are below. A peak's place in LAK is the energy that has the same share of the electrons above it.

| Phase | Binding energy (eV) | In LAK (eV) | Height (b/eV per atom) | Made of |
| --- | --- | --- | --- | --- |
| BaTiO3 | 0.7 ± <0.1 | 0.7 | 153 | Ba p 42%, O p 40% |
| BaTiO3 | 2.4 ± <0.1 | 2.4 | 271 | Ba p 53%, O p 20%, Ti p 12% |
| BaTiO3 | 9.9 ± 0.1 | 10.0 | 1660 | Ba p 98% |
| BaTiO3 | 17.0 ± 0.5 | 17.5 | 1120 | O s 94% |
| BaTiO3 | 25.1 ± 0.1 | 25.2 | 853 | Ba s 100% |
| BaTiO3 | 33.7 | none | 3260 | Ti p 100% |

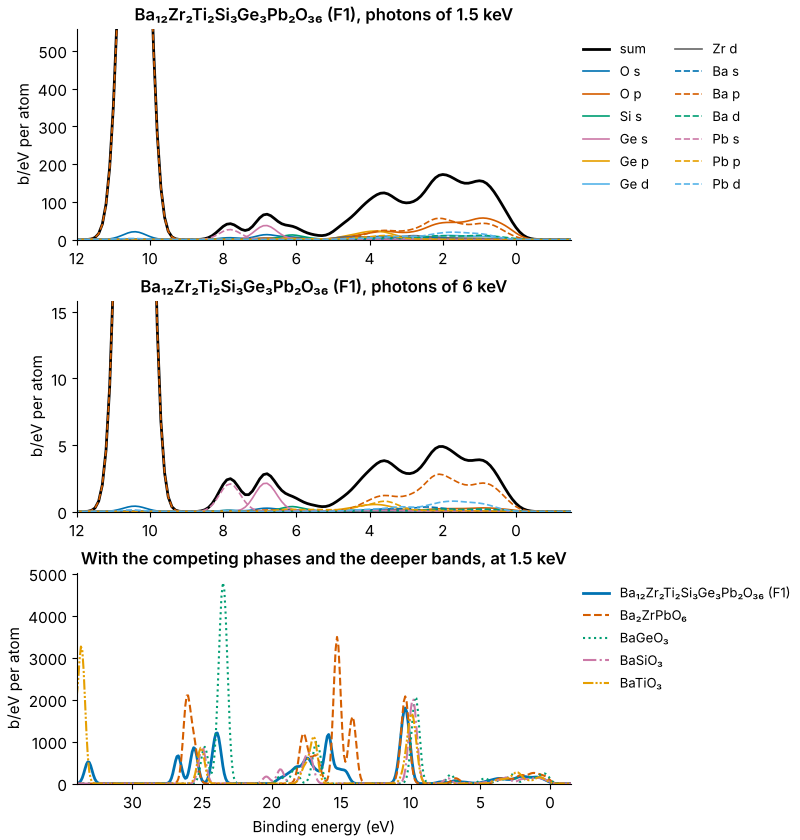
The valence photoemission of Ba12Zr2Ti2Si3Ge3Pb2O36 (F1) in r²SCAN without spin–orbit coupling, by orbital at two photon energies, and beside its competing phases. Each crystal's energies are counted from its own valence top, or Fermi level if it has no gap, and lines are drawn 0.6 eV wide. The first two panels are scaled to the upper band, so a deeper peak may run off them.

### Wall times

Each is the whole time from the start to the converged result. Like runs can differ several times over from one machine to another.

```
VASP, r²SCAN, valence states, Ba12Zr2Ti2Si3Ge3Pb2O36 (F1-1), 60 atoms, 500 eV, 3×3×3 k-points: 20.6 min on 16 virtual CPU cores (AMD EPYC)
VASP, LAK, valence states, Ba12Zr2Ti2Si3Ge3Pb2O36 (F1-1), 60 atoms, 500 eV, 3×3×3 k-points: 30.1 min on 16 virtual CPU cores (AMD EPYC)
VASP, r²SCAN, valence states, Ba2ZrPbO6, 10 atoms, 500 eV, 6×6×6 k-points: 2.8 min on 16 virtual CPU cores (Intel(R) Xeon(R) Processor @ 2.80GHz)
VASP, LAK, valence states, Ba2ZrPbO6, 10 atoms, 500 eV, 6×6×6 k-points: 2.6 min on 16 virtual CPU cores (AMD EPYC)
VASP, r²SCAN, valence states, BaGeO3, 30 atoms, 500 eV, 4×4×3 k-points: 26.4 min on 16 virtual CPU cores (AMD EPYC)
VASP, LAK, valence states, BaGeO3, 30 atoms, 500 eV, 4×4×3 k-points: 6.8 min on 16 virtual CPU cores (AMD EPYC)
VASP, r²SCAN, valence states, BaSiO3, 30 atoms, 500 eV, 5×5×3 k-points: 5.7 min on 16 virtual CPU cores (AMD EPYC)
VASP, LAK, valence states, BaSiO3, 30 atoms, 500 eV, 5×5×3 k-points: 7.6 min on 16 virtual CPU cores (AMD EPYC)
VASP, r²SCAN, valence states, BaTiO3, 5 atoms, 500 eV, 7×7×7 k-points: 0.48 min on 16 virtual CPU cores (AMD EPYC)
VASP, LAK, valence states, BaTiO3, 5 atoms, 500 eV, 7×7×7 k-points: 0.50 min on 16 virtual CPU cores (AMD EPYC)
```

## X-ray absorption at the K edges of Ba12Zr2Ti2Si3Ge3Pb2O36, polymorph F1

At a K edge an X-ray lifts a 1s electron into the empty states that have p character at the same atom. The edge's place follows the atom's charge, and its shape the neighbours' arrangement, so it is a fingerprint of the site that needs no long-range order. An electron-loss spectrum at small angles has the same shape.

The hole pulls those states down, so it is put in. For each absorbing site a supercell is converged in r²SCAN at a cutoff of 450 eV, with the atoms held and one electron taken from that atom's 1s shell. With that density held, many more bands are found on a mesh at least as fine, and VASP sums the dipole transitions into the imaginary permittivity ε₂. It prints that multiplied by the factor CH_AMPLIFICATION, and the cross-section is σ = ωε₂V/c, with V the supercell's volume.

A transition's energy is the cost of making the hole, plus the empty level's own energy, which in a metal is counted from the Fermi level. That holds a constant of the absorber's PAW file, so only differences between crystals have meaning. The absorbing atom can have a fuller PAW file than the others, with its hole or without, so one supercell's energy and count of electrons can differ from one absorbing element to the next. The holes are made on sites that are picked to differ in the ground state's core levels and in neighbours, and each stands for the sites that are most like it in both. Quadrupole transitions, spin–orbit coupling, vibrations, multiplets and the hole's lifetime are left out.

Ordering of polymorph F1: F1-1, P1, 60 atoms, standing for orderings with 100% of the polymorph's weight at 300 K.

For reference, Ba2ZrPbO6, BaGeO3, BaSiO3 and BaTiO3 are relaxed in the same way and put through the same calculation. They made up the lowest mixture of competing phases at 0 K in the learned potential of the structure search. DFT may favour another mixture, so a sample that split could hold other phases, with other spectra.

### Ba12Zr2Ti2Si3Ge3Pb2O36, polymorph F1, ordering F1-1

Within 0.02 Å its space group is P1, and its cell of 60 atoms has these vectors in Å, which fix x, y and z: a₁ = (10.0231, -0.0142, 0.0021); a₂ = (3.2452, 9.6208, -0.0032); a₃ = (1.6236, 4.7528, 8.9498). Each atom's number in VASP's tables for this cell (a supercell has its own), its site and its fractional coordinates are:

(This output is printed above, under “Field gradients at the nuclei of Ba12Zr2Ti2Si3Ge3Pb2O36, polymorph F1”.)

(This table is printed above, under “NMR shieldings of Ba12Zr2Ti2Si3Ge3Pb2O36, polymorph F1”.)

Its holes are made in a supercell of 60 atoms, in which a hole's images lie at least 10.0 Å away. The electron leaves the cell, whose charge a uniform background cancels.

With this electronic permittivity, from r²SCAN for independent particles, the images' energy is 0.524 eV.

```
  frequency dependent      REAL DIELECTRIC FUNCTION (independent particle, no local field effects) density-density
     E(ev)        X           Y           Z
  ------------------------------------------------
    0.000000    4.146679    4.170509    4.113895
```

Only the diagonal is shown and used.

A hole in O2's 1s shell, on a 2×2×2 mesh. The settings with the hole are below, and then the last cycles without it and with it.

(This output is printed above, under “Core-level photoemission of Ba12Zr2Ti2Si3Ge3Pb2O36, polymorph F1”.)

The transitions use 704 bands on a 3×3×3 mesh, and are amplified 10000 times. These are VASP's rows round the strongest, with the energy in eV on its own scale and ε₂ along xx, yy and zz, cut of the off-diagonal columns, which aren't used:

```
    521.512902882195      0.121924765050      0.023007274464      0.019450416813
    521.538565293976      0.529091835318      0.110383157051      0.092894316906
    521.564227705756      1.419698920438      0.340966533361      0.291636762571
    521.589890117537      2.394648391229      0.707750062304      0.657434197875
    521.615552529317      2.625561702394      1.087334453483      1.222368844971
    521.641214941098      2.048602896823      1.427059275493      2.019832834891
    521.666877352879      1.377654822833      1.686979149572      2.731174634097
    521.692539764659      0.917441716237      1.680493598356      2.741519087782
    521.718202176440      0.566625604379      1.492707939816      2.161140685629
    521.743864588221      0.354107108732      1.508480923710      1.784996005035
    521.769527000001      0.283358872903      1.673773505971      1.734906242459
    521.795189411782      0.256568740202      1.598175001952      1.507656836426
    521.820851823563      0.252274749318      1.310679319767      1.080837253983
```

In the strongest row the mean of xx, yy and zz is 1.93, so before any further broadening σ = 521.7 eV × (1.93/10000) × 864 Å³/(ħc = 1973.3 eV Å) = 4.41 Mb, as 1 Å² is 100 Mb. The table's scale differs from the bands' by a constant, and on theirs that row is at 6.96 eV.

With the PAW file's arbitrary constant, the hole changes the energy by (-1086.542) − (-955.737) = -130.805 eV, and the lowest empty level is at 5.162 eV. So on the scale with that constant, which isn't the photon's energy, the transitions begin at -125.643 eV. This site stands for O2, O4, O6, O19, O21, O23, O25, O27, O29.

A hole in O10's 1s shell, on a 2×2×2 mesh. The settings with the hole are below, and then the last cycles without it and with it.

(This output is printed above, under “Core-level photoemission of Ba12Zr2Ti2Si3Ge3Pb2O36, polymorph F1”.)

The transitions use 704 bands on a 3×3×3 mesh, and are amplified 10000 times. These are VASP's rows round the strongest, with the energy in eV on its own scale and ε₂ along xx, yy and zz, cut of the off-diagonal columns, which aren't used:

```
    521.393480504969      0.000306967618      0.000679672137      0.002062940207
    521.419169513263      0.003209105076      0.007251010960      0.021566017279
    521.444858521556      0.020887519833      0.048238168687      0.140794705851
    521.470547529850      0.085442265372      0.201896532789      0.579598768346
    521.496236538144      0.221242918829      0.535128670098      1.514404491904
    521.521925546437      0.364328219589      0.903197693986      2.515944687211
    521.547614554731      0.387039897177      0.998302689518      2.655915985750
    521.573303563024      0.296131009187      0.870620530891      1.814518809659
    521.598992571318      0.254406098631      0.994595621727      0.935711916716
    521.624681579611      0.314459367137      1.433890694034      0.588221320158
    521.650370587905      0.332875174890      1.555895824476      0.482101925328
    521.676059596198      0.226993376235      1.059353155329      0.310373922198
    521.701748604492      0.094930147849      0.443938284972      0.133246637806
```

In the strongest row the mean of xx, yy and zz is 1.35, so before any further broadening σ = 521.5 eV × (1.35/10000) × 864 Å³/(ħc = 1973.3 eV Å) = 3.07 Mb, as 1 Å² is 100 Mb. The table's scale differs from the bands' by a constant, and on theirs that row is at 6.84 eV.

With the PAW file's arbitrary constant, the hole changes the energy by (-1086.220) − (-955.739) = -130.481 eV, and the lowest empty level is at 5.158 eV. So on the scale with that constant, which isn't the photon's energy, the transitions begin at -125.323 eV. This site stands for O10, O12.

A hole in O11's 1s shell, on a 2×2×2 mesh. The settings with the hole are below, and then the last cycles without it and with it.

(This output is printed above, under “Core-level photoemission of Ba12Zr2Ti2Si3Ge3Pb2O36, polymorph F1”.)

The transitions use 704 bands on a 3×3×3 mesh, and are amplified 10000 times. These are VASP's rows round the strongest, with the energy in eV on its own scale and ε₂ along xx, yy and zz, cut of the off-diagonal columns, which aren't used:

```
    524.574851630424      0.720894437522      0.246681640529      0.388709360882
    524.600410499549      0.689553649580      0.252747331170      0.392363990334
    524.625969368675      0.644188618577      0.270475043702      0.392665956863
    524.651528237801      0.638784566889      0.323016787294      0.392028612417
    524.677087106927      0.741177037272      0.417401783531      0.463954971148
    524.702645976053      0.866315064971      0.486495988416      0.608420122870
    524.728204845179      0.918703039028      0.476434323935      0.735232616020
    524.753763714304      0.924183327112      0.422956105925      0.763628975199
    524.779322583430      0.903089791477      0.359502883512      0.678299076090
    524.804881452556      0.860815591949      0.305716816056      0.559790207740
    524.830440321682      0.840003530164      0.303944995540      0.523103696366
    524.855999190808      0.818247938206      0.358704924811      0.579802336158
    524.881558059934      0.729007754107      0.418230425862      0.634725164947
```

In the strongest row the mean of xx, yy and zz is 0.71, so before any further broadening σ = 524.7 eV × (0.71/10000) × 864 Å³/(ħc = 1973.3 eV Å) = 1.63 Mb, as 1 Å² is 100 Mb. The table's scale differs from the bands' by a constant, and on theirs that row is at 10.02 eV.

With the PAW file's arbitrary constant, the hole changes the energy by (-1087.322) − (-955.755) = -131.567 eV, and the lowest empty level is at 5.238 eV. So on the scale with that constant, which isn't the photon's energy, the transitions begin at -126.329 eV. This site stands for O3, O8, O9, O11, O22, O28.

A hole in O14's 1s shell, on a 2×2×2 mesh. The settings with the hole are below, and then the last cycles without it and with it.

(This output is printed above, under “Core-level photoemission of Ba12Zr2Ti2Si3Ge3Pb2O36, polymorph F1”.)

The transitions use 704 bands on a 3×3×3 mesh, and are amplified 10000 times. These are VASP's rows round the strongest, with the energy in eV on its own scale and ε₂ along xx, yy and zz, cut of the off-diagonal columns, which aren't used:

```
    519.087086344401      0.000175068914      0.000505363667      0.000831854564
    519.112613547608      0.002329641955      0.006707019064      0.011027097666
    519.138140750815      0.018789092303      0.053972982415      0.088663746690
    519.163667954021      0.091966348562      0.263714760983      0.433028405049
    519.189195157228      0.273752359563      0.783993461140      1.287385161591
    519.214722360434      0.497020640317      1.422292936047      2.336846003402
    519.240249563641      0.552495308219      1.580500193450      2.599778610633
    519.265776766847      0.377666721395      1.080382858723      1.780271700186
    519.291303970054      0.159427407402      0.456170723831      0.753444452571
    519.316831173261      0.041696299229      0.119337914036      0.197656768615
    519.342358376467      0.006765003060      0.019365016393      0.032171220713
    519.367885579674      0.000680048636      0.001946534819      0.003243649186
    519.393412782880      0.000042202692      0.000120758682      0.000201802995
```

In the strongest row the mean of xx, yy and zz is 1.58, so before any further broadening σ = 519.2 eV × (1.58/10000) × 864 Å³/(ħc = 1973.3 eV Å) = 3.58 Mb, as 1 Å² is 100 Mb. The table's scale differs from the bands' by a constant, and on theirs that row is at 4.54 eV.

With the PAW file's arbitrary constant, the hole changes the energy by (-1086.255) − (-955.741) = -130.514 eV, and the lowest empty level is at 4.511 eV. So on the scale with that constant, which isn't the photon's energy, the transitions begin at -126.003 eV. This site stands for O14, O17, O31, O36.

A hole in O16's 1s shell, on a 2×2×2 mesh. The settings with the hole are below, and then the last cycles without it and with it.

(This output is printed above, under “Core-level photoemission of Ba12Zr2Ti2Si3Ge3Pb2O36, polymorph F1”.)

The transitions use 704 bands on a 3×3×3 mesh, and are amplified 10000 times. These are VASP's rows round the strongest, with the energy in eV on its own scale and ε₂ along xx, yy and zz, cut of the off-diagonal columns, which aren't used:

```
    518.935011150818      0.001088003307      0.000691596561      0.000084094948
    518.960550557247      0.015022242383      0.009548566520      0.001150260612
    518.986089963676      0.127024751532      0.080723107199      0.009662302574
    519.011629370106      0.656867969717      0.417269386977      0.049776868763
    519.037168776535      2.075302171028      1.317565235260      0.157085784377
    519.062708182965      4.004728958109      2.540637339383      0.303493101346
    519.088247589394      4.722088611882      2.993053462368      0.358986812774
    519.113786995823      3.405367546967      2.156236740398      0.260100649084
    519.139326402253      1.503556018783      0.950953996180      0.115503856715
    519.164865808682      0.406738554787      0.256943075844      0.031445026431
    519.190405215111      0.067412099251      0.042534133032      0.005245585121
    519.215944621541      0.006838033204      0.004309511517      0.000535415534
    519.241484027970      0.000423629798      0.000266697252      0.000033358192
```

In the strongest row the mean of xx, yy and zz is 2.69, so before any further broadening σ = 519.1 eV × (2.69/10000) × 864 Å³/(ħc = 1973.3 eV Å) = 6.11 Mb, as 1 Å² is 100 Mb. The table's scale differs from the bands' by a constant, and on theirs that row is at 4.38 eV.

With the PAW file's arbitrary constant, the hole changes the energy by (-1087.198) − (-955.734) = -131.464 eV, and the lowest empty level is at 4.358 eV. So on the scale with that constant, which isn't the photon's energy, the transitions begin at -127.105 eV. This site stands for O15, O16, O33, O34.

A hole in O18's 1s shell, on a 2×2×2 mesh. The settings with the hole are below, and then the last cycles without it and with it.

(This output is printed above, under “Core-level photoemission of Ba12Zr2Ti2Si3Ge3Pb2O36, polymorph F1”.)

The transitions use 704 bands on a 3×3×3 mesh, and are amplified 10000 times. These are VASP's rows round the strongest, with the energy in eV on its own scale and ε₂ along xx, yy and zz, cut of the off-diagonal columns, which aren't used:

```
    518.905498185836      0.000569222727      0.000614547321      0.001178154930
    518.931177121471      0.007493774975      0.008116191478      0.015552870085
    518.956856057107      0.060619045787      0.065866309846      0.126133787594
    518.982534992742      0.302191472583      0.329380215029      0.630164272771
    519.008213928377      0.930587432595      1.017191398094      1.943636518879
    519.033892864013      1.772944634506      1.942394348837      3.705770088950
    519.059571799648      2.090482596800      2.293807282947      4.368384342805
    519.085250735283      1.523944620861      1.673229689595      3.180330001078
    519.110929670919      0.685230918905      0.752129252735      1.426706827846
    519.136608606554      0.189383473417      0.207633106066      0.393078790420
    519.162287542189      0.032037543663      0.035060547023      0.066250956129
    519.187966477825      0.003302354088      0.003605700662      0.006801845872
    519.213645413460      0.000206482852      0.000224881544      0.000423584413
```

In the strongest row the mean of xx, yy and zz is 2.92, so before any further broadening σ = 519.1 eV × (2.92/10000) × 864 Å³/(ħc = 1973.3 eV Å) = 6.63 Mb, as 1 Å² is 100 Mb. The table's scale differs from the bands' by a constant, and on theirs that row is at 4.36 eV.

With the PAW file's arbitrary constant, the hole changes the energy by (-1086.970) − (-955.736) = -131.234 eV, and the lowest empty level is at 4.327 eV. So on the scale with that constant, which isn't the photon's energy, the transitions begin at -126.907 eV. This site stands for O13, O18, O32, O35.

A hole in O20's 1s shell, on a 2×2×2 mesh. The settings with the hole are below, and then the last cycles without it and with it.

(This output is printed above, under “Core-level photoemission of Ba12Zr2Ti2Si3Ge3Pb2O36, polymorph F1”.)

The transitions use 704 bands on a 3×3×3 mesh, and are amplified 10000 times. These are VASP's rows round the strongest, with the energy in eV on its own scale and ε₂ along xx, yy and zz, cut of the off-diagonal columns, which aren't used:

```
    520.795515552829      0.000939188101      0.002119689447      0.002416617098
    520.821064576276      0.010037571490      0.022580545453      0.025737761675
    520.846613599722      0.071706774761      0.160734921416      0.183215709754
    520.872162623168      0.343842117115      0.768285174585      0.876056591185
    520.897711646614      1.097198180689      2.446010206638      2.790851333684
    520.923260670061      2.307381849523      5.137719116020      5.866430331653
    520.948809693507      3.185840416585      7.092241553486      8.104363934692
    520.974358716953      2.887093070997      6.430701745082      7.353571267897
    520.999907740399      1.710357810011      3.813357038508      4.363221891331
    521.025456763846      0.654572556671      1.460963760010      1.672450210553
    521.051005787292      0.159022093621      0.355253698793      0.406845862907
    521.076554810738      0.024084888127      0.053842409988      0.061683628856
    521.102103834185      0.002240623724      0.005011284150      0.005742967135
```

In the strongest row the mean of xx, yy and zz is 6.13, so before any further broadening σ = 520.9 eV × (6.13/10000) × 864 Å³/(ħc = 1973.3 eV Å) = 14 Mb, as 1 Å² is 100 Mb. The table's scale differs from the bands' by a constant, and on theirs that row is at 6.24 eV.

With the PAW file's arbitrary constant, the hole changes the energy by (-1087.211) − (-955.751) = -131.460 eV, and the lowest empty level is at 5.218 eV. So on the scale with that constant, which isn't the photon's energy, the transitions begin at -126.242 eV. This site stands for O1, O20, O30.

A hole in O24's 1s shell, on a 2×2×2 mesh. The settings with the hole are below, and then the last cycles without it and with it.

(This output is printed above, under “Core-level photoemission of Ba12Zr2Ti2Si3Ge3Pb2O36, polymorph F1”.)

The transitions use 704 bands on a 3×3×3 mesh, and are amplified 10000 times. These are VASP's rows round the strongest, with the energy in eV on its own scale and ε₂ along xx, yy and zz, cut of the off-diagonal columns, which aren't used:

```
    520.106395379999      0.000166278582      0.000242572300      0.000822319199
    520.131921784690      0.002808478880      0.003920660964      0.012819425084
    520.157448189381      0.029569533136      0.038482150520      0.119064706025
    520.182974594072      0.196777951943      0.231624373853      0.659098807691
    520.208500998763      0.835903775698      0.865508224091      2.175735103912
    520.234027403454      2.271054592361      2.034254906931      4.286406097127
    520.259553808145      3.920343538295      3.038990199545      5.045786817666
    520.285080212836      4.248971898986      2.897377399858      3.555498058216
    520.310606617527      2.854799027604      1.756157883645      1.503877090228
    520.336133022218      1.176465633462      0.670157064942      0.383429079194
    520.361659426909      0.295109810775      0.159122604179      0.059291245610
    520.387185831600      0.044837707498      0.023259692801      0.005608471819
    520.412712236291      0.004113954038      0.002076144813      0.000328071883
```

In the strongest row the mean of xx, yy and zz is 4, so before any further broadening σ = 520.3 eV × (4/10000) × 864 Å³/(ħc = 1973.3 eV Å) = 9.11 Mb, as 1 Å² is 100 Mb. The table's scale differs from the bands' by a constant, and on theirs that row is at 5.56 eV.

With the PAW file's arbitrary constant, the hole changes the energy by (-1087.476) − (-955.742) = -131.734 eV, and the lowest empty level is at 4.994 eV. So on the scale with that constant, which isn't the photon's energy, the transitions begin at -126.740 eV. This site stands for O5, O7, O24, O26.

A hole in Si2's 1s shell, on a 2×2×2 mesh. The settings with the hole are below, and then the last cycles without it and with it.

```
ENCUT = 450
LREAL = Auto
NBANDS = 219
ISMEAR = 0
SIGMA = 0.03
NELECT = 420.0
METAGGA = R2SCAN
ICORELEVEL = 2
CLNT = 2
CLN = 1
CLL = 0
CLZ = 1

       N       E                     dE             d eps       ncg     rms          rms(c)
DAV:   7    -0.954980358787E+03   -0.57115E-04   -0.30311E-03  4400   0.143E-01    0.652E-02
DAV:   8    -0.954980355593E+03    0.31937E-05   -0.30013E-04  2960   0.550E-02
   1 F= -.95498036E+03 E0= -.95498036E+03  d E =-.305740E-85
the core state eigenenergies are
  37-  1s  -1803.1439

       N       E                     dE             d eps       ncg     rms          rms(c)
DAV:  12    -0.140196060818E+04    0.29401E-04   -0.65398E-04  3632   0.734E-02    0.413E-02
DAV:  13    -0.140196061704E+04   -0.88623E-05   -0.17776E-04  2792   0.409E-02
   1 F= -.14019606E+04 E0= -.14019606E+04  d E =-.226686-105
```

The transitions use 704 bands on a 3×3×3 mesh, and are amplified 100000 times. These are VASP's rows round the strongest, with the energy in eV on its own scale and ε₂ along xx, yy and zz, cut of the off-diagonal columns, which aren't used:

```
   1795.559697256946      0.921376930501      0.630578477639      0.308025887186
   1795.597670023276      0.798536235987      0.659255666245      0.333852733507
   1795.635642789605      0.608526244352      0.850730072804      0.320936537221
   1795.673615555935      0.545489220264      1.015984308217      0.330229556201
   1795.711588322265      0.513360788474      0.874854252935      0.315048862479
   1795.749561088594      0.543084917020      0.949574385811      0.354331075255
   1795.787533854924      0.505044369374      1.045639282625      0.410687269821
   1795.825506621253      0.428581400419      1.018237557498      0.474373710245
   1795.863479387583      0.329677871546      0.941025201277      0.465288433083
   1795.901452153912      0.306937387325      0.701215941078      0.325557169209
   1795.939424920242      0.399567380266      0.619443958595      0.274681961997
   1795.977397686571      0.527065760961      0.731760548502      0.350744997310
   1796.015370452901      0.530012912583      0.616951593896      0.341728856459
```

In the strongest row the mean of xx, yy and zz is 0.654, so before any further broadening σ = 1795.8 eV × (0.654/100000) × 864 Å³/(ħc = 1973.3 eV Å) = 0.514 Mb, as 1 Å² is 100 Mb. The table's scale differs from the bands' by a constant, and on theirs that row is at 9.11 eV.

With the PAW file's arbitrary constant, the hole changes the energy by (-1401.961) − (-954.980) = -446.980 eV, and the lowest empty level is at 5.120 eV. So on the scale with that constant, which isn't the photon's energy, the transitions begin at -441.860 eV. This site stands for Si2.

A hole in Si3's 1s shell, on a 2×2×2 mesh. The settings with the hole are below, and then the last cycles without it and with it.

```
ENCUT = 450
LREAL = Auto
NBANDS = 219
ISMEAR = 0
SIGMA = 0.03
NELECT = 420.0
METAGGA = R2SCAN
ICORELEVEL = 2
CLNT = 2
CLN = 1
CLL = 0
CLZ = 1

       N       E                     dE             d eps       ncg     rms          rms(c)
DAV:   7    -0.954977591685E+03   -0.26039E-04   -0.26995E-03  4440   0.138E-01    0.653E-02
DAV:   8    -0.954977592145E+03   -0.46018E-06   -0.28608E-04  2976   0.528E-02
   1 F= -.95497759E+03 E0= -.95497759E+03  d E =-.301313E-84
the core state eigenenergies are
  37-  1s  -1802.9816

       N       E                     dE             d eps       ncg     rms          rms(c)
DAV:  12    -0.140216730875E+04    0.64123E-04   -0.55372E-04  3616   0.749E-02    0.423E-02
DAV:  13    -0.140216732072E+04   -0.11967E-04   -0.20652E-04  2808   0.390E-02
   1 F= -.14021673E+04 E0= -.14021673E+04  d E =-.235163-163
```

The transitions use 704 bands on a 3×3×3 mesh, and are amplified 100000 times. These are VASP's rows round the strongest, with the energy in eV on its own scale and ε₂ along xx, yy and zz, cut of the off-diagonal columns, which aren't used:

```
   1795.458903595868      0.181984177905      0.234232391863      0.789054202491
   1795.496855954492      0.140203210389      0.191862903720      0.697100329148
   1795.534808313115      0.180374772903      0.210757931441      0.584598328019
   1795.572760671738      0.293494089330      0.237026666174      0.673004538663
   1795.610713030362      0.344385142334      0.205910754670      0.956616838730
   1795.648665388985      0.375791534778      0.192233069636      1.391845878879
   1795.686617747608      0.398969148241      0.225781739628      1.597693975978
   1795.724570106232      0.331803070815      0.220403006730      1.602191489767
   1795.762522464855      0.283040155348      0.241264788218      1.668487263420
   1795.800474823478      0.286872790556      0.259905980899      1.179679704518
   1795.838427182102      0.256902760255      0.261297162784      0.785487114751
   1795.876379540725      0.210649504630      0.371069833029      0.683611014528
   1795.914331899348      0.218216736480      0.426621500904      0.576532652012
```

In the strongest row the mean of xx, yy and zz is 0.741, so before any further broadening σ = 1795.7 eV × (0.741/100000) × 864 Å³/(ħc = 1973.3 eV Å) = 0.582 Mb, as 1 Å² is 100 Mb. The table's scale differs from the bands' by a constant, and on theirs that row is at 9.01 eV.

With the PAW file's arbitrary constant, the hole changes the energy by (-1402.167) − (-954.978) = -447.190 eV, and the lowest empty level is at 4.844 eV. So on the scale with that constant, which isn't the photon's energy, the transitions begin at -442.345 eV. This site stands for Si1, Si3.

A hole in Ti1's 1s shell, on a 2×2×2 mesh. The settings with the hole are below, and then the last cycles without it and with it.

```
ENCUT = 450
LREAL = Auto
NBANDS = 216
ISMEAR = 0
SIGMA = 0.03
NELECT = 414.0
METAGGA = R2SCAN
ICORELEVEL = 2
CLNT = 3
CLN = 1
CLL = 0
CLZ = 1

       N       E                     dE             d eps       ncg     rms          rms(c)
DAV:   8    -0.958163700672E+03   -0.99000E-04   -0.44751E-04  3560   0.676E-02    0.308E-02
DAV:   9    -0.958163704705E+03   -0.40334E-05   -0.46728E-05  1952   0.390E-02
   1 F= -.95816370E+03 E0= -.95816370E+03  d E =-.185982E-47
the core state eigenenergies are
  40-  1s  -4904.5982  2s   -542.2157  2p   -450.0835

       N       E                     dE             d eps       ncg     rms          rms(c)
DAV:  13    -0.106922381523E+04    0.12763E-04   -0.86405E-04  3712   0.818E-02    0.282E-02
DAV:  14    -0.106922380266E+04    0.12568E-04   -0.72262E-05  2056   0.625E-02
   1 F= -.10692238E+04 E0= -.10692238E+04  d E =-.321335E-25
```

The transitions use 704 bands on a 3×3×3 mesh, and are amplified 900000 times. These are VASP's rows round the strongest, with the energy in eV on its own scale and ε₂ along xx, yy and zz, cut of the off-diagonal columns, which aren't used:

```
   4870.028257474049      0.000463849772      0.001097673184      0.000026284849
   4870.054106544236      0.006104740236      0.014489240936      0.000348616761
   4870.079955614422      0.049285176563      0.117005142377      0.002828345866
   4870.105804684608      0.244471458599      0.580024836517      0.014081956848
   4870.131653754795      0.746559407363      1.768823277474      0.043107990031
   4870.157502824981      1.403862651595      3.320197107895      0.081178208270
   4870.183351895167      1.623429597769      3.832829222100      0.093972834452
   4870.209200965353      1.151612736884      2.715737468629      0.066758000806
   4870.235050035540      0.499488248610      1.177681820787      0.029029618083
   4870.260899105726      0.131971531257      0.311478902104      0.007702313557
   4870.286748175912      0.021157989028      0.050049863814      0.001242283968
   4870.312597246098      0.002050221133      0.004866093393      0.000121317806
   4870.338446316285      0.000119622500      0.000285113821      0.000007769364
```

In the strongest row the mean of xx, yy and zz is 1.85, so before any further broadening σ = 4870.2 eV × (1.85/900000) × 864 Å³/(ħc = 1973.3 eV Å) = 0.438 Mb, as 1 Å² is 100 Mb. The table's scale differs from the bands' by a constant, and on theirs that row is at 5.83 eV.

With the PAW file's arbitrary constant, the hole changes the energy by (-1069.224) − (-958.164) = -111.060 eV, and the lowest empty level is at 3.922 eV. So on the scale with that constant, which isn't the photon's energy, the transitions begin at -107.138 eV. This site stands for Ti1.

A hole in Ti2's 1s shell, on a 2×2×2 mesh. The settings with the hole are below, and then the last cycles without it and with it.

```
ENCUT = 450
LREAL = Auto
NBANDS = 216
ISMEAR = 0
SIGMA = 0.03
NELECT = 414.0
METAGGA = R2SCAN
ICORELEVEL = 2
CLNT = 3
CLN = 1
CLL = 0
CLZ = 1

       N       E                     dE             d eps       ncg     rms          rms(c)
DAV:   8    -0.958163582725E+03   -0.10595E-03   -0.50322E-04  3416   0.698E-02    0.318E-02
DAV:   9    -0.958163582548E+03    0.17651E-06   -0.54585E-05  2048   0.422E-02
   1 F= -.95816358E+03 E0= -.95816358E+03  d E =-.152038E-40
the core state eigenenergies are
  40-  1s  -4904.5018  2s   -542.1256  2p   -449.9927

       N       E                     dE             d eps       ncg     rms          rms(c)
DAV:  13    -0.106930608518E+04    0.11755E-03   -0.20653E-03  4904   0.163E-01    0.847E-02
DAV:  14    -0.106930609666E+04   -0.11478E-04   -0.35759E-04  3304   0.567E-02
   1 F= -.10693061E+04 E0= -.10693061E+04  d E =-.104690E-26
```

The transitions use 704 bands on a 3×3×3 mesh, and are amplified 900000 times. These are VASP's rows round the strongest, with the energy in eV on its own scale and ε₂ along xx, yy and zz, cut of the off-diagonal columns, which aren't used:

```
   4870.186944365448      0.000629810035      0.001539153191      0.000030950779
   4870.212793624275      0.007779018102      0.019008013172      0.000392621391
   4870.238642883101      0.058881642662      0.143876676587      0.003051928992
   4870.264492141929      0.273189500117      0.667583695707      0.014523304147
   4870.290341400755      0.775628009562      1.895478198241      0.042210127893
   4870.316190659582      1.343658399925      3.283429154371      0.074691414010
   4870.342039918409      1.415414432084      3.457903574122      0.080204218615
   4870.367889177235      0.903559471623      2.206364806597      0.052100772011
   4870.393738436062      0.348457609865      0.850285143277      0.020416745404
   4870.419587694889      0.080955980143      0.197368237191      0.004814071010
   4870.445436953716      0.011302057882      0.027526162496      0.000682589166
   4870.471286212543      0.000949320402      0.002309874129      0.000089377351
   4870.497135471369      0.000099568298      0.000246127347      0.000495691891
```

In the strongest row the mean of xx, yy and zz is 1.65, so before any further broadening σ = 4870.3 eV × (1.65/900000) × 864 Å³/(ħc = 1973.3 eV Å) = 0.391 Mb, as 1 Å² is 100 Mb. The table's scale differs from the bands' by a constant, and on theirs that row is at 5.99 eV.

With the PAW file's arbitrary constant, the hole changes the energy by (-1069.306) − (-958.164) = -111.143 eV, and the lowest empty level is at 3.970 eV. So on the scale with that constant, which isn't the photon's energy, the transitions begin at -107.173 eV. This site stands for Ti2.

A hole in Ge1's 1s shell, on a 2×2×2 mesh. The settings with the hole are below, and then the last cycles without it and with it.

```
ENCUT = 450
LREAL = Auto
NBANDS = 215
ISMEAR = 0
SIGMA = 0.03
METAGGA = R2SCAN
ICORELEVEL = 2
CLNT = 4
CLN = 1
CLL = 0
CLZ = 1
NELECT = 412.0

       N       E                     dE             d eps       ncg     rms          rms(c)
DAV:   7    -0.955766499990E+03   -0.98545E-04   -0.28379E-03  4208   0.130E-01    0.735E-02
DAV:   8    -0.955766520005E+03   -0.20015E-04   -0.26807E-04  3016   0.512E-02
   1 F= -.95576652E+03 E0= -.95576652E+03  d E =-.961896E-45
the core state eigenenergies are
  42-  1s -11019.4615  2s  -1384.8064  2p  -1213.0555  3s   -169.0678  3p   -115.4307
       3d    -27.0593

       N       E                     dE             d eps       ncg     rms          rms(c)
DAV:  11    -0.634547160224E+03    0.53223E-04   -0.14021E-03  3544   0.102E-01    0.645E-02
DAV:  12    -0.634547176810E+03   -0.16586E-04   -0.38604E-04  3376   0.546E-02
   1 F= -.63454718E+03 E0= -.63454718E+03  d E =-.694204E-19
```

The transitions use 704 bands on a 3×3×3 mesh, and are amplified 5e+06 times. These are VASP's rows round the strongest, with the energy in eV on its own scale and ε₂ along xx, yy and zz, cut of the off-diagonal columns, which aren't used:

```
  10967.936873994675      2.046575289812      0.988093751485      2.238036512568
  10967.961817446097      4.072686228905      1.764324253003      4.159676125195
  10967.986760897520      5.720034148148      2.210257129704      5.252108090307
  10968.011704348941      6.297342801271      2.400182213099      4.756150823524
  10968.036647800363      6.589603612870      3.263120430530      3.563391236700
  10968.061591251786      7.292919307997      5.139454127374      2.780069633083
  10968.086534703209      7.806287049184      6.823477969374      2.464193939810
  10968.111478154629      7.427517477088      7.037824390967      2.155245786116
  10968.136421606052      6.035731370429      5.824312678435      1.719511152239
  10968.161365057475      4.032419008608      4.003317790722      1.305272532314
  10968.186308508895      2.396015305062      2.547878447834      0.991260394787
  10968.211251960318      1.847916363834      2.055021582305      0.796255231428
  10968.236195411740      2.293363713043      2.304436462521      0.726225086704
```

In the strongest row the mean of xx, yy and zz is 5.7, so before any further broadening σ = 10968.1 eV × (5.7/5e+06) × 864 Å³/(ħc = 1973.3 eV Å) = 0.547 Mb, as 1 Å² is 100 Mb. The table's scale differs from the bands' by a constant, and on theirs that row is at 8.18 eV.

With the PAW file's arbitrary constant, the hole changes the energy by (-634.547) − (-955.767) = 321.219 eV, and the lowest empty level is at 4.862 eV. So on the scale with that constant, which isn't the photon's energy, the transitions begin at 326.082 eV. This site stands for Ge1, Ge2, Ge3.

A hole in Zr1's 1s shell, on a 2×2×2 mesh. The settings with the hole are below, and then the last cycles without it and with it.

```
ENCUT = 450
LREAL = Auto
NBANDS = 215
ISMEAR = 0
SIGMA = 0.03
METAGGA = R2SCAN
ICORELEVEL = 2
CLNT = 5
CLN = 1
CLL = 0
CLZ = 1
NELECT = 412.0

       N       E                     dE             d eps       ncg     rms          rms(c)
DAV:   7    -0.957539014302E+03   -0.40237E-04   -0.25206E-03  4152   0.135E-01    0.595E-02
DAV:   8    -0.957539023685E+03   -0.93836E-05   -0.24487E-04  2712   0.494E-02
   1 F= -.95753902E+03 E0= -.95753902E+03  d E =-.296536E-15
the core state eigenenergies are
  45-  1s -17903.6379  2s  -2492.1693  2p  -2226.5884  3s   -409.7758  3p   -321.9750
       3d   -177.5580

       N       E                     dE             d eps       ncg     rms          rms(c)
DAV:  11    -0.740084255053E+03   -0.22763E-03   -0.52736E-04  3680   0.652E-02    0.358E-02
DAV:  12    -0.740084252341E+03    0.27119E-05   -0.11565E-04  2240   0.329E-02
   1 F= -.74008425E+03 E0= -.74008425E+03  d E =-.828091E-13
```

The transitions use 704 bands on a 3×3×3 mesh, and are amplified 1e+07 times. These are VASP's rows round the strongest, with the energy in eV on its own scale and ε₂ along xx, yy and zz, cut of the off-diagonal columns, which aren't used:

```
  17836.243757654607      0.253655021062      0.407678676709      0.177698999543
  17836.268823669729      0.230302321295      0.381227596762      0.177579155564
  17836.293889684854      0.247652416333      0.373886578160      0.218159198300
  17836.318955699975      0.278353259529      0.364640100311      0.293054965626
  17836.344021715096      0.300727568327      0.375419688667      0.393348298465
  17836.369087730222      0.325779236356      0.414220180335      0.480082465938
  17836.394153745343      0.364769581680      0.434516388105      0.505716728169
  17836.419219760464      0.396218875316      0.398407458785      0.477913659164
  17836.444285775589      0.402398622211      0.340663713732      0.442475934780
  17836.469351790711      0.406539104656      0.311253593053      0.419732451314
  17836.494417805836      0.412930925669      0.290522321827      0.398979305967
  17836.519483820957      0.393432670355      0.243789707522      0.376451742724
  17836.544549836079      0.380191258339      0.206427170821      0.368565623213
```

In the strongest row the mean of xx, yy and zz is 0.435, so before any further broadening σ = 17836.4 eV × (0.435/1e+07) × 864 Å³/(ħc = 1973.3 eV Å) = 0.034 Mb, as 1 Å² is 100 Mb. The table's scale differs from the bands' by a constant, and on theirs that row is at 17.47 eV.

With the PAW file's arbitrary constant, the hole changes the energy by (-740.084) − (-957.539) = 217.455 eV, and the lowest empty level is at 4.545 eV. So on the scale with that constant, which isn't the photon's energy, the transitions begin at 221.999 eV. This site stands for Zr1, Zr2.

A hole in Ba1's 1s shell, on a 2×2×2 mesh. The settings with the hole are below, and then the last cycles without it and with it.

```
ENCUT = 450
LREAL = Auto
NBANDS = 215
ISMEAR = 0
SIGMA = 0.03
METAGGA = R2SCAN
ICORELEVEL = 2
CLNT = 6
CLN = 1
CLL = 0
CLZ = 1
NELECT = 412.0

       N       E                     dE             d eps       ncg     rms          rms(c)
DAV:   8    -0.957207374311E+03   -0.11430E-04   -0.78137E-04  3840   0.857E-02    0.346E-02
DAV:   9    -0.957207406593E+03   -0.32282E-04   -0.12945E-04  2256   0.482E-02
   1 F= -.95720741E+03 E0= -.95720741E+03  d E =-.208036E-43
the core state eigenenergies are
  47-  1s -37375.0530  2s  -5927.4637  2p  -5320.9162  3s  -1254.7115  3p  -1059.0942
       3d   -775.3626  4s   -242.8252  4p   -179.1170  4d    -86.0890

       N       E                     dE             d eps       ncg     rms          rms(c)
DAV:  43    -0.385716665120E+03    0.71555E-04   -0.11279E-04  2048   0.628E-02    0.563E-01
DAV:  44    -0.385716685512E+03   -0.20392E-04   -0.13268E-04  2460   0.314E-02
   1 F= -.38571669E+03 E0= -.38571669E+03  d E =-.683980E-14
```

The transitions use 704 bands on a 3×3×3 mesh, and are amplified 5e+07 times. These are VASP's rows round the strongest, with the energy in eV on its own scale and ε₂ along xx, yy and zz, cut of the off-diagonal columns, which aren't used:

```
  37264.356975828399      0.554501871975      0.444079619133      0.537782128051
  37264.381912140045      0.586477138361      0.444608939964      0.513388637087
  37264.406848451690      0.595203243540      0.480710180510      0.472792188824
  37264.431784763343      0.584515105312      0.509084212047      0.402323449809
  37264.456721074988      0.605082636137      0.543854208299      0.341023904491
  37264.481657386634      0.699302844093      0.619978381233      0.339021852087
  37264.506593698286      0.791369178894      0.673487359794      0.359556410547
  37264.531530009932      0.776330724159      0.631283081464      0.334586658309
  37264.556466321577      0.687179179431      0.547307429358      0.288669161019
  37264.581402633230      0.591998681446      0.496326836849      0.277953662443
  37264.606338944875      0.485677976402      0.483570684197      0.295831981875
  37264.631275256521      0.394383193738      0.482570890420      0.311575363389
  37264.656211568174      0.377931635354      0.477842136632      0.324141560807
```

In the strongest row the mean of xx, yy and zz is 0.608, so before any further broadening σ = 37264.5 eV × (0.608/5e+07) × 864 Å³/(ħc = 1973.3 eV Å) = 0.0198 Mb, as 1 Å² is 100 Mb. The table's scale differs from the bands' by a constant, and on theirs that row is at 15.91 eV.

With the PAW file's arbitrary constant, the hole changes the energy by (-385.717) − (-957.207) = 571.491 eV, and the lowest empty level is at 3.657 eV. So on the scale with that constant, which isn't the photon's energy, the transitions begin at 575.148 eV. This site stands for Ba1, Ba10.

A hole in Ba2's 1s shell, on a 2×2×2 mesh. The settings with the hole are below, and then the last cycles without it and with it.

```
ENCUT = 450
LREAL = Auto
NBANDS = 215
ISMEAR = 0
SIGMA = 0.03
METAGGA = R2SCAN
ICORELEVEL = 2
CLNT = 6
CLN = 1
CLL = 0
CLZ = 1
NELECT = 412.0

       N       E                     dE             d eps       ncg     rms          rms(c)
DAV:   8    -0.957233843435E+03   -0.75551E-06   -0.88025E-04  3864   0.871E-02    0.363E-02
DAV:   9    -0.957233877946E+03   -0.34511E-04   -0.17921E-04  2528   0.515E-02
   1 F= -.95723388E+03 E0= -.95723388E+03  d E =-.317417E-17
the core state eigenenergies are
  47-  1s -37374.9341  2s  -5927.3515  2p  -5320.8029  3s  -1254.6140  3p  -1058.9966
       3d   -775.2633  4s   -242.7546  4p   -179.0491  4d    -86.0270

       N       E                     dE             d eps       ncg     rms          rms(c)
DAV:  26    -0.385926990200E+03   -0.43659E-05   -0.60814E-04  3526   0.733E-02    0.370E-01
DAV:  27    -0.385926950029E+03    0.40171E-04   -0.52327E-05  1953   0.324E-02
   1 F= -.38592695E+03 E0= -.38592695E+03  d E =-.128285E-15
```

The transitions use 704 bands on a 3×3×3 mesh, and are amplified 5e+07 times. These are VASP's rows round the strongest, with the energy in eV on its own scale and ε₂ along xx, yy and zz, cut of the off-diagonal columns, which aren't used:

```
  37264.471240447434      0.374133160325      0.373461657458      0.522009770025
  37264.496176855871      0.377341289319      0.326083049934      0.638652008731
  37264.521113264309      0.372436537525      0.306079876728      0.705044916754
  37264.546049672739      0.365810135595      0.327014901591      0.672647637036
  37264.570986081177      0.380760302620      0.402094441247      0.631538956731
  37264.595922489614      0.414442002401      0.503441490649      0.639194013815
  37264.620858898052      0.445300715168      0.570313906517      0.650596945916
  37264.645795306489      0.456354204591      0.551298752217      0.622206442776
  37264.670731714927      0.423160108921      0.445167110785      0.561707303117
  37264.695668123364      0.343475109031      0.315963649374      0.496638388684
  37264.720604531794      0.263978680993      0.230358131687      0.437488164964
  37264.745540940232      0.229335480393      0.209497392339      0.388362296617
  37264.770477348669      0.225401104104      0.234155199152      0.349075678414
```

In the strongest row the mean of xx, yy and zz is 0.555, so before any further broadening σ = 37264.6 eV × (0.555/5e+07) × 864 Å³/(ħc = 1973.3 eV Å) = 0.0181 Mb, as 1 Å² is 100 Mb. The table's scale differs from the bands' by a constant, and on theirs that row is at 16.03 eV.

With the PAW file's arbitrary constant, the hole changes the energy by (-385.927) − (-957.234) = 571.307 eV, and the lowest empty level is at 3.735 eV. So on the scale with that constant, which isn't the photon's energy, the transitions begin at 575.041 eV. This site stands for Ba2.

A hole in Ba4's 1s shell, on a 2×2×2 mesh. The settings with the hole are below, and then the last cycles without it and with it.

```
ENCUT = 450
LREAL = Auto
NBANDS = 215
ISMEAR = 0
SIGMA = 0.03
METAGGA = R2SCAN
ICORELEVEL = 2
CLNT = 6
CLN = 1
CLL = 0
CLZ = 1
NELECT = 412.0

       N       E                     dE             d eps       ncg     rms          rms(c)
DAV:   8    -0.957228235894E+03   -0.15800E-04   -0.87839E-04  3960   0.892E-02    0.375E-02
DAV:   9    -0.957228264516E+03   -0.28622E-04   -0.13792E-04  2344   0.482E-02
   1 F= -.95722826E+03 E0= -.95722826E+03  d E =-.131606E-47
the core state eigenenergies are
  47-  1s -37374.9807  2s  -5927.3968  2p  -5320.8484  3s  -1254.6567  3p  -1059.0393
       3d   -775.3063  4s   -242.7924  4p   -179.0864  4d    -86.0632

       N       E                     dE             d eps       ncg     rms          rms(c)
DAV:  34    -0.385865478658E+03    0.21008E-03   -0.14881E-04  2384   0.512E-02    0.372E-01
DAV:  35    -0.385865471501E+03    0.71566E-05   -0.12490E-04  2141   0.318E-02
   1 F= -.38586547E+03 E0= -.38586547E+03  d E =-.262995E-13
```

The transitions use 704 bands on a 3×3×3 mesh, and are amplified 5e+07 times. These are VASP's rows round the strongest, with the energy in eV on its own scale and ε₂ along xx, yy and zz, cut of the off-diagonal columns, which aren't used:

```
  37264.234686580894      0.129064581309      0.334529650834      0.404604924189
  37264.259623240978      0.126198282437      0.333149648853      0.476588533363
  37264.284559901062      0.174643540944      0.408357951867      0.622995706525
  37264.309496561138      0.286718321945      0.490433316005      0.739967368897
  37264.334433221222      0.443373534074      0.503094008282      0.758017867181
  37264.359369881298      0.574169849685      0.482365470628      0.732819124454
  37264.384306541382      0.616989449779      0.462890198333      0.722951004928
  37264.409243201459      0.577329370891      0.430868572910      0.696586437964
  37264.434179861542      0.508911747199      0.401254997951      0.641748170101
  37264.459116521626      0.462867590445      0.429712276181      0.662168152382
  37264.484053181703      0.431617445904      0.505856060655      0.767417113183
  37264.508989841786      0.386159680175      0.524229904985      0.786719580005
  37264.533926501863      0.345511045146      0.454067107867      0.666797344600
```

In the strongest row the mean of xx, yy and zz is 0.601, so before any further broadening σ = 37264.4 eV × (0.601/5e+07) × 864 Å³/(ħc = 1973.3 eV Å) = 0.0196 Mb, as 1 Å² is 100 Mb. The table's scale differs from the bands' by a constant, and on theirs that row is at 15.79 eV.

With the PAW file's arbitrary constant, the hole changes the energy by (-385.865) − (-957.228) = 571.363 eV, and the lowest empty level is at 3.706 eV. So on the scale with that constant, which isn't the photon's energy, the transitions begin at 575.069 eV. This site stands for Ba4.

A hole in Ba5's 1s shell, on a 2×2×2 mesh. The settings with the hole are below, and then the last cycles without it and with it.

```
ENCUT = 450
LREAL = Auto
NBANDS = 215
ISMEAR = 0
SIGMA = 0.03
METAGGA = R2SCAN
ICORELEVEL = 2
CLNT = 6
CLN = 1
CLL = 0
CLZ = 1
NELECT = 412.0

       N       E                     dE             d eps       ncg     rms          rms(c)
DAV:   8    -0.957222679599E+03   -0.15927E-04   -0.11128E-03  3968   0.980E-02    0.361E-02
DAV:   9    -0.957222715729E+03   -0.36130E-04   -0.19351E-04  2616   0.498E-02
   1 F= -.95722272E+03 E0= -.95722272E+03  d E =-.116669E-10
the core state eigenenergies are
  47-  1s -37375.0729  2s  -5927.4868  2p  -5320.9388  3s  -1254.7422  3p  -1059.1249
       3d   -775.3924  4s   -242.8700  4p   -179.1632  4d    -86.1384

       N       E                     dE             d eps       ncg     rms          rms(c)
DAV:  41    -0.385786737238E+03    0.44377E-03   -0.56401E-04  2416   0.122E-01    0.553E-01
DAV:  42    -0.385786742365E+03   -0.51273E-05   -0.35846E-04  3446   0.506E-02
   1 F= -.38578674E+03 E0= -.38578674E+03  d E =-.192622E-29
```

The transitions use 704 bands on a 3×3×3 mesh, and are amplified 5e+07 times. These are VASP's rows round the strongest, with the energy in eV on its own scale and ε₂ along xx, yy and zz, cut of the off-diagonal columns, which aren't used:

```
  37264.462022084903      0.534046911727      0.777976199663      0.587342211812
  37264.486958764355      0.509758066494      0.592821814618      0.567811417141
  37264.511895443808      0.528817718796      0.458543011409      0.588809892368
  37264.536832123253      0.546113982409      0.494685328188      0.643785969929
  37264.561768802705      0.558487512440      0.698757003429      0.641377997626
  37264.586705482157      0.623541786853      0.974555538472      0.571920768647
  37264.611642161603      0.692621493871      1.141546254640      0.475549416981
  37264.636578841055      0.654057809315      1.070647094331      0.365560710452
  37264.661515520507      0.510282318145      0.801737288946      0.265860514914
  37264.686452199952      0.367579942132      0.514714699004      0.217300899671
  37264.711388879405      0.319524458550      0.375138561567      0.221871646084
  37264.736325558857      0.390534715711      0.391289109011      0.238714216406
  37264.761262238302      0.534278882636      0.446577415820      0.236169201110
```

In the strongest row the mean of xx, yy and zz is 0.77, so before any further broadening σ = 37264.6 eV × (0.77/5e+07) × 864 Å³/(ħc = 1973.3 eV Å) = 0.0251 Mb, as 1 Å² is 100 Mb. The table's scale differs from the bands' by a constant, and on theirs that row is at 16.02 eV.

With the PAW file's arbitrary constant, the hole changes the energy by (-385.787) − (-957.223) = 571.436 eV, and the lowest empty level is at 3.703 eV. So on the scale with that constant, which isn't the photon's energy, the transitions begin at 575.139 eV. This site stands for Ba5.

A hole in Ba7's 1s shell, on a 2×2×2 mesh. The settings with the hole are below, and then the last cycles without it and with it.

```
ENCUT = 450
LREAL = Auto
NBANDS = 215
ISMEAR = 0
SIGMA = 0.03
METAGGA = R2SCAN
ICORELEVEL = 2
CLNT = 6
CLN = 1
CLL = 0
CLZ = 1
NELECT = 412.0

       N       E                     dE             d eps       ncg     rms          rms(c)
DAV:   8    -0.957229428620E+03   -0.14600E-04   -0.92855E-04  3840   0.923E-02    0.371E-02
DAV:   9    -0.957229464804E+03   -0.36183E-04   -0.14789E-04  2400   0.490E-02
   1 F= -.95722946E+03 E0= -.95722946E+03  d E =-.311822E-13
the core state eigenenergies are
  47-  1s -37374.9662  2s  -5927.3828  2p  -5320.8344  3s  -1254.6437  3p  -1059.0264
       3d   -775.2933  4s   -242.7812  4p   -179.0754  4d    -86.0526

       N       E                     dE             d eps       ncg     rms          rms(c)
DAV:  33    -0.385883886155E+03    0.29835E-03   -0.36423E-04  2976   0.790E-02    0.140E-01
DAV:  34    -0.385883852483E+03    0.33672E-04   -0.16388E-04  2680   0.410E-02
   1 F= -.38588385E+03 E0= -.38588385E+03  d E =-.183459E-14
```

The transitions use 704 bands on a 3×3×3 mesh, and are amplified 5e+07 times. These are VASP's rows round the strongest, with the energy in eV on its own scale and ε₂ along xx, yy and zz, cut of the off-diagonal columns, which aren't used:

```
  37264.316509144432      0.491621223512      0.533647874286      0.653032511098
  37264.341446017504      0.566748275652      0.574950347680      0.749074019019
  37264.366382890577      0.593555676261      0.645576118509      0.725351867917
  37264.391319763650      0.609770746603      0.712058637892      0.716631064079
  37264.416256636723      0.645419350927      0.674626861715      0.797002456911
  37264.441193509796      0.693255766166      0.563215532818      0.922661555353
  37264.466130382869      0.699540577099      0.497309525793      0.986963142091
  37264.491067255942      0.610683475784      0.485239063822      0.870454247351
  37264.516004129015      0.454190179637      0.439694160932      0.642234047063
  37264.540941002087      0.327894128473      0.340469517700      0.532469261586
  37264.565877875160      0.294799777676      0.265249949867      0.612693204663
  37264.590814748233      0.329331543046      0.266188714565      0.734610927045
  37264.615751621306      0.358322565971      0.299761434947      0.740762944960
```

In the strongest row the mean of xx, yy and zz is 0.728, so before any further broadening σ = 37264.5 eV × (0.728/5e+07) × 864 Å³/(ħc = 1973.3 eV Å) = 0.0237 Mb, as 1 Å² is 100 Mb. The table's scale differs from the bands' by a constant, and on theirs that row is at 15.87 eV.

With the PAW file's arbitrary constant, the hole changes the energy by (-385.884) − (-957.229) = 571.346 eV, and the lowest empty level is at 3.705 eV. So on the scale with that constant, which isn't the photon's energy, the transitions begin at 575.051 eV. This site stands for Ba7.

A hole in Ba8's 1s shell, on a 2×2×2 mesh. The settings with the hole are below, and then the last cycles without it and with it.

```
ENCUT = 450
LREAL = Auto
NBANDS = 215
ISMEAR = 0
SIGMA = 0.03
METAGGA = R2SCAN
ICORELEVEL = 2
CLNT = 6
CLN = 1
CLL = 0
CLZ = 1
NELECT = 412.0

       N       E                     dE             d eps       ncg     rms          rms(c)
DAV:   8    -0.957206465760E+03   -0.83569E-05   -0.10667E-03  3920   0.971E-02    0.362E-02
DAV:   9    -0.957206500540E+03   -0.34779E-04   -0.15560E-04  2416   0.483E-02
   1 F= -.95720650E+03 E0= -.95720650E+03  d E =-.544060E-12
the core state eigenenergies are
  47-  1s -37375.0312  2s  -5927.4424  2p  -5320.8949  3s  -1254.6907  3p  -1059.0735
       3d   -775.3418  4s   -242.8052  4p   -179.0971  4d    -86.0693

       N       E                     dE             d eps       ncg     rms          rms(c)
DAV:  85    -0.385729159342E+03   -0.96683E-04   -0.29808E-04  2848   0.443E-02    0.993E-01
DAV:  86    -0.385729154394E+03    0.49485E-05   -0.22617E-04  2584   0.685E-02
   1 F= -.38572915E+03 E0= -.38572915E+03  d E =-.376125E-12
```

The transitions use 704 bands on a 3×3×3 mesh, and are amplified 5e+07 times. These are VASP's rows round the strongest, with the energy in eV on its own scale and ε₂ along xx, yy and zz, cut of the off-diagonal columns, which aren't used:

```
  37264.203488955216      0.711587036031      0.337976689154      0.306600413072
  37264.228425241075      0.686888686966      0.339945244807      0.274420291324
  37264.253361526928      0.529869141075      0.369810786763      0.321875996265
  37264.278297812780      0.402762150390      0.435280216931      0.483217225643
  37264.303234098639      0.411537087538      0.521351385663      0.733062250091
  37264.328170384491      0.509935100971      0.614189706153      0.909242424552
  37264.353106670344      0.604444921685      0.664597504900      0.880391086426
  37264.378042956203      0.655865392625      0.632801978214      0.714640952486
  37264.402979242055      0.645710718101      0.553757944640      0.525505247141
  37264.427915527907      0.563585207890      0.488167460181      0.357931248297
  37264.452851813767      0.479444543481      0.469954347769      0.272694679065
  37264.477788099619      0.474147706296      0.496980769129      0.298143170146
  37264.502724385471      0.524213135379      0.531768181381      0.368458922199
```

In the strongest row the mean of xx, yy and zz is 0.716, so before any further broadening σ = 37264.4 eV × (0.716/5e+07) × 864 Å³/(ħc = 1973.3 eV Å) = 0.0234 Mb, as 1 Å² is 100 Mb. The table's scale differs from the bands' by a constant, and on theirs that row is at 15.76 eV.

With the PAW file's arbitrary constant, the hole changes the energy by (-385.729) − (-957.207) = 571.477 eV, and the lowest empty level is at 3.678 eV. So on the scale with that constant, which isn't the photon's energy, the transitions begin at 575.155 eV. This site stands for Ba3, Ba8.

A hole in Ba9's 1s shell, on a 2×2×2 mesh. The settings with the hole are below, and then the last cycles without it and with it.

```
ENCUT = 450
LREAL = Auto
NBANDS = 215
ISMEAR = 0
SIGMA = 0.03
METAGGA = R2SCAN
ICORELEVEL = 2
CLNT = 6
CLN = 1
CLL = 0
CLZ = 1
NELECT = 412.0

       N       E                     dE             d eps       ncg     rms          rms(c)
DAV:   8    -0.957234978606E+03   -0.11153E-04   -0.95675E-04  3952   0.902E-02    0.360E-02
DAV:   9    -0.957235017442E+03   -0.38836E-04   -0.18592E-04  2592   0.494E-02
   1 F= -.95723502E+03 E0= -.95723502E+03  d E =-.433227E-14
the core state eigenenergies are
  47-  1s -37374.9018  2s  -5927.3195  2p  -5320.7709  3s  -1254.5828  3p  -1058.9655
       3d   -775.2321  4s   -242.7248  4p   -179.0194  4d    -85.9976

       N       E                     dE             d eps       ncg     rms          rms(c)
DAV:  44    -0.385960042329E+03    0.11681E-03   -0.32360E-04  2776   0.736E-02    0.812E-02
DAV:  45    -0.385960053880E+03   -0.11551E-04   -0.16895E-04  2576   0.433E-02
   1 F= -.38596005E+03 E0= -.38596005E+03  d E =-.825693E-12
```

The transitions use 704 bands on a 3×3×3 mesh, and are amplified 5e+07 times. These are VASP's rows round the strongest, with the energy in eV on its own scale and ε₂ along xx, yy and zz, cut of the off-diagonal columns, which aren't used:

```
  37264.177877820490      0.269088864510      0.449922486955      0.365694055865
  37264.202814600576      0.231909044213      0.325457208637      0.268131226548
  37264.227751380669      0.234819375858      0.239410901254      0.224519310625
  37264.252688160763      0.325180242116      0.234362422848      0.322463428823
  37264.277624940849      0.434002533485      0.311348378904      0.557008130376
  37264.302561720942      0.454077653704      0.413758032026      0.783534296233
  37264.327498501036      0.380638059175      0.464197789922      0.846492835013
  37264.352435281129      0.284500202779      0.417194178890      0.729030556128
  37264.377372061215      0.242076231930      0.317785388833      0.541309164358
  37264.402308841309      0.305505175705      0.264281804864      0.406951448907
  37264.427245621402      0.447696277626      0.294946707027      0.387150585933
  37264.452182401488      0.557212340312      0.365491419918      0.469109344685
  37264.477119181582      0.558596326382      0.413876981450      0.573223666647
```

In the strongest row the mean of xx, yy and zz is 0.564, so before any further broadening σ = 37264.3 eV × (0.564/5e+07) × 864 Å³/(ħc = 1973.3 eV Å) = 0.0184 Mb, as 1 Å² is 100 Mb. The table's scale differs from the bands' by a constant, and on theirs that row is at 15.73 eV.

With the PAW file's arbitrary constant, the hole changes the energy by (-385.960) − (-957.235) = 571.275 eV, and the lowest empty level is at 3.739 eV. So on the scale with that constant, which isn't the photon's energy, the transitions begin at 575.014 eV. This site stands for Ba9.

A hole in Ba12's 1s shell, on a 2×2×2 mesh. The settings with the hole are below, and then the last cycles without it and with it.

```
ENCUT = 450
LREAL = Auto
NBANDS = 215
ISMEAR = 0
SIGMA = 0.03
METAGGA = R2SCAN
ICORELEVEL = 2
CLNT = 6
CLN = 1
CLL = 0
CLZ = 1
NELECT = 412.0

       N       E                     dE             d eps       ncg     rms          rms(c)
DAV:   8    -0.957227109054E+03   -0.16871E-04   -0.10379E-03  3976   0.960E-02    0.393E-02
DAV:   9    -0.957227141456E+03   -0.32402E-04   -0.17843E-04  2553   0.515E-02
   1 F= -.95722714E+03 E0= -.95722714E+03  d E =-.734197E-44
the core state eigenenergies are
  47-  1s -37374.9924  2s  -5927.4076  2p  -5320.8593  3s  -1254.6660  3p  -1059.0487
       3d   -775.3158  4s   -242.7993  4p   -179.0931  4d    -86.0694

       N       E                     dE             d eps       ncg     rms          rms(c)
DAV:  39    -0.385876640000E+03    0.36732E-03   -0.11102E-03  4160   0.105E-01    0.439E-01
DAV:  40    -0.385876654014E+03   -0.14014E-04   -0.59177E-04  3600   0.110E-01
   1 F= -.38587665E+03 E0= -.38587665E+03  d E =-.816809E-24
```

The transitions use 704 bands on a 3×3×3 mesh, and are amplified 5e+07 times. These are VASP's rows round the strongest, with the energy in eV on its own scale and ε₂ along xx, yy and zz, cut of the off-diagonal columns, which aren't used:

```
  37264.350764637282      0.372993414397      0.219489911587      0.681174597138
  37264.375701239995      0.429027918231      0.276192372584      0.512154328370
  37264.400637842708      0.486424997419      0.353785713521      0.459983574469
  37264.425574445420      0.492919546519      0.422666232167      0.485855614846
  37264.450511048133      0.477895710635      0.517776076220      0.585954108950
  37264.475447650853      0.501177993221      0.630464002769      0.698247679524
  37264.500384253566      0.535771112287      0.684211654229      0.699747995710
  37264.525320856279      0.513029644297      0.650633360598      0.596814284672
  37264.550257458992      0.434748947376      0.610249993392      0.522758547541
  37264.575194061705      0.361269116186      0.635150019087      0.550550336387
  37264.600130664425      0.345494032808      0.666012690590      0.608178385815
  37264.625067267138      0.398402627661      0.629821607021      0.588729065156
  37264.650003869850      0.476996373470      0.559468039846      0.473508453591
```

In the strongest row the mean of xx, yy and zz is 0.64, so before any further broadening σ = 37264.5 eV × (0.64/5e+07) × 864 Å³/(ħc = 1973.3 eV Å) = 0.0209 Mb, as 1 Å² is 100 Mb. The table's scale differs from the bands' by a constant, and on theirs that row is at 15.91 eV.

With the PAW file's arbitrary constant, the hole changes the energy by (-385.877) − (-957.227) = 571.350 eV, and the lowest empty level is at 3.775 eV. So on the scale with that constant, which isn't the photon's energy, the transitions begin at 575.125 eV. This site stands for Ba6, Ba11, Ba12.

### Ba2ZrPbO6, a competing phase

Within 0.02 Å its space group is P-1, and its cell of 10 atoms has these vectors in Å, which fix x, y and z: a₁ = (5.9701, -0.0023, 0.0007); a₂ = (2.9673, 5.1830, 0.0021); a₃ = (2.9739, 1.7288, 4.8837). Each atom's number in VASP's tables for this cell (a supercell has its own), its site and its fractional coordinates are:

(This output is printed above, under “Field gradients at the nuclei of Ba12Zr2Ti2Si3Ge3Pb2O36, polymorph F1”.)

(This table is printed above, under “NMR shieldings of Ba12Zr2Ti2Si3Ge3Pb2O36, polymorph F1”.)

Its holes are made in a supercell of 40 atoms, in which a hole's images lie at least 8.5 Å away. The electron leaves the cell, whose charge a uniform background cancels.

With this electronic permittivity, from r²SCAN for independent particles, the images' energy is 0.520 eV.

(This output is printed above, under “Core-level photoemission of Ba12Zr2Ti2Si3Ge3Pb2O36, polymorph F1”.)

A hole in O2's 1s shell, on a 3×3×2 mesh. The settings with the hole are below, and then the last cycles without it and with it.

(This output is printed above, under “Core-level photoemission of Ba12Zr2Ti2Si3Ge3Pb2O36, polymorph F1”.)

The transitions use 496 bands on a 4×4×3 mesh, and are amplified 10000 times. These are VASP's rows round the strongest, with the energy in eV on its own scale and ε₂ along xx, yy and zz, cut of the off-diagonal columns, which aren't used:

```
    522.587855537411      0.004757830055      0.099976244429      0.022737096109
    522.613351366366      0.020689486335      0.288164721479      0.060751910066
    522.638847195322      0.093774420895      0.709030243120      0.139669989044
    522.664343024278      0.378088676044      1.627038852913      0.359378897005
    522.689838853233      1.145387417945      3.059740523213      0.934213028477
    522.715334682189      2.430569450311      4.164597692828      1.940321236623
    522.740830511145      3.509815673128      3.978006778243      2.867908366652
    522.766326340101      3.402359084679      2.747191962263      2.894113229384
    522.791822169057      2.203047977784      1.490206855979      1.983700339208
    522.817317998012      0.950344334325      0.715651037355      0.943351289555
    522.842813826968      0.271302286908      0.312754641736      0.323368922334
    522.868309655924      0.050586513887      0.108553890081      0.082168631397
    522.893805484880      0.006260758859      0.026126994748      0.015453548865
```

In the strongest row the mean of xx, yy and zz is 3.45, so before any further broadening σ = 522.7 eV × (3.45/10000) × 604 Å³/(ħc = 1973.3 eV Å) = 5.53 Mb, as 1 Å² is 100 Mb. The table's scale differs from the bands' by a constant, and on theirs that row is at 8.04 eV.

With the PAW file's arbitrary constant, the hole changes the energy by (-914.302) − (-782.137) = -132.166 eV, and the lowest empty level is at 5.176 eV. So on the scale with that constant, which isn't the photon's energy, the transitions begin at -126.990 eV. This site stands for O1, O2.

A hole in O3's 1s shell, on a 3×3×2 mesh. The settings with the hole are below, and then the last cycles without it and with it.

(This output is printed above, under “Core-level photoemission of Ba12Zr2Ti2Si3Ge3Pb2O36, polymorph F1”.)

The transitions use 496 bands on a 4×4×3 mesh, and are amplified 10000 times. These are VASP's rows round the strongest, with the energy in eV on its own scale and ε₂ along xx, yy and zz, cut of the off-diagonal columns, which aren't used:

```
    522.593376125688      0.074733686655      0.025043872268      0.060060946287
    522.618885283573      0.224015186748      0.065309268654      0.163610846342
    522.644394441457      0.652967802211      0.149700705251      0.403753520986
    522.669903599342      1.774850754389      0.343284711232      0.992029816907
    522.695412757226      3.684243848214      0.691351156302      2.100335483835
    522.720921915111      5.298297021608      1.066126672483      3.381008232205
    522.746431072995      5.203778667121      1.201734817383      3.960715645271
    522.771940230880      3.553095630915      0.983278528315      3.333295018284
    522.797449388764      1.745489962792      0.593580444521      2.022409996082
    522.822958546649      0.648487881316      0.276618641910      0.909304389099
    522.848467704533      0.192380536649      0.103562671140      0.315304301860
    522.873976862418      0.046123310983      0.030071752562      0.084255704354
    522.899486020302      0.008854220006      0.006284287039      0.016307181152
```

In the strongest row the mean of xx, yy and zz is 3.46, so before any further broadening σ = 522.7 eV × (3.46/10000) × 604 Å³/(ħc = 1973.3 eV Å) = 5.53 Mb, as 1 Å² is 100 Mb. The table's scale differs from the bands' by a constant, and on theirs that row is at 8.04 eV.

With the PAW file's arbitrary constant, the hole changes the energy by (-914.300) − (-782.137) = -132.163 eV, and the lowest empty level is at 5.178 eV. So on the scale with that constant, which isn't the photon's energy, the transitions begin at -126.985 eV. This site stands for O3.

A hole in Zr1's 1s shell, on a 3×3×2 mesh. The settings with the hole are below, and then the last cycles without it and with it.

```
ENCUT = 450
LREAL = Auto
NBANDS = 152
ISMEAR = 0
SIGMA = 0.03
METAGGA = R2SCAN
ICORELEVEL = 2
CLNT = 2
CLN = 1
CLL = 0
CLZ = 1
NELECT = 288.0

       N       E                     dE             d eps       ncg     rms          rms(c)
DAV:   6    -0.783941227000E+03   -0.31381E-04   -0.29916E-03  3792   0.163E-01    0.568E-02
DAV:   7    -0.783941265228E+03   -0.38228E-04   -0.18268E-04  2640   0.521E-02
   1 F= -.78394127E+03 E0= -.78394127E+03  d E =-.715300E-22
the core state eigenenergies are
  25-  1s -17902.5826  2s  -2491.1097  2p  -2225.5286  3s   -408.7275  3p   -320.9267
       3d   -176.5087

       N       E                     dE             d eps       ncg     rms          rms(c)
DAV:  11    -0.567668304888E+03   -0.18620E-03   -0.59776E-04  3008   0.762E-02    0.428E-02
DAV:  12    -0.567668307790E+03   -0.29021E-05   -0.69876E-05  1936   0.350E-02
   1 F= -.56766831E+03 E0= -.56766831E+03  d E =-.820472E-11
```

The transitions use 496 bands on a 4×4×3 mesh, and are amplified 1e+07 times. These are VASP's rows round the strongest, with the energy in eV on its own scale and ε₂ along xx, yy and zz, cut of the off-diagonal columns, which aren't used:

```
  17836.942837711158      0.458637586405      0.352026561834      0.404581458756
  17836.967887640592      0.428406482945      0.258823194642      0.416931350006
  17836.992937570023      0.376461698799      0.216791890459      0.422180160377
  17837.017987499457      0.336941087089      0.250349154087      0.380221819316
  17837.043037428892      0.378258977293      0.394269073969      0.407811905054
  17837.068087358322      0.513261986434      0.621677117503      0.574838704087
  17837.093137287757      0.621916285620      0.764927695256      0.735677785926
  17837.118187217191      0.590540477237      0.706776119960      0.751430580409
  17837.143237146622      0.469223617294      0.533882602321      0.663075690744
  17837.168287076056      0.394151388552      0.412081527031      0.576678597778
  17837.193337005490      0.407381374323      0.422391782115      0.547165501079
  17837.218386934921      0.432223293289      0.489307573289      0.531887226717
  17837.243436864355      0.413966253186      0.509058433530      0.471507923781
```

In the strongest row the mean of xx, yy and zz is 0.708, so before any further broadening σ = 17837.1 eV × (0.708/1e+07) × 604 Å³/(ħc = 1973.3 eV Å) = 0.0387 Mb, as 1 Å² is 100 Mb. The table's scale differs from the bands' by a constant, and on theirs that row is at 18.17 eV.

With the PAW file's arbitrary constant, the hole changes the energy by (-567.668) − (-783.941) = 216.273 eV, and the lowest empty level is at 5.168 eV. So on the scale with that constant, which isn't the photon's energy, the transitions begin at 221.441 eV. This site stands for Zr1.

The K edge of Ba1 gave nothing, since the electrons didn't settle.

### BaGeO3, a competing phase

Within 0.02 Å its space group is C2/c, and its cell of 30 atoms has these vectors in Å, which fix x, y and z: a₁ = (6.5701, -3.8030, -0.0005); a₂ = (6.5701, 3.8030, -0.0005); a₃ = (-4.2925, 0.0000, 10.8535). Each atom's number in VASP's tables for this cell (a supercell has its own), its site and its fractional coordinates are:

(This output is printed above, under “Field gradients at the nuclei of Ba12Zr2Ti2Si3Ge3Pb2O36, polymorph F1”.)

(This table is printed above, under “NMR shieldings of Ba12Zr2Ti2Si3Ge3Pb2O36, polymorph F1”.)

Its holes are made in a supercell of 90 atoms, in which a hole's images lie at least 11.7 Å away. The electron leaves the cell, whose charge a uniform background cancels.

With this electronic permittivity, from r²SCAN for independent particles, the images' energy is 0.576 eV.

(This output is printed above, under “Core-level photoemission of Ba12Zr2Ti2Si3Ge3Pb2O36, polymorph F1”.)

A hole in O3's 1s shell, on a 2×2×2 mesh. The settings with the hole are below, and then the last cycles without it and with it.

(This output is printed above, under “Core-level photoemission of Ba12Zr2Ti2Si3Ge3Pb2O36, polymorph F1”.)

The transitions use 1200 bands on a 3×3×3 mesh, and are amplified 10000 times. These are VASP's rows round the strongest, with the energy in eV on its own scale and ε₂ along xx, yy and zz, cut of the off-diagonal columns, which aren't used:

```
    518.090064050235      0.018277875707      0.005555344196      0.277059494651
    518.111219660849      0.036791138131      0.011115752742      0.557522137658
    518.132375271463      0.080235964844      0.024100322234      1.214518808687
    518.153530882077      0.171378922031      0.051326007387      2.589946106828
    518.174686492691      0.308789359265      0.092367877306      4.658812282815
    518.195842103305      0.439577783240      0.131383678920      6.622247106910
    518.216997713919      0.483678061635      0.144440250460      7.277929677818
    518.238153324532      0.405087881028      0.120863551859      6.089919938911
    518.259308935146      0.253844359734      0.075679250779      3.813617693882
    518.280464545760      0.117058184203      0.034879342547      1.757652872920
    518.301620156374      0.039192117494      0.011674289223      0.588186454544
    518.322775766988      0.009434042854      0.002809922225      0.141516362569
    518.343931377602      0.001621611974      0.000483046159      0.024313718972
```

In the strongest row the mean of xx, yy and zz is 2.64, so before any further broadening σ = 518.2 eV × (2.64/10000) × 1627 Å³/(ħc = 1973.3 eV Å) = 11.3 Mb, as 1 Å² is 100 Mb. The table's scale differs from the bands' by a constant, and on theirs that row is at 3.51 eV.

With the PAW file's arbitrary constant, the hole changes the energy by (-1397.964) − (-1269.277) = -128.687 eV, and the lowest empty level is at 3.409 eV. So on the scale with that constant, which isn't the photon's energy, the transitions begin at -125.278 eV. This site stands for O1, O2, O3.

A hole in O4's 1s shell, on a 2×2×2 mesh. The settings with the hole are below, and then the last cycles without it and with it.

(This output is printed above, under “Core-level photoemission of Ba12Zr2Ti2Si3Ge3Pb2O36, polymorph F1”.)

The transitions use 1200 bands on a 3×3×3 mesh, and are amplified 10000 times. These are VASP's rows round the strongest, with the energy in eV on its own scale and ε₂ along xx, yy and zz, cut of the off-diagonal columns, which aren't used:

```
    519.588151753215      0.096470121989      0.173350923039      0.015306182341
    519.609393587374      0.163046947966      0.277370916067      0.018292079110
    519.630635421534      0.330567780040      0.630402840785      0.020464767095
    519.651877255693      0.640928840627      1.408854687890      0.021287287085
    519.673119089852      1.076430222951      2.598647056307      0.020215994134
    519.694360924012      1.455818986733      3.666980219203      0.016646419739
    519.715602758171      1.513903977791      3.853433831342      0.011285697628
    519.736844592330      1.190427243666      3.005725808458      0.006265584837
    519.758086426490      0.713080705876      1.756959510758      0.003459323050
    519.779328260649      0.344910957463      0.787093480605      0.003956915047
    519.800570094809      0.186909142112      0.298581193450      0.008675995023
    519.821811928968      0.204373731186      0.166895084214      0.017011176725
    519.843053763127      0.302052448073      0.242514863148      0.025019738780
```

In the strongest row the mean of xx, yy and zz is 1.79, so before any further broadening σ = 519.7 eV × (1.79/10000) × 1627 Å³/(ħc = 1973.3 eV Å) = 7.68 Mb, as 1 Å² is 100 Mb. The table's scale differs from the bands' by a constant, and on theirs that row is at 5.01 eV.

With the PAW file's arbitrary constant, the hole changes the energy by (-1396.749) − (-1269.270) = -127.478 eV, and the lowest empty level is at 3.557 eV. So on the scale with that constant, which isn't the photon's energy, the transitions begin at -123.921 eV. This site stands for O4, O5.

A hole in Ge1's 1s shell, on a 2×2×2 mesh. The settings with the hole are below, and then the last cycles without it and with it.

```
ENCUT = 450
LREAL = Auto
NBANDS = 302
ISMEAR = 0
SIGMA = 0.03
METAGGA = R2SCAN
ICORELEVEL = 2
CLNT = 2
CLN = 1
CLL = 0
CLZ = 1
NELECT = 576.0

       N       E                     dE             d eps       ncg     rms          rms(c)
DAV:   7    -0.126929388164E+04   -0.12479E-03   -0.12003E-03  5235   0.697E-02    0.476E-02
DAV:   8    -0.126929381020E+04    0.71444E-04   -0.19349E-04  3645   0.370E-02
   1 F= -.12692938E+04 E0= -.12692938E+04  d E =-.132857E-21
the core state eigenenergies are
  55-  1s -11021.4995  2s  -1386.8695  2p  -1215.1138  3s   -171.2277  3p   -117.5947
       3d    -29.2401

       N       E                     dE             d eps       ncg     rms          rms(c)
DAV:  11    -0.945804224402E+03    0.36461E-03   -0.15953E-03  5955   0.102E-01    0.590E-02
DAV:  12    -0.945804228720E+03   -0.43183E-05   -0.84050E-04  5745   0.626E-02
   1 F= -.94580423E+03 E0= -.94580423E+03  d E =-.312069E-23
```

The transitions use 1200 bands on a 3×3×3 mesh, and are amplified 5e+06 times. These are VASP's rows round the strongest, with the energy in eV on its own scale and ε₂ along xx, yy and zz, cut of the off-diagonal columns, which aren't used:

```
  10964.489561861414      0.209234437865      0.335649114159      0.001577196897
  10964.513941605586      0.546141471678      1.029807981897      0.002654354649
  10964.538321349761      1.195828245655      2.677178713453      0.003769207282
  10964.562701093935      1.991135247758      4.988717235409      0.003647735513
  10964.587080838110      2.797808984254      7.385674406579      0.002544188692
  10964.611460582284      3.688139970321      9.688205004416      0.001743180573
  10964.635840326458      4.315586359266     10.777427261369      0.001742986370
  10964.660220070633      4.119094589268      9.034818499917      0.002288274670
  10964.684599814807      3.729772595048      5.627758029679      0.003830057992
  10964.708979558982      4.602657197480      3.369973540919      0.007512783616
  10964.733359303156      7.122095329197      3.027809028363      0.013026722089
  10964.757739047331      9.539358138566      3.351284548067      0.016905602783
  10964.782118791505      9.149990493790      3.035839868110      0.015249634085
```

In the strongest row the mean of xx, yy and zz is 5.03, so before any further broadening σ = 10964.6 eV × (5.03/5e+06) × 1627 Å³/(ħc = 1973.3 eV Å) = 0.91 Mb, as 1 Å² is 100 Mb. The table's scale differs from the bands' by a constant, and on theirs that row is at 4.73 eV.

With the PAW file's arbitrary constant, the hole changes the energy by (-945.804) − (-1269.294) = 323.490 eV, and the lowest empty level is at 2.606 eV. So on the scale with that constant, which isn't the photon's energy, the transitions begin at 326.095 eV. This site stands for Ge1, Ge2.

A hole in Ba2's 1s shell, on a 2×2×2 mesh. The settings with the hole are below, and then the last cycles without it and with it.

```
ENCUT = 450
LREAL = Auto
NBANDS = 302
ISMEAR = 0
SIGMA = 0.03
METAGGA = R2SCAN
ICORELEVEL = 2
CLNT = 3
CLN = 1
CLL = 0
CLZ = 1
NELECT = 576.0

       N       E                     dE             d eps       ncg     rms          rms(c)
DAV:   7    -0.127073925314E+04    0.10228E-03   -0.43667E-03  5055   0.141E-01    0.579E-02
DAV:   8    -0.127073929258E+04   -0.39440E-04   -0.36776E-04  4335   0.681E-02
   1 F= -.12707393E+04 E0= -.12707393E+04  d E =-.120553E-20
the core state eigenenergies are
  73-  1s -37377.0105  2s  -5929.4291  2p  -5322.8807  3s  -1256.6858  3p  -1061.0685
       3d   -777.3361  4s   -244.8141  4p   -181.1074  4d    -88.0831

       N       E                     dE             d eps       ncg     rms          rms(c)
DAV:  24    -0.697006716840E+03    0.15220E-03   -0.62291E-04  5490   0.759E-02    0.511E-01
DAV:  25    -0.697006703221E+03    0.13619E-04   -0.14781E-04  3675   0.308E-02
   1 F= -.69700670E+03 E0= -.69700670E+03  d E =-.284660E-32
```

The transitions use 1200 bands on a 3×3×3 mesh, and are amplified 5e+07 times. These are VASP's rows round the strongest, with the energy in eV on its own scale and ε₂ along xx, yy and zz, cut of the off-diagonal columns, which aren't used:

```
  37263.308611518223      0.283597301494      0.172144887791      0.165949027152
  37263.333429002188      0.302800318459      0.175436315612      0.160221883523
  37263.358246486161      0.299007227107      0.212697314952      0.175308763263
  37263.383063970134      0.281239302909      0.261205722958      0.188835582979
  37263.407881454099      0.281493321654      0.305548832618      0.199543049426
  37263.432698938072      0.315323066948      0.335036477544      0.229840779746
  37263.457516422044      0.345634742734      0.335762733891      0.269119400240
  37263.482333906009      0.317629533781      0.310162079719      0.277041966235
  37263.507151389982      0.248013389919      0.280547590998      0.252340303269
  37263.531968873947      0.207726431852      0.266115637472      0.232761348637
  37263.556786357920      0.216725688052      0.266151755153      0.227962379997
  37263.581603841893      0.237292652697      0.258942351851      0.215397971817
  37263.606421325858      0.242786340096      0.231546939941      0.186223066755
```

In the strongest row the mean of xx, yy and zz is 0.317, so before any further broadening σ = 37263.5 eV × (0.317/5e+07) × 1627 Å³/(ħc = 1973.3 eV Å) = 0.0195 Mb, as 1 Å² is 100 Mb. The table's scale differs from the bands' by a constant, and on theirs that row is at 14.86 eV.

With the PAW file's arbitrary constant, the hole changes the energy by (-697.007) − (-1270.739) = 573.733 eV, and the lowest empty level is at 0.980 eV. So on the scale with that constant, which isn't the photon's energy, the transitions begin at 574.713 eV. This site stands for Ba1, Ba2.

### BaSiO3, a competing phase

Within 0.02 Å its space group is C2/c, and its cell of 30 atoms has these vectors in Å, which fix x, y and z: a₁ = (6.4509, -3.7360, 0.0022); a₂ = (6.4509, 3.7360, 0.0022); a₃ = (-4.1906, 0.0000, 10.5135). Each atom's number in VASP's tables for this cell (a supercell has its own), its site and its fractional coordinates are:

(This output is printed above, under “Field gradients at the nuclei of Ba12Zr2Ti2Si3Ge3Pb2O36, polymorph F1”.)

(This table is printed above, under “NMR shieldings of Ba12Zr2Ti2Si3Ge3Pb2O36, polymorph F1”.)

Its holes are made in a supercell of 90 atoms, in which a hole's images lie at least 11.4 Å away. The electron leaves the cell, whose charge a uniform background cancels.

With this electronic permittivity, from r²SCAN for independent particles, the images' energy is 0.641 eV.

(This output is printed above, under “Core-level photoemission of Ba12Zr2Ti2Si3Ge3Pb2O36, polymorph F1”.)

A hole in O2's 1s shell, on a 2×2×2 mesh. The settings with the hole are below, and then the last cycles without it and with it.

(This output is printed above, under “Core-level photoemission of Ba12Zr2Ti2Si3Ge3Pb2O36, polymorph F1”.)

The transitions use 1140 bands on a 3×3×3 mesh, and are amplified 10000 times. These are VASP's rows round the strongest, with the energy in eV on its own scale and ε₂ along xx, yy and zz, cut of the off-diagonal columns, which aren't used:

```
    520.916134669323      0.023888520224      0.051531217633      0.007756580619
    520.937302584530      0.085551796305      0.193828362966      0.026681234045
    520.958470499738      0.231093018196      0.541691954698      0.070563883470
    520.979638414946      0.479568077174      1.136827823314      0.150906668036
    521.000806330154      0.780511813936      1.821773006604      0.272264520148
    521.021974245361      1.019867030882      2.288171168544      0.420028654349
    521.043142160569      1.100041149360      2.328205289371      0.556089383211
    521.064310075777      1.021316952009      1.977597985824      0.657888772382
    521.085477990984      0.878757773635      1.438247747580      0.747328946821
    521.106645906192      0.758419550459      0.932898367032      0.822232948547
    521.127813821400      0.646826567005      0.572070368013      0.804070326039
    521.148981736607      0.490512702118      0.336867851490      0.637901669587
    521.170149651815      0.313798873499      0.186916086199      0.395005301637
```

In the strongest row the mean of xx, yy and zz is 1.33, so before any further broadening σ = 521.0 eV × (1.33/10000) × 1520 Å³/(ħc = 1973.3 eV Å) = 5.33 Mb, as 1 Å² is 100 Mb. The table's scale differs from the bands' by a constant, and on theirs that row is at 6.34 eV.

With the PAW file's arbitrary constant, the hole changes the energy by (-1376.202) − (-1246.914) = -129.288 eV, and the lowest empty level is at 5.494 eV. So on the scale with that constant, which isn't the photon's energy, the transitions begin at -123.794 eV. This site stands for O1, O2, O4.

A hole in O3's 1s shell, on a 2×2×2 mesh. The settings with the hole are below, and then the last cycles without it and with it.

(This output is printed above, under “Core-level photoemission of Ba12Zr2Ti2Si3Ge3Pb2O36, polymorph F1”.)

The transitions use 1140 bands on a 3×3×3 mesh, and are amplified 10000 times. These are VASP's rows round the strongest, with the energy in eV on its own scale and ε₂ along xx, yy and zz, cut of the off-diagonal columns, which aren't used:

```
    521.223021834294      0.348914360346      0.535351063163      0.068997986548
    521.244555237972      0.315319420245      0.482393151573      0.128913224304
    521.266088641650      0.239194550070      0.364656454153      0.272591507851
    521.287622045329      0.178727425414      0.287603000657      0.598733028990
    521.309155449007      0.155691392441      0.274738926328      1.177876279272
    521.330688852686      0.151220189367      0.279303031449      1.894833155700
    521.352222256364      0.144503605325      0.262655593815      2.402819157258
    521.373755660042      0.127409233939      0.221216133748      2.365202440494
    521.395289063721      0.100972275647      0.171601096788      1.793653906657
    521.416822467399      0.073504640970      0.131215622008      1.052431715544
    521.438355871077      0.052903699346      0.102972556419      0.496738546014
    521.459889274756      0.039496359892      0.079080370702      0.215047174067
    521.481422678434      0.031706242601      0.057726373754      0.108005947654
```

In the strongest row the mean of xx, yy and zz is 0.937, so before any further broadening σ = 521.4 eV × (0.937/10000) × 1520 Å³/(ħc = 1973.3 eV Å) = 3.76 Mb, as 1 Å² is 100 Mb. The table's scale differs from the bands' by a constant, and on theirs that row is at 6.65 eV.

With the PAW file's arbitrary constant, the hole changes the energy by (-1374.410) − (-1246.901) = -127.509 eV, and the lowest empty level is at 5.559 eV. So on the scale with that constant, which isn't the photon's energy, the transitions begin at -121.950 eV. This site stands for O3, O5.

A hole in Si1's 1s shell, on a 2×2×2 mesh. The settings with the hole are below, and then the last cycles without it and with it.

```
ENCUT = 450
LREAL = Auto
NBANDS = 306
ISMEAR = 0
SIGMA = 0.03
NELECT = 584.0
METAGGA = R2SCAN
ICORELEVEL = 2
CLNT = 2
CLN = 1
CLL = 0
CLZ = 1

       N       E                     dE             d eps       ncg     rms          rms(c)
DAV:   7    -0.124613059604E+04   -0.19307E-03   -0.29026E-03  5130   0.117E-01    0.795E-02
DAV:   8    -0.124613053464E+04    0.61401E-04   -0.26613E-04  4260   0.473E-02
   1 F= -.12461305E+04 E0= -.12461305E+04  d E =-.250040-129
the core state eigenenergies are
  55-  1s  -1804.9304

       N       E                     dE             d eps       ncg     rms          rms(c)
DAV:  12    -0.169097384343E+04   -0.11899E-04   -0.14410E-03  6345   0.993E-02    0.570E-02
DAV:  13    -0.169097385713E+04   -0.13704E-04   -0.97986E-05  3705   0.276E-02
   1 F= -.16909739E+04 E0= -.16909739E+04  d E =-.311099-131
```

The transitions use 1200 bands on a 3×3×3 mesh, and are amplified 100000 times. These are VASP's rows round the strongest, with the energy in eV on its own scale and ε₂ along xx, yy and zz, cut of the off-diagonal columns, which aren't used:

```
   1793.232566933147      1.047008623908      1.373745240594      0.003614091260
   1793.270906896421      1.212027733167      1.702124623234      0.006258387589
   1793.309246859695      0.806817652674      1.162271191916      0.015073838600
   1793.347586822970      0.435224508892      0.598353931840      0.023470205748
   1793.385926786244      0.352637594029      0.787523664868      0.018306641992
   1793.424266749518      0.594531632330      1.689065172015      0.016657180429
   1793.462606712792      0.996782854836      2.330956281152      0.026079603439
   1793.500946676067      1.050541982651      1.845634991237      0.040158112352
   1793.539286639341      0.775193122877      1.205915129015      0.060987948026
   1793.577626602615      0.560351864216      1.114722451228      0.081651206326
   1793.615966565889      0.520031131457      0.870786700265      0.086106033463
   1793.654306529163      0.534515316180      0.569317724604      0.079848376328
   1793.692646492438      0.514933068344      0.454261335068      0.075043547183
```

In the strongest row the mean of xx, yy and zz is 1.12, so before any further broadening σ = 1793.5 eV × (1.12/100000) × 1520 Å³/(ħc = 1973.3 eV Å) = 1.54 Mb, as 1 Å² is 100 Mb. The table's scale differs from the bands' by a constant, and on theirs that row is at 6.78 eV.

With the PAW file's arbitrary constant, the hole changes the energy by (-1690.974) − (-1246.131) = -444.843 eV, and the lowest empty level is at 5.390 eV. So on the scale with that constant, which isn't the photon's energy, the transitions begin at -439.453 eV. This site stands for Si1, Si2.

A hole in Ba2's 1s shell, on a 2×2×2 mesh. The settings with the hole are below, and then the last cycles without it and with it.

```
ENCUT = 450
LREAL = Auto
NBANDS = 302
ISMEAR = 0
SIGMA = 0.03
METAGGA = R2SCAN
ICORELEVEL = 2
CLNT = 3
CLN = 1
CLL = 0
CLZ = 1
NELECT = 576.0

       N       E                     dE             d eps       ncg     rms          rms(c)
DAV:   7    -0.124837436640E+04   -0.99209E-04   -0.14198E-03  4995   0.908E-02    0.610E-02
DAV:   8    -0.124837442519E+04   -0.58793E-04   -0.14647E-04  3585   0.437E-02
   1 F= -.12483744E+04 E0= -.12483744E+04  d E =-.791242E-19
the core state eigenenergies are
  73-  1s -37376.3503  2s  -5928.7708  2p  -5322.2222  3s  -1256.0305  3p  -1060.4132
       3d   -776.6805  4s   -244.1636  4p   -180.4574  4d    -87.4341

       N       E                     dE             d eps       ncg     rms          rms(c)
DAV:  27    -0.675249432812E+03    0.17155E-03   -0.17423E-04  3510   0.564E-02    0.944E-02
DAV:  28    -0.675249373378E+03    0.59434E-04   -0.23256E-04  3840   0.431E-02
   1 F= -.67524937E+03 E0= -.67524937E+03  d E =-.825889E-33
```

The transitions use 1140 bands on a 3×3×3 mesh, and are amplified 5e+07 times. These are VASP's rows round the strongest, with the energy in eV on its own scale and ε₂ along xx, yy and zz, cut of the off-diagonal columns, which aren't used:

```
  37264.504352624084      0.258638339984      0.253109448840      0.127125970142
  37264.529170137925      0.230340252083      0.249662216258      0.125831690001
  37264.553987651758      0.233003156409      0.242714814130      0.134345665869
  37264.578805165598      0.258337711193      0.237227206607      0.151178000500
  37264.603622679431      0.291633787784      0.248978037695      0.168825097129
  37264.628440193272      0.322533893401      0.279103708739      0.174851716127
  37264.653257707105      0.344555027348      0.298805416824      0.168796547641
  37264.678075220945      0.343883140176      0.289649003297      0.165091534859
  37264.702892734778      0.303995118656      0.264399050438      0.165946376120
  37264.727710248619      0.245305479148      0.234210699078      0.161086825600
  37264.752527762459      0.203523082797      0.204699945460      0.151589869476
  37264.777345276292      0.181765812617      0.192692143227      0.147394611067
  37264.802162790133      0.173816835154      0.203856857527      0.150289044628
```

In the strongest row the mean of xx, yy and zz is 0.271, so before any further broadening σ = 37264.7 eV × (0.271/5e+07) × 1520 Å³/(ħc = 1973.3 eV Å) = 0.0155 Mb, as 1 Å² is 100 Mb. The table's scale differs from the bands' by a constant, and on theirs that row is at 16.06 eV.

With the PAW file's arbitrary constant, the hole changes the energy by (-675.249) − (-1248.374) = 573.125 eV, and the lowest empty level is at 1.571 eV. So on the scale with that constant, which isn't the photon's energy, the transitions begin at 574.696 eV. This site stands for Ba1, Ba2.

### BaTiO3, a competing phase

Within 0.02 Å its space group is R3m, and its cell of 5 atoms has these vectors in Å, which fix x, y and z: a₁ = (2.8296, 1.6336, 2.3211); a₂ = (-2.8296, 1.6336, 2.3211); a₃ = (0.0000, -3.2673, 2.3211). Each atom's number in VASP's tables for this cell (a supercell has its own), its site and its fractional coordinates are:

```
  1 O1    0.51175 0.51175 0.01985
  2 O1    0.51174 0.01985 0.51175
  3 O1    0.01985 0.51174 0.51175
  4 Ti1   0.48630 0.48630 0.48630
  5 Ba1   0.99926 0.99926 0.99926
```

(This table is printed above, under “NMR shieldings of Ba12Zr2Ti2Si3Ge3Pb2O36, polymorph F1”.)

Its holes are made in a supercell of 45 atoms, in which a hole's images lie at least 9.0 Å away. The electron leaves the cell, whose charge a uniform background cancels.

With this electronic permittivity, from r²SCAN for independent particles, the images' energy is 0.450 eV.

```
  frequency dependent      REAL DIELECTRIC FUNCTION (independent particle, no local field effects) density-density
     E(ev)        X           Y           Z
  ------------------------------------------------
    0.000000    5.667609    5.667609    5.279836
```

Only the diagonal is shown and used.

A hole in O1's 1s shell, on a 2×2×2 mesh. The settings with the hole are below, and then the last cycles without it and with it.

(This output is printed above, under “Core-level photoemission of Ba12Zr2Ti2Si3Ge3Pb2O36, polymorph F1”.)

The transitions use 512 bands on a 3×3×3 mesh, and are amplified 10000 times. These are VASP's rows round the strongest, with the energy in eV on its own scale and ε₂ along xx, yy and zz, cut of the off-diagonal columns, which aren't used:

```
    531.979295804259      0.143362691503      2.187027158017      1.409582483796
    532.001902094978      0.234803823700      1.667671738625      1.194608128029
    532.024508385697      0.301665228145      1.382268242627      0.941344951809
    532.047114676416      0.319850717642      1.871199866417      0.948369251715
    532.069720967135      0.310266817897      3.071311724647      1.288894038046
    532.092327257853      0.310354272417      4.210279551642      1.728457239822
    532.114933548572      0.334422264935      4.521663088498      1.976596056164
    532.137539839291      0.361677561719      4.092982989985      2.053157476383
    532.160146130010      0.360827556915      3.613515130748      2.177594236855
    532.182752420729      0.314727353979      3.317540880332      2.276755525336
    532.205358711447      0.235648804402      2.964773131858      2.132426681350
    532.227965002166      0.176462738331      2.644164186828      1.882464307618
    532.250571292885      0.186832516600      2.569340820136      1.750751247596
```

In the strongest row the mean of xx, yy and zz is 2.28, so before any further broadening σ = 532.1 eV × (2.28/10000) × 579 Å³/(ħc = 1973.3 eV Å) = 3.56 Mb, as 1 Å² is 100 Mb. The table's scale differs from the bands' by a constant, and on theirs that row is at 17.41 eV.

With the PAW file's arbitrary constant, the hole changes the energy by (-799.276) − (-667.439) = -131.837 eV, and the lowest empty level is at 5.353 eV. So on the scale with that constant, which isn't the photon's energy, the transitions begin at -126.484 eV. This site stands for O1.

A hole in Ti1's 1s shell, on a 2×2×2 mesh. The settings with the hole are below, and then the last cycles without it and with it.

```
ENCUT = 450
LREAL = Auto
NBANDS = 180
ISMEAR = 0
SIGMA = 0.03
NELECT = 344.0
METAGGA = R2SCAN
ICORELEVEL = 2
CLNT = 2
CLN = 1
CLL = 0
CLZ = 1

       N       E                     dE             d eps       ncg     rms          rms(c)
DAV:   8    -0.669842010826E+03   -0.93202E-04   -0.97538E-04  2224   0.119E-01    0.567E-02
DAV:   9    -0.669841980090E+03    0.30736E-04   -0.26945E-04  1544   0.790E-02
   1 F= -.66984198E+03 E0= -.66984198E+03  d E =-.127004E-13
the core state eigenenergies are
  28-  1s  -4904.9359  2s   -542.6740  2p   -450.5323

       N       E                     dE             d eps       ncg     rms          rms(c)
DAV:  19    -0.780797687321E+03   -0.26747E-04   -0.51557E-04  1564   0.665E-02    0.316E-02
DAV:  20    -0.780797678304E+03    0.90171E-05   -0.43064E-05   864   0.418E-02
   1 F= -.78079768E+03 E0= -.78079768E+03  d E =-.174425E-13
```

The transitions use 512 bands on a 3×3×3 mesh, and are amplified 900000 times. These are VASP's rows round the strongest, with the energy in eV on its own scale and ε₂ along xx, yy and zz, cut of the off-diagonal columns, which aren't used:

```
   4882.259443840546      1.216435501899      1.216435501901      0.727574022489
   4882.285275933588      0.892719326771      0.892719326772      0.800137649082
   4882.311108026632      0.535248206637      0.535248206637      1.013830283600
   4882.336940119674      0.425536694458      0.425536694458      1.253222384956
   4882.362772212718      0.647081126305      0.647081126306      1.396284538916
   4882.388604305761      1.004034734208      1.004034734209      1.521105712120
   4882.414436398803      1.194503993154      1.194503993156      1.625608684519
   4882.440268491847      1.169042626629      1.169042626630      1.531364242436
   4882.466100584889      1.131062295472      1.131062295473      1.233124167921
   4882.491932677933      1.203820224444      1.203820224445      0.929016019219
   4882.517764770975      1.277423412488      1.277423412489      0.744928456329
   4882.543596864019      1.185730551810      1.185730551812      0.679105805903
   4882.569428957062      0.986202903611      0.986202903612      0.629767639836
```

In the strongest row the mean of xx, yy and zz is 1.34, so before any further broadening σ = 4882.4 eV × (1.34/900000) × 579 Å³/(ħc = 1973.3 eV Å) = 0.213 Mb, as 1 Å² is 100 Mb. The table's scale differs from the bands' by a constant, and on theirs that row is at 18.07 eV.

With the PAW file's arbitrary constant, the hole changes the energy by (-780.798) − (-669.842) = -110.956 eV, and the lowest empty level is at 4.089 eV. So on the scale with that constant, which isn't the photon's energy, the transitions begin at -106.867 eV. This site stands for Ti1.

A hole in Ba1's 1s shell, on a 2×2×2 mesh. The settings with the hole are below, and then the last cycles without it and with it.

```
ENCUT = 450
LREAL = Auto
NBANDS = 179
ISMEAR = 0
SIGMA = 0.03
METAGGA = R2SCAN
ICORELEVEL = 2
CLNT = 3
CLN = 1
CLL = 0
CLZ = 1
NELECT = 342.0

       N       E                     dE             d eps       ncg     rms          rms(c)
DAV:   8    -0.668972188031E+03   -0.77968E-04   -0.92734E-04  1672   0.934E-02    0.463E-02
DAV:   9    -0.668972167828E+03    0.20203E-04   -0.81043E-05   864   0.597E-02
   1 F= -.66897217E+03 E0= -.66897217E+03  d E =-.215321E-20
the core state eigenenergies are
  37-  1s -37374.0263  2s  -5926.4507  2p  -5319.9011  3s  -1253.7264  3p  -1058.1090
       3d   -774.3742  4s   -241.8910  4p   -178.1880  4d    -85.1714

       N       E                     dE             d eps       ncg     rms          rms(c)
DAV:  44    -0.986598060368E+02    0.10588E-03   -0.70955E-04  1612   0.877E-02    0.100E-01
DAV:  45    -0.986597832604E+02    0.22776E-04   -0.11228E-04  1132   0.430E-02
   1 F= -.98659783E+02 E0= -.98659783E+02  d E =-.129126E-30
```

The transitions use 512 bands on a 3×3×3 mesh, and are amplified 5e+07 times. These are VASP's rows round the strongest, with the energy in eV on its own scale and ε₂ along xx, yy and zz, cut of the off-diagonal columns, which aren't used:

```
  37266.695596401129      1.007481775877      1.007481775878      1.409106078313
  37266.720410343769      1.295442153785      1.295442153786      1.408702974692
  37266.745224286409      1.219913144815      1.219913144816      1.049854018754
  37266.770038229050      0.984590384229      0.984590384230      0.829979301542
  37266.794852171690      0.947806407046      0.947806407047      0.981895348535
  37266.819666114330      1.191332488197      1.191332488198      1.325889600657
  37266.844480056970      1.431706057422      1.431706057424      1.522965946877
  37266.869293999618      1.339415621281      1.339415621283      1.395114413121
  37266.894107942258      0.983435110143      0.983435110144      1.051595299386
  37266.918921884899      0.688781315485      0.688781315486      0.739546618655
  37266.943735827539      0.545131183119      0.545131183120      0.601208099035
  37266.968549770179      0.425749039411      0.425749039411      0.550419306397
  37266.993363712820      0.281631340044      0.281631340044      0.446528502568
```

In the strongest row the mean of xx, yy and zz is 1.46, so before any further broadening σ = 37266.8 eV × (1.46/5e+07) × 579 Å³/(ħc = 1973.3 eV Å) = 0.032 Mb, as 1 Å² is 100 Mb. The table's scale differs from the bands' by a constant, and on theirs that row is at 18.25 eV.

With the PAW file's arbitrary constant, the hole changes the energy by (-98.660) − (-668.972) = 570.312 eV, and the lowest empty level is at 4.630 eV. So on the scale with that constant, which isn't the photon's energy, the transitions begin at 574.942 eV. This site stands for Ba1.

### The spectra

Each is the mean over directions and sites, broadened by a Gaussian of 0.7 eV and a Lorentzian of 0.4 eV. Energies are counted from where the reference's curve first reaches half its greatest height. Two crystals' maxima need not be the same features. So the reference's whole curve is moved, in steps of 0.01 eV up to 4 either way, and scaled, until it fits the other best by least squares, leaving out the last 4 eV. The misfit is the root mean square of what is left, as a share of the curve's own, and the shift is given only where that is under 15%. Transitions are kept up to 20 eV above the lowest empty level, or until bands run out, so an edge with weak low states ends soon after its main peak. A charged cell's images would raise a tightly bound final state by their energy and lower a free one by as much, so they aren't corrected for. The error bar is the largest of the difference between two crystals' image energies, the fit's own uncertainty, taken as half the range of shifts whose misfit is within a tenth of the best, and the spectra's step of 0.05 eV. Pb's edge in Ba12Zr2Ti2Si3Ge3Pb2O36 wasn't calculated. Ba's edge in Ba2ZrPbO6 has no result. In F1-1 these sites' edges stand in for their element's other sites: O2, O10, O11, O14, O16, O18, O20 and O24 (of 36 sites); Si2 and Si3 (of 3 sites); Ge1 (of 3 sites); Zr1 (of 2 sites); Ba1, Ba2, Ba4, Ba5, Ba7, Ba8, Ba9 and Ba12 (of 12 sites).

#### O

The curves' zero, the half height of Ba2ZrPbO6's, lies at -124.39 eV on the scale with the file's constant. The cross-sections are in Mb per atom.

| Energy (eV) | Ba12Zr2Ti2Si3Ge3Pb2O36 (F1) | Ba2ZrPbO6 | BaGeO3 | BaSiO3 | BaTiO3 |
| --- | --- | --- | --- | --- | --- |
| -5.70 | 0.00246 | 0.00375 | 0.0022 | 0 | 0.00429 |
| -5.45 | 0.00303 | 0.00473 | 0.00255 | 0 | 0.00513 |
| -5.20 | 0.00392 | 0.00569 | 0.00308 | 0 | 0.00615 |
| -4.95 | 0.00483 | 0.00689 | 0.00377 | 0 | 0.00726 |
| -4.70 | 0.00587 | 0.00834 | 0.00463 | 0 | 0.00877 |
| -4.45 | 0.00728 | 0.0102 | 0.0058 | 0 | 0.0105 |
| -4.20 | 0.00922 | 0.0128 | 0.00697 | 0.0017 | 0.0128 |
| -3.95 | 0.0123 | 0.0168 | 0.00859 | 0.00207 | 0.0157 |
| -3.70 | 0.0177 | 0.0233 | 0.0104 | 0.00246 | 0.0199 |
| -3.45 | 0.029 | 0.0351 | 0.0125 | 0.00289 | 0.0262 |
| -3.20 | 0.0536 | 0.0601 | 0.0153 | 0.00345 | 0.0366 |
| -2.95 | 0.0955 | 0.116 | 0.0189 | 0.00417 | 0.0574 |
| -2.70 | 0.14 | 0.219 | 0.0236 | 0.00505 | 0.104 |
| -2.45 | 0.162 | 0.351 | 0.0305 | 0.00626 | 0.205 |
| -2.20 | 0.167 | 0.437 | 0.0416 | 0.00757 | 0.358 |
| -1.95 | 0.178 | 0.415 | 0.0619 | 0.00903 | 0.493 |
| -1.70 | 0.185 | 0.313 | 0.107 | 0.0108 | 0.541 |
| -1.45 | 0.181 | 0.208 | 0.216 | 0.0131 | 0.53 |
| -1.20 | 0.195 | 0.145 | 0.424 | 0.0161 | 0.496 |
| -0.95 | 0.234 | 0.12 | 0.65 | 0.02 | 0.44 |
| -0.70 | 0.262 | 0.128 | 0.694 | 0.0254 | 0.389 |
| -0.45 | 0.266 | 0.19 | 0.526 | 0.0336 | 0.382 |
| -0.20 | 0.285 | 0.34 | 0.35 | 0.0474 | 0.423 |
| +0.05 | 0.351 | 0.547 | 0.302 | 0.075 | 0.472 |
| +0.30 | 0.446 | 0.662 | 0.362 | 0.132 | 0.506 |
| +0.55 | 0.515 | 0.613 | 0.48 | 0.226 | 0.525 |
| +0.80 | 0.516 | 0.513 | 0.619 | 0.348 | 0.531 |
| +1.05 | 0.475 | 0.456 | 0.751 | 0.492 | 0.526 |
| +1.30 | 0.46 | 0.457 | 0.849 | 0.642 | 0.514 |
| +1.55 | 0.494 | 0.53 | 0.907 | 0.704 | 0.5 |
| +1.80 | 0.57 | 0.677 | 0.935 | 0.628 | 0.489 |
| +2.05 | 0.675 | 0.841 | 0.933 | 0.523 | 0.496 |
| +2.30 | 0.788 | 0.939 | 0.908 | 0.492 | 0.538 |
| +2.55 | 0.887 | 0.943 | 0.877 | 0.544 | 0.603 |
| +2.80 | 0.95 | 0.915 | 0.837 | 0.645 | 0.667 |
| +3.05 | 0.975 | 0.917 | 0.79 | 0.761 | 0.699 |
| +3.30 | 0.979 | 0.947 | 0.764 | 0.85 | 0.693 |
| +3.55 | 0.974 | 0.965 | 0.772 | 0.878 | 0.679 |
| +3.80 | 0.968 | 0.944 | 0.818 | 0.871 | 0.688 |
| +4.05 | 0.962 | 0.893 | 0.908 | 0.897 | 0.722 |
| +4.30 | 0.947 | 0.844 | 1.03 | 0.974 | 0.764 |
| +4.55 | 0.906 | 0.788 | 1.15 | 1.06 | 0.794 |
| +4.80 | 0.831 | 0.689 | 1.22 | 1.13 | 0.777 |
| +5.05 | 0.748 | 0.564 | 1.24 | 1.19 | 0.695 |
| +5.30 | 0.682 | 0.478 | 1.17 | 1.23 | 0.567 |
| +5.55 | 0.643 | 0.473 | 1.04 | 1.21 | 0.434 |
| +5.80 | 0.625 | 0.539 | 0.891 | 1.14 | 0.324 |
| +6.05 | 0.616 | 0.627 | 0.749 | 1.08 | 0.245 |
| +6.30 | 0.612 | 0.692 | 0.635 | 1.06 | 0.195 |
| +6.55 | 0.619 | 0.725 | 0.552 | 1.06 | 0.169 |
| +6.80 | 0.636 | 0.709 | 0.505 | 1.05 | 0.167 |
| +7.05 | 0.648 | 0.637 | 0.484 | 1 | 0.194 |
| +7.30 | 0.636 | 0.549 | 0.466 | 0.922 | 0.231 |
| +7.55 | 0.598 | 0.478 | 0.428 | 0.818 | 0.256 |
| +7.80 | 0.556 | 0.417 | 0.378 | 0.735 | 0.27 |
| +8.05 | 0.521 | 0.358 | 0.337 | 0.691 | 0.291 |
| +8.30 | 0.491 | 0.318 | 0.317 | 0.666 | 0.32 |
| +8.55 | 0.463 | 0.321 | 0.315 | 0.635 | 0.361 |
| +8.80 | 0.444 | 0.371 | 0.321 | 0.599 | 0.415 |
| +9.05 | 0.434 | 0.439 | 0.325 | 0.567 | 0.487 |
| +9.30 | 0.433 | 0.488 | 0.319 | 0.533 | 0.61 |
| +9.55 | 0.438 | 0.5 | 0.306 | 0.49 | 0.822 |
| +9.80 | 0.452 | 0.49 | 0.299 | 0.446 | 1.08 |
| +10.05 | 0.474 | 0.483 | 0.306 | 0.405 | 1.19 |
| +10.30 | 0.5 | 0.494 | 0.324 | 0.374 | 1.1 |
| +10.55 | 0.52 | 0.506 | 0.345 | 0.363 | 0.931 |
| +10.80 | 0.528 | 0.492 | 0.36 | 0.372 | 0.795 |
| +11.05 | 0.524 | 0.451 | 0.366 | 0.391 | 0.702 |
| +11.30 | 0.515 | 0.41 | 0.367 | 0.41 | 0.632 |
| +11.55 | 0.502 | 0.384 | 0.369 | 0.418 | 0.576 |
| +11.80 | 0.486 | 0.367 | 0.374 | 0.415 | 0.542 |
| +12.05 | 0.467 | 0.349 | 0.378 | 0.401 | 0.542 |
| +12.30 | 0.451 | 0.331 | 0.376 | 0.381 | 0.554 |
| +12.55 | 0.44 | 0.32 | 0.373 | 0.363 | 0.553 |
| +12.80 | 0.432 | 0.322 | 0.375 | 0.356 | 0.556 |
| +13.05 | 0.426 | 0.335 | 0.387 | 0.363 | 0.6 |
| +13.30 | 0.423 | 0.355 | 0.404 | 0.377 | 0.677 |
| +13.55 | 0.424 | 0.382 | 0.421 | 0.385 | 0.726 |
| +13.80 | 0.428 | 0.421 | 0.436 | 0.387 | 0.705 |
| +14.05 | 0.432 | 0.469 | 0.447 | 0.389 | 0.623 |
| +14.30 | 0.435 | 0.509 | 0.459 | 0.4 | 0.522 |
| +14.55 | 0.441 | 0.523 | 0.477 | 0.423 | 0.441 |
| +14.80 | 0.45 | 0.525 | 0.495 | 0.453 | 0.388 |
| +15.05 | 0.46 | 0.54 | 0.502 | 0.481 | 0.358 |
| +15.30 | 0.469 | 0.561 | 0.498 | 0.502 | 0.351 |
| +15.55 | 0.476 | 0.549 | 0.49 | 0.514 | 0.375 |
| +15.80 | 0.481 | 0.485 | 0.487 | 0.517 | 0.435 |
| +16.05 | 0.484 | 0.402 | 0.488 | 0.516 | 0.508 |
| +16.30 |  |  | 0.49 | 0.514 | 0.553 |
| +16.55 |  |  | 0.494 | 0.507 | 0.547 |
| +16.80 |  |  | 0.5 | 0.497 | 0.506 |
| +17.05 |  |  | 0.502 | 0.494 |  |
| +17.30 |  |  | 0.493 | 0.503 |  |
| +17.55 |  |  | 0.479 | 0.517 |  |
| +17.80 |  |  | 0.465 | 0.526 |  |
| +18.05 |  |  |  | 0.525 |  |
| +18.30 |  |  |  | 0.517 |  |
| +18.55 |  |  |  | 0.511 |  |
| +18.80 |  |  |  | 0.51 |  |
| +19.05 |  |  |  | 0.508 |  |
| +19.30 |  |  |  | 0.498 |  |

#### Si

The curves' zero, the half height of BaSiO3's, lies at -438.61 eV on the scale with the file's constant. The cross-sections are in Mb per atom.

| Energy (eV) | Ba12Zr2Ti2Si3Ge3Pb2O36 (F1) | BaSiO3 |
| --- | --- | --- |
| -6.75 | 0 | 0 |
| -6.50 | 0.000368 | 0 |
| -6.25 | 0.000463 | 0 |
| -6.00 | 0.000593 | 0 |
| -5.75 | 0.000788 | 0 |
| -5.50 | 0.0011 | 0 |
| -5.25 | 0.00152 | 0.000915 |
| -5.00 | 0.00207 | 0.00125 |
| -4.75 | 0.0029 | 0.00158 |
| -4.50 | 0.00448 | 0.00194 |
| -4.25 | 0.00798 | 0.00228 |
| -4.00 | 0.0146 | 0.00268 |
| -3.75 | 0.0224 | 0.00313 |
| -3.50 | 0.0252 | 0.0037 |
| -3.25 | 0.0207 | 0.00439 |
| -3.00 | 0.0144 | 0.0052 |
| -2.75 | 0.0109 | 0.00612 |
| -2.50 | 0.0107 | 0.00725 |
| -2.25 | 0.013 | 0.00863 |
| -2.00 | 0.0189 | 0.0105 |
| -1.75 | 0.0299 | 0.013 |
| -1.50 | 0.0461 | 0.0168 |
| -1.25 | 0.0653 | 0.0232 |
| -1.00 | 0.0838 | 0.0338 |
| -0.75 | 0.0991 | 0.0505 |
| -0.50 | 0.116 | 0.0803 |
| -0.25 | 0.145 | 0.144 |
| +0.00 | 0.193 | 0.263 |
| +0.25 | 0.249 | 0.412 |
| +0.50 | 0.292 | 0.509 |
| +0.75 | 0.305 | 0.504 |
| +1.00 | 0.297 | 0.441 |
| +1.25 | 0.285 | 0.379 |
| +1.50 | 0.279 | 0.335 |
| +1.75 | 0.283 | 0.314 |
| +2.00 | 0.296 | 0.316 |
| +2.25 | 0.312 | 0.333 |
| +2.50 | 0.324 | 0.346 |
| +2.75 | 0.325 | 0.337 |
| +3.00 | 0.314 | 0.305 |
| +3.25 | 0.295 | 0.266 |
| +3.50 | 0.272 | 0.234 |
| +3.75 | 0.248 | 0.213 |
| +4.00 | 0.233 | 0.203 |
| +4.25 | 0.234 | 0.2 |
| +4.50 | 0.243 | 0.2 |
| +4.75 | 0.244 | 0.196 |
| +5.00 | 0.227 | 0.184 |
| +5.25 | 0.2 | 0.165 |
| +5.50 | 0.172 | 0.142 |
| +5.75 | 0.151 | 0.122 |
| +6.00 | 0.139 | 0.108 |
| +6.25 | 0.131 | 0.0975 |
| +6.50 | 0.118 | 0.0907 |
| +6.75 | 0.101 | 0.088 |
| +7.00 | 0.0856 | 0.0879 |
| +7.25 | 0.0765 | 0.088 |
| +7.50 | 0.0721 | 0.0879 |
| +7.75 | 0.0696 | 0.0889 |
| +8.00 | 0.0674 | 0.0921 |
| +8.25 | 0.0656 | 0.0972 |
| +8.50 | 0.0657 | 0.101 |
| +8.75 | 0.0687 | 0.0994 |
| +9.00 | 0.0743 | 0.0961 |
| +9.25 | 0.0824 | 0.0967 |
| +9.50 | 0.093 | 0.103 |
| +9.75 | 0.105 | 0.112 |
| +10.00 | 0.116 | 0.118 |
| +10.25 | 0.126 | 0.12 |
| +10.50 | 0.138 | 0.118 |
| +10.75 | 0.152 | 0.115 |
| +11.00 | 0.168 | 0.113 |
| +11.25 | 0.181 | 0.115 |
| +11.50 | 0.188 | 0.121 |
| +11.75 | 0.19 | 0.129 |
| +12.00 | 0.19 | 0.134 |
| +12.25 | 0.189 | 0.139 |
| +12.50 | 0.185 | 0.147 |
| +12.75 | 0.181 | 0.16 |
| +13.00 | 0.179 | 0.172 |
| +13.25 | 0.177 | 0.179 |
| +13.50 | 0.175 | 0.182 |
| +13.75 | 0.175 | 0.185 |
| +14.00 | 0.172 | 0.188 |
| +14.25 | 0.167 | 0.188 |
| +14.50 | 0.161 | 0.184 |
| +14.75 | 0.156 | 0.176 |
| +15.00 | 0.151 | 0.168 |
| +15.25 |  | 0.162 |
| +15.50 |  | 0.161 |
| +15.75 |  | 0.164 |
| +16.00 |  | 0.171 |
| +16.25 |  | 0.175 |
| +16.50 |  | 0.174 |
| +16.75 |  | 0.172 |
| +17.00 |  | 0.168 |
| +17.25 |  | 0.163 |
| +17.50 |  | 0.154 |
| +17.75 |  | 0.141 |
| +18.00 |  | 0.127 |

#### Ti

The curves' zero, the half height of BaTiO3's, lies at -93.77 eV on the scale with the file's constant. The cross-sections are in Mb per atom.

| Energy (eV) | Ba12Zr2Ti2Si3Ge3Pb2O36 (F1) | BaTiO3 |
| --- | --- | --- |
| -16.40 | 0.000184 | 0 |
| -16.15 | 0.000206 | 0 |
| -15.90 | 0.000234 | 0 |
| -15.65 | 0.000266 | 0 |
| -15.40 | 0.000305 | 0 |
| -15.15 | 0.000355 | 0 |
| -14.90 | 0.000417 | 0 |
| -14.65 | 0.000497 | 0.000118 |
| -14.40 | 0.000606 | 0.000143 |
| -14.15 | 0.00077 | 0.000175 |
| -13.90 | 0.00105 | 0.000222 |
| -13.65 | 0.00155 | 0.000294 |
| -13.40 | 0.00228 | 0.000398 |
| -13.15 | 0.00306 | 0.000521 |
| -12.90 | 0.00391 | 0.000647 |
| -12.65 | 0.00546 | 0.000831 |
| -12.40 | 0.00876 | 0.00125 |
| -12.15 | 0.0152 | 0.00229 |
| -11.90 | 0.0261 | 0.00457 |
| -11.65 | 0.0395 | 0.00817 |
| -11.40 | 0.0477 | 0.0114 |
| -11.15 | 0.0437 | 0.0123 |
| -10.90 | 0.031 | 0.0107 |
| -10.65 | 0.0183 | 0.00827 |
| -10.40 | 0.0108 | 0.00604 |
| -10.15 | 0.00792 | 0.00443 |
| -9.90 | 0.00711 | 0.00358 |
| -9.65 | 0.00709 | 0.00374 |
| -9.40 | 0.00755 | 0.00494 |
| -9.15 | 0.00791 | 0.00671 |
| -8.90 | 0.00772 | 0.00827 |
| -8.65 | 0.00731 | 0.00917 |
| -8.40 | 0.00719 | 0.00955 |
| -8.15 | 0.00737 | 0.00976 |
| -7.90 | 0.00755 | 0.00993 |
| -7.65 | 0.0077 | 0.0101 |
| -7.40 | 0.00791 | 0.0102 |
| -7.15 | 0.00818 | 0.00995 |
| -6.90 | 0.00834 | 0.00871 |
| -6.65 | 0.00828 | 0.00695 |
| -6.40 | 0.00807 | 0.00565 |
| -6.15 | 0.0078 | 0.00528 |
| -5.90 | 0.00755 | 0.00557 |
| -5.65 | 0.00741 | 0.00594 |
| -5.40 | 0.00744 | 0.00591 |
| -5.15 | 0.00775 | 0.00565 |
| -4.90 | 0.00834 | 0.00549 |
| -4.65 | 0.00915 | 0.00544 |
| -4.40 | 0.0102 | 0.00531 |
| -4.15 | 0.0117 | 0.005 |
| -3.90 | 0.0133 | 0.00461 |
| -3.65 | 0.0148 | 0.00434 |
| -3.40 | 0.0159 | 0.00422 |
| -3.15 | 0.0171 | 0.00421 |
| -2.90 | 0.0191 | 0.00456 |
| -2.65 | 0.0227 | 0.00565 |
| -2.40 | 0.0292 | 0.0072 |
| -2.15 | 0.0381 | 0.00835 |
| -1.90 | 0.0453 | 0.00884 |
| -1.65 | 0.0459 | 0.00939 |
| -1.40 | 0.0418 | 0.0106 |
| -1.15 | 0.0381 | 0.0125 |
| -0.90 | 0.0369 | 0.0157 |
| -0.65 | 0.0375 | 0.0215 |
| -0.40 | 0.0392 | 0.0311 |
| -0.15 | 0.042 | 0.0453 |
| +0.10 | 0.0465 | 0.0618 |
| +0.35 | 0.0528 | 0.0788 |
| +0.60 | 0.0601 | 0.0953 |
| +0.85 | 0.0666 | 0.106 |
| +1.10 | 0.0711 | 0.106 |
| +1.35 | 0.0735 | 0.0958 |
| +1.60 | 0.0733 | 0.086 |
| +1.85 | 0.0699 | 0.0807 |
| +2.10 | 0.0649 | 0.0779 |
| +2.35 | 0.0602 | 0.0751 |
| +2.60 | 0.0568 | 0.0712 |
| +2.85 | 0.0544 | 0.0662 |
| +3.10 | 0.0528 | 0.0623 |
| +3.35 | 0.052 | 0.0616 |
| +3.60 | 0.0514 | 0.0647 |
| +3.85 | 0.0498 | 0.0693 |
| +4.10 | 0.0479 | 0.0705 |
| +4.35 | 0.0468 | 0.0659 |
| +4.60 | 0.0463 | 0.0574 |
| +4.85 | 0.0457 | 0.0489 |
| +5.10 | 0.0446 | 0.0431 |
| +5.35 | 0.0433 | 0.0414 |
| +5.60 |  | 0.0432 |

#### Ge

The curves' zero, the half height of BaGeO3's, lies at 327.84 eV on the scale with the file's constant. The cross-sections are in Mb per atom.

| Energy (eV) | Ba12Zr2Ti2Si3Ge3Pb2O36 (F1) | BaGeO3 |
| --- | --- | --- |
| -4.75 | 0.000367 | 0.000569 |
| -4.50 | 0.000486 | 0.000644 |
| -4.25 | 0.000696 | 0.000754 |
| -4.00 | 0.000868 | 0.00088 |
| -3.75 | 0.00105 | 0.00102 |
| -3.50 | 0.00128 | 0.00119 |
| -3.25 | 0.00159 | 0.00142 |
| -3.00 | 0.00208 | 0.00167 |
| -2.75 | 0.00296 | 0.002 |
| -2.50 | 0.00489 | 0.00245 |
| -2.25 | 0.00913 | 0.00313 |
| -2.00 | 0.0159 | 0.00407 |
| -1.75 | 0.0216 | 0.00508 |
| -1.50 | 0.0216 | 0.00601 |
| -1.25 | 0.0169 | 0.00727 |
| -1.00 | 0.0122 | 0.00966 |
| -0.75 | 0.00999 | 0.0146 |
| -0.50 | 0.0111 | 0.026 |
| -0.25 | 0.0168 | 0.0531 |
| +0.00 | 0.0299 | 0.105 |
| +0.25 | 0.0509 | 0.167 |
| +0.50 | 0.0739 | 0.191 |
| +0.75 | 0.0923 | 0.16 |
| +1.00 | 0.109 | 0.11 |
| +1.25 | 0.13 | 0.0802 |
| +1.50 | 0.146 | 0.0724 |
| +1.75 | 0.137 | 0.074 |
| +2.00 | 0.109 | 0.0768 |
| +2.25 | 0.0853 | 0.0802 |
| +2.50 | 0.0734 | 0.0814 |
| +2.75 | 0.0681 | 0.0766 |
| +3.00 | 0.065 | 0.0685 |
| +3.25 | 0.0625 | 0.062 |
| +3.50 | 0.0601 | 0.0582 |
| +3.75 | 0.0581 | 0.0555 |
| +4.00 | 0.0564 | 0.0523 |
| +4.25 | 0.0546 | 0.0485 |
| +4.50 | 0.0522 | 0.0447 |
| +4.75 | 0.0491 | 0.0419 |
| +5.00 | 0.0466 | 0.0407 |
| +5.25 | 0.0471 | 0.0403 |
| +5.50 | 0.0516 | 0.0391 |
| +5.75 | 0.0589 | 0.0358 |
| +6.00 | 0.0646 | 0.0311 |
| +6.25 | 0.0629 | 0.0266 |
| +6.50 | 0.0528 | 0.0231 |
| +6.75 | 0.0406 | 0.0208 |
| +7.00 | 0.0321 | 0.0198 |
| +7.25 | 0.0282 | 0.0203 |
| +7.50 | 0.0271 | 0.0226 |
| +7.75 | 0.0269 | 0.0258 |
| +8.00 | 0.0263 | 0.0289 |
| +8.25 | 0.0247 | 0.0305 |
| +8.50 | 0.0222 | 0.0302 |
| +8.75 | 0.0198 | 0.0291 |
| +9.00 | 0.0185 | 0.0281 |
| +9.25 | 0.0188 | 0.0279 |
| +9.50 | 0.0197 | 0.0288 |
| +9.75 | 0.0207 | 0.0316 |
| +10.00 | 0.0216 | 0.0368 |
| +10.25 | 0.023 | 0.0436 |
| +10.50 | 0.0252 | 0.0486 |
| +10.75 | 0.0282 | 0.0487 |
| +11.00 | 0.0322 | 0.0454 |
| +11.25 | 0.0377 | 0.0428 |
| +11.50 | 0.0448 | 0.0432 |
| +11.75 | 0.0526 | 0.046 |
| +12.00 | 0.0599 | 0.0498 |
| +12.25 | 0.0663 | 0.0531 |
| +12.50 | 0.0713 | 0.0551 |
| +12.75 | 0.0733 | 0.0565 |
| +13.00 | 0.0712 | 0.0579 |
| +13.25 | 0.0663 | 0.0591 |
| +13.50 | 0.061 | 0.0594 |
| +13.75 | 0.057 | 0.0589 |
| +14.00 | 0.0542 | 0.0584 |
| +14.25 | 0.0518 | 0.0578 |
| +14.50 | 0.049 | 0.0561 |
| +14.75 | 0.0459 | 0.0529 |
| +15.00 | 0.0435 | 0.0485 |
| +15.25 | 0.0417 | 0.0436 |
| +15.50 | 0.0401 | 0.0388 |
| +15.75 | 0.0379 | 0.0349 |
| +16.00 | 0.035 | 0.0325 |
| +16.25 | 0.0318 | 0.031 |
| +16.50 | 0.0292 | 0.03 |
| +16.75 | 0.0273 | 0.0291 |
| +17.00 | 0.0259 | 0.0282 |

#### Zr

The curves' zero, the half height of Ba2ZrPbO6's, lies at 233.05 eV on the scale with the file's constant. The cross-sections are in Mb per atom.

| Energy (eV) | Ba12Zr2Ti2Si3Ge3Pb2O36 (F1) | Ba2ZrPbO6 |
| --- | --- | --- |
| -14.60 | 0 | 0.0000233 |
| -14.35 | 0 | 0.0000266 |
| -14.10 | 0 | 0.000031 |
| -13.85 | 0 | 0.0000363 |
| -13.60 | 0 | 0.000043 |
| -13.35 | 0 | 0.0000522 |
| -13.10 | 0.0000264 | 0.0000644 |
| -12.85 | 0.0000324 | 0.000081 |
| -12.60 | 0.0000405 | 0.000104 |
| -12.35 | 0.0000527 | 0.000141 |
| -12.10 | 0.0000713 | 0.000207 |
| -11.85 | 0.000103 | 0.000336 |
| -11.60 | 0.000166 | 0.000593 |
| -11.35 | 0.000307 | 0.00105 |
| -11.10 | 0.000619 | 0.00177 |
| -10.85 | 0.00114 | 0.00272 |
| -10.60 | 0.00159 | 0.00362 |
| -10.35 | 0.00155 | 0.00401 |
| -10.10 | 0.00107 | 0.00357 |
| -9.85 | 0.000594 | 0.00256 |
| -9.60 | 0.000359 | 0.00153 |
| -9.35 | 0.000305 | 0.000856 |
| -9.10 | 0.000373 | 0.000544 |
| -8.85 | 0.000576 | 0.000482 |
| -8.60 | 0.00095 | 0.000591 |
| -8.35 | 0.00145 | 0.000808 |
| -8.10 | 0.0019 | 0.00107 |
| -7.85 | 0.00215 | 0.0014 |
| -7.60 | 0.00217 | 0.00178 |
| -7.35 | 0.00207 | 0.00212 |
| -7.10 | 0.00201 | 0.00229 |
| -6.85 | 0.00219 | 0.00235 |
| -6.60 | 0.00265 | 0.00242 |
| -6.35 | 0.00324 | 0.00243 |
| -6.10 | 0.00371 | 0.00225 |
| -5.85 | 0.00386 | 0.00199 |
| -5.60 | 0.00368 | 0.00183 |
| -5.35 | 0.00334 | 0.00173 |
| -5.10 | 0.00301 | 0.00159 |
| -4.85 | 0.00272 | 0.00142 |
| -4.60 | 0.00249 | 0.00132 |
| -4.35 | 0.00237 | 0.00135 |
| -4.10 | 0.00237 | 0.00148 |
| -3.85 | 0.00246 | 0.00174 |
| -3.60 | 0.00258 | 0.00219 |
| -3.35 | 0.00278 | 0.00285 |
| -3.10 | 0.0032 | 0.00355 |
| -2.85 | 0.00385 | 0.00405 |
| -2.60 | 0.00445 | 0.00435 |
| -2.35 | 0.00476 | 0.00467 |
| -2.10 | 0.00483 | 0.00499 |
| -1.85 | 0.00478 | 0.00503 |
| -1.60 | 0.00474 | 0.00466 |
| -1.35 | 0.00473 | 0.00408 |
| -1.10 | 0.00468 | 0.00361 |
| -0.85 | 0.00467 | 0.00357 |
| -0.60 | 0.00501 | 0.00437 |
| -0.35 | 0.00616 | 0.00649 |
| -0.10 | 0.00807 | 0.00978 |
| +0.15 | 0.00999 | 0.0131 |
| +0.40 | 0.0115 | 0.0153 |
| +0.65 | 0.013 | 0.0167 |
| +0.90 | 0.0153 | 0.0181 |
| +1.15 | 0.018 | 0.0198 |
| +1.40 | 0.0205 | 0.021 |
| +1.65 | 0.0225 | 0.0213 |
| +1.90 | 0.0236 | 0.021 |
| +2.15 | 0.0235 | 0.0204 |
| +2.40 | 0.0225 | 0.0196 |
| +2.65 | 0.021 | 0.0191 |
| +2.90 | 0.0194 | 0.0186 |
| +3.15 | 0.0179 | 0.0178 |
| +3.40 | 0.0164 | 0.0167 |
| +3.65 | 0.015 | 0.0154 |
| +3.90 | 0.014 | 0.0142 |
| +4.15 | 0.0135 | 0.0133 |
| +4.40 | 0.0132 | 0.0127 |
| +4.65 | 0.0129 | 0.0126 |
| +4.90 | 0.0127 | 0.0129 |
| +5.15 | 0.0128 | 0.0132 |
| +5.40 | 0.0132 | 0.0131 |
| +5.65 | 0.0136 | 0.0128 |
| +5.90 | 0.014 | 0.0126 |
| +6.15 | 0.0147 | 0.0127 |
| +6.40 | 0.0155 | 0.0132 |
| +6.65 | 0.0158 | 0.0139 |
| +6.90 | 0.0156 | 0.0142 |
| +7.15 | 0.0154 | 0.0142 |
| +7.40 | 0.0152 |  |
| +7.65 | 0.015 |  |

#### Ba

The curves' zero, the half height of BaGeO3's, lies at 585.65 eV on the scale with the file's constant. The cross-sections are in Mb per atom.

| Energy (eV) | Ba12Zr2Ti2Si3Ge3Pb2O36 (F1) | BaGeO3 | BaSiO3 | BaTiO3 |
| --- | --- | --- | --- | --- |
| -13.95 | 0 | 0 | 0 | 0 |
| -13.70 | 0 | 0 | 0 | 0 |
| -13.45 | 0 | 0 | 0 | 0 |
| -13.20 | 0 | 0 | 0 | 0 |
| -12.95 | 0 | 0 | 0 | 0 |
| -12.70 | 0 | 0 | 0 | 0 |
| -12.45 | 0 | 0 | 0 | 0 |
| -12.20 | 0 | 0.0000135 | 0.0000121 | 0 |
| -11.95 | 0 | 0.000022 | 0.0000198 | 0 |
| -11.70 | 0 | 0.0000408 | 0.0000386 | 0 |
| -11.45 | 0.0000136 | 0.0000843 | 0.0000831 | 0.0000163 |
| -11.20 | 0.0000241 | 0.000162 | 0.000161 | 0.0000307 |
| -10.95 | 0.0000451 | 0.000235 | 0.000233 | 0.0000514 |
| -10.70 | 0.0000727 | 0.000236 | 0.00023 | 0.0000643 |
| -10.45 | 0.0000862 | 0.000164 | 0.000157 | 0.0000579 |
| -10.20 | 0.0000733 | 0.0000918 | 0.0000854 | 0.0000433 |
| -9.95 | 0.0000509 | 0.0000538 | 0.0000484 | 0.000038 |
| -9.70 | 0.0000393 | 0.0000404 | 0.0000356 | 0.0000478 |
| -9.45 | 0.0000422 | 0.0000377 | 0.0000326 | 0.0000728 |
| -9.20 | 0.0000536 | 0.0000398 | 0.0000333 | 0.000115 |
| -8.95 | 0.0000638 | 0.0000453 | 0.000036 | 0.00018 |
| -8.70 | 0.0000667 | 0.0000541 | 0.0000407 | 0.000266 |
| -8.45 | 0.0000676 | 0.0000676 | 0.0000477 | 0.000359 |
| -8.20 | 0.0000779 | 0.00009 | 0.0000586 | 0.000419 |
| -7.95 | 0.000109 | 0.000131 | 0.0000769 | 0.000405 |
| -7.70 | 0.000173 | 0.000207 | 0.000109 | 0.000321 |
| -7.45 | 0.000272 | 0.000344 | 0.000158 | 0.000222 |
| -7.20 | 0.000388 | 0.00056 | 0.000212 | 0.000158 |
| -6.95 | 0.000511 | 0.000836 | 0.000264 | 0.000136 |
| -6.70 | 0.00065 | 0.00112 | 0.000351 | 0.000141 |
| -6.45 | 0.000802 | 0.00138 | 0.000534 | 0.000166 |
| -6.20 | 0.000948 | 0.00161 | 0.000886 | 0.000226 |
| -5.95 | 0.00108 | 0.00178 | 0.00141 | 0.000326 |
| -5.70 | 0.00118 | 0.00184 | 0.00188 | 0.000447 |
| -5.45 | 0.00123 | 0.00176 | 0.00207 | 0.000557 |
| -5.20 | 0.0013 | 0.0016 | 0.00206 | 0.000649 |
| -4.95 | 0.00147 | 0.00146 | 0.0021 | 0.000742 |
| -4.70 | 0.00174 | 0.00142 | 0.00227 | 0.000846 |
| -4.45 | 0.00204 | 0.0015 | 0.00247 | 0.000995 |
| -4.20 | 0.00232 | 0.00167 | 0.00264 | 0.00125 |
| -3.95 | 0.00257 | 0.00185 | 0.00275 | 0.00163 |
| -3.70 | 0.00278 | 0.00202 | 0.00272 | 0.00209 |
| -3.45 | 0.00291 | 0.00222 | 0.00251 | 0.00252 |
| -3.20 | 0.00294 | 0.00242 | 0.0023 | 0.00277 |
| -2.95 | 0.00287 | 0.00253 | 0.00225 | 0.00277 |
| -2.70 | 0.00278 | 0.00253 | 0.00237 | 0.00258 |
| -2.45 | 0.00273 | 0.0025 | 0.00255 | 0.00238 |
| -2.20 | 0.00274 | 0.00254 | 0.00267 | 0.00225 |
| -1.95 | 0.00281 | 0.00265 | 0.00272 | 0.0022 |
| -1.70 | 0.0029 | 0.0028 | 0.00276 | 0.00224 |
| -1.45 | 0.00305 | 0.003 | 0.00285 | 0.0023 |
| -1.20 | 0.0033 | 0.00335 | 0.00295 | 0.00234 |
| -0.95 | 0.0037 | 0.00387 | 0.00308 | 0.00258 |
| -0.70 | 0.0042 | 0.00448 | 0.00332 | 0.00331 |
| -0.45 | 0.00468 | 0.00509 | 0.0038 | 0.00441 |
| -0.20 | 0.00509 | 0.0056 | 0.00454 | 0.00536 |
| +0.05 | 0.00545 | 0.00584 | 0.00539 | 0.00582 |
| +0.30 | 0.00587 | 0.00593 | 0.00608 | 0.00591 |
| +0.55 | 0.00652 | 0.00617 | 0.00639 | 0.00597 |
| +0.80 | 0.00764 | 0.00652 | 0.0064 | 0.00628 |
| +1.05 | 0.00927 | 0.00684 | 0.00638 | 0.00685 |
| +1.30 | 0.011 | 0.00718 | 0.00649 | 0.00739 |
| +1.55 | 0.0122 | 0.00769 | 0.00668 | 0.00781 |
| +1.80 | 0.0123 | 0.00836 | 0.00701 | 0.00842 |
| +2.05 | 0.0116 | 0.00907 | 0.00758 | 0.00954 |
| +2.30 | 0.0107 | 0.00986 | 0.00835 | 0.011 |
| +2.55 | 0.0101 | 0.0108 | 0.00911 | 0.0122 |
| +2.80 | 0.0098 | 0.0115 | 0.00978 | 0.013 |
| +3.05 | 0.00969 | 0.0116 | 0.0104 | 0.0129 |
| +3.30 | 0.00964 | 0.0109 | 0.0109 | 0.0123 |
| +3.55 | 0.00944 | 0.01 | 0.0111 | 0.0118 |
| +3.80 | 0.00901 | 0.00903 | 0.0111 | 0.0116 |
| +4.05 | 0.00846 | 0.00809 | 0.0109 | 0.0116 |
| +4.30 | 0.00796 | 0.00721 | 0.0106 | 0.0118 |
| +4.55 | 0.00761 | 0.00646 | 0.0102 | 0.0114 |
| +4.80 | 0.00734 | 0.00595 | 0.00942 | 0.0106 |
| +5.05 | 0.0071 | 0.00568 | 0.00835 | 0.0102 |
| +5.30 | 0.00689 | 0.00561 | 0.00737 | 0.0108 |
| +5.55 | 0.00675 | 0.0057 | 0.00669 | 0.0121 |
| +5.80 | 0.00665 | 0.00582 | 0.00625 | 0.013 |
| +6.05 | 0.00648 | 0.00593 | 0.00588 | 0.0126 |
| +6.30 | 0.0062 | 0.00598 | 0.00549 | 0.0112 |
| +6.55 | 0.00586 | 0.00599 | 0.00517 | 0.00947 |
| +6.80 | 0.00555 | 0.00599 | 0.00499 | 0.00786 |
| +7.05 | 0.00526 | 0.00602 | 0.00495 | 0.00636 |
| +7.30 | 0.005 | 0.00605 | 0.00501 | 0.00506 |
| +7.55 | 0.0048 | 0.00607 | 0.00517 | 0.00406 |
| +7.80 | 0.00465 | 0.00604 | 0.00536 | 0.00336 |
| +8.05 | 0.0045 |  |  | 0.00309 |

| Element | Phase | Fitted shift (eV) | The fit's uncertainty (eV) | Difference of image energies (eV) |
| --- | --- | --- | --- | --- |
| Zr | Ba12Zr2Ti2Si3Ge3Pb2O36 (F1) | +0.29 | 0.18 | 0.00 |
| Ba | BaSiO3 | +0.53 | 0.18 | 0.07 |
| Ba | BaTiO3 | +0.27 | 0.21 | 0.13 |

| Element | Phase | Reference | Up to five most prominent maxima, in eV (height in Mb) | Misfit to the reference (%) | Shift that aligns them (eV) |
| --- | --- | --- | --- | --- | --- |
| O | Ba12Zr2Ti2Si3Ge3Pb2O36 (F1) | Ba2ZrPbO6 | +0.7 (0.524), +3.2 (0.979), +7.0 (0.648), +10.8 (0.528) | 15.0 | shapes differ |
| O | Ba2ZrPbO6 | Ba2ZrPbO6 | -2.1 (0.442), +0.4 (0.664), +3.5 (0.965), +6.6 (0.726), +15.3 (0.563) | the reference |  |
| O | BaGeO3 | Ba2ZrPbO6 | -0.8 (0.707), +1.9 (0.938), +4.9 (1.24), +15.0 (0.502) | 32.5 | shapes differ |
| O | BaSiO3 | Ba2ZrPbO6 | +1.5 (0.704), +5.3 (1.23), +11.6 (0.419), +17.9 (0.526) | 29.1 | shapes differ |
| O | BaTiO3 | Ba2ZrPbO6 | -1.6 (0.542), +4.6 (0.796), +10.0 (1.19), +13.6 (0.728), +16.4 (0.557) | 45.3 | shapes differ |
| Si | Ba12Zr2Ti2Si3Ge3Pb2O36 (F1) | BaSiO3 | -3.6 (0.0253), +0.8 (0.305), +2.6 (0.326), +4.6 (0.246), +11.9 (0.19) | 26.6 | shapes differ |
| Si | BaSiO3 | BaSiO3 | +0.6 (0.519), +2.5 (0.347), +14.1 (0.189) | the reference |  |
| Ti | Ba12Zr2Ti2Si3Ge3Pb2O36 (F1) | BaTiO3 | -11.3 (0.0479), -1.8 (0.0465), +1.4 (0.0738) | 48.5 | shapes differ |
| Ti | BaTiO3 | BaTiO3 | -11.2 (0.0123), -7.3 (0.0102), +0.9 (0.108), +4.0 (0.0707) | the reference |  |
| Ge | Ba12Zr2Ti2Si3Ge3Pb2O36 (F1) | BaGeO3 | -1.7 (0.0223), +1.5 (0.147), +6.1 (0.0651), +12.7 (0.0733) | 27.4 | shapes differ |
| Ge | BaGeO3 | BaGeO3 | +0.5 (0.191), +2.4 (0.0816), +10.6 (0.0492), +13.4 (0.0594) | the reference |  |
| Zr | Ba12Zr2Ti2Si3Ge3Pb2O36 (F1) | Ba2ZrPbO6 | -10.5 (0.00165), -5.8 (0.00386), +2.0 (0.0237), +6.6 (0.0158) | 13.1 | +0.29 ± 0.18 |
| Zr | Ba2ZrPbO6 | Ba2ZrPbO6 | -10.3 (0.00401), -6.4 (0.00245), -1.9 (0.00506), +1.6 (0.0213) | the reference |  |
| Ba | Ba12Zr2Ti2Si3Ge3Pb2O36 (F1) | BaGeO3 | +1.7 (0.0124) | 17.3 | shapes differ |
| Ba | BaGeO3 | BaGeO3 | -5.7 (0.00184), +3.0 (0.0116) | the reference |  |
| Ba | BaSiO3 | BaGeO3 | -3.9 (0.00276), +3.6 (0.0111) | 8.1 | +0.53 ± 0.18 |
| Ba | BaTiO3 | BaGeO3 | -3.1 (0.0028), +2.9 (0.013), +5.9 (0.013) | 12.6 | +0.27 ± 0.21 |

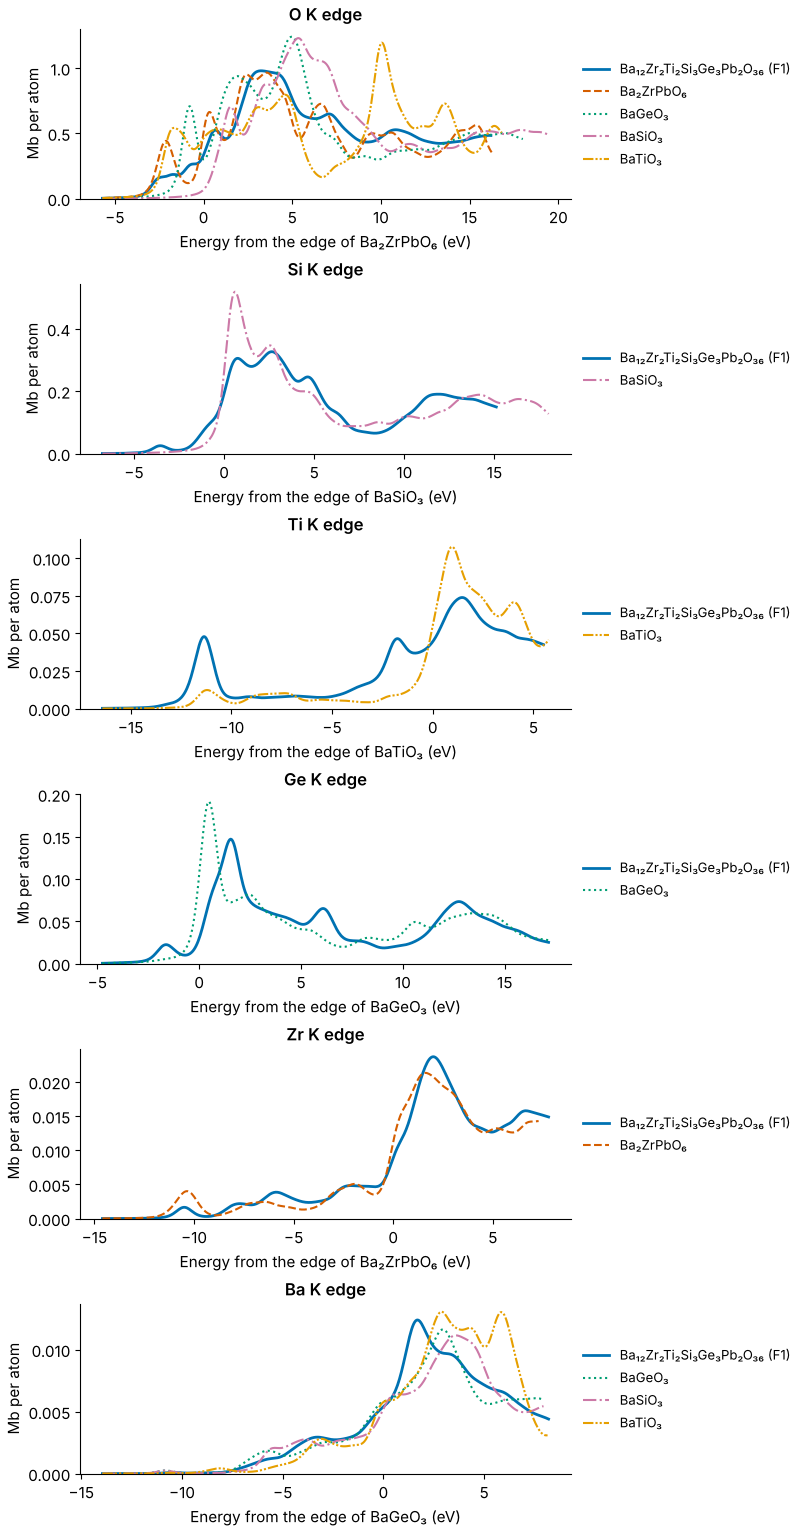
The K edges of a powder of Ba12Zr2Ti2Si3Ge3Pb2O36 (F1) and of its competing phases, with a whole core hole, in r²SCAN. Lines are broadened by a Gaussian of 0.7 eV and a Lorentzian of 0.4 eV. The hole's lifetime isn't included, and would blur a heavy element's edge much more.

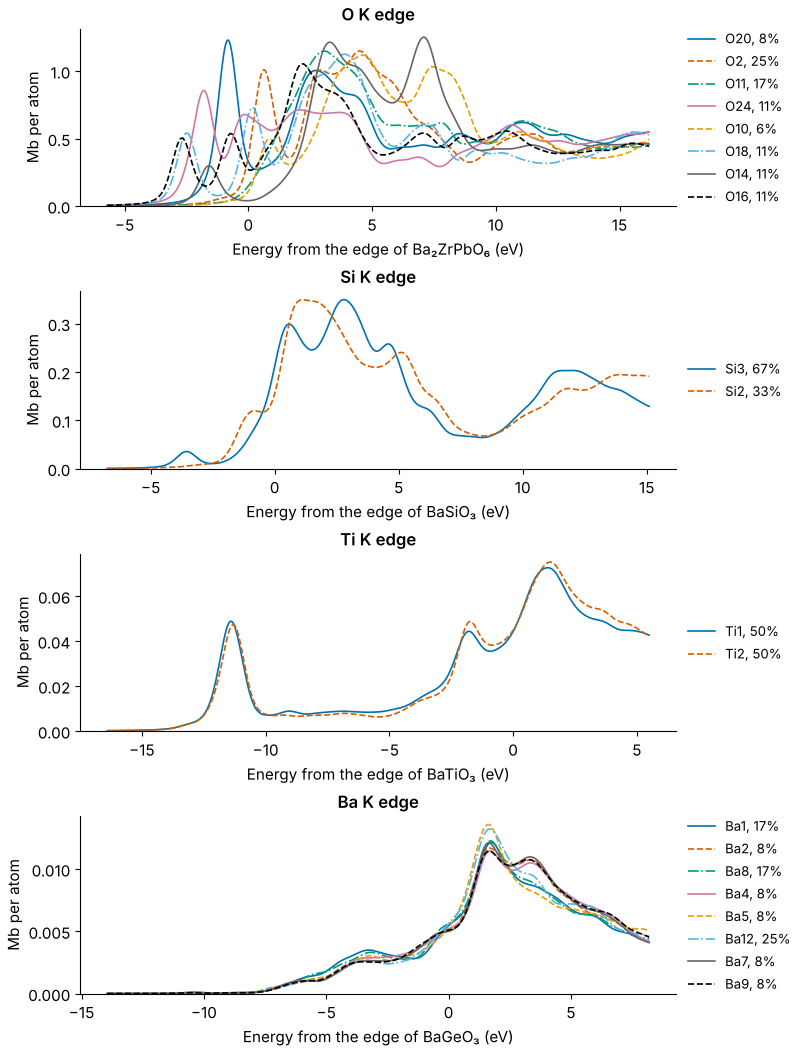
The K edges of single sites of Ba12Zr2Ti2Si3Ge3Pb2O36 (F1-1), each with the share of the element's atoms that it stands for.

### Wall times

Each is the whole time from the start to the converged result. Like runs can differ several times over from one machine to another.

```
VASP, r²SCAN, ground state, a hole in O2's 1s and its K edge, Ba12Zr2Ti2Si3Ge3Pb2O36 (F1-1), 60 atoms, 450 eV, 2×2×2 k-points, then 704 bands on 3×3×3: 16.1 min on 16 virtual CPU cores (AMD EPYC)
VASP, r²SCAN, ground state, a hole in O10's 1s and its K edge, Ba12Zr2Ti2Si3Ge3Pb2O36 (F1-1), 60 atoms, 450 eV, 2×2×2 k-points, then 704 bands on 3×3×3: 19.2 min on 16 virtual CPU cores (AMD EPYC)
VASP, r²SCAN, ground state, a hole in O11's 1s and its K edge, Ba12Zr2Ti2Si3Ge3Pb2O36 (F1-1), 60 atoms, 450 eV, 2×2×2 k-points, then 704 bands on 3×3×3: 28.2 min on 16 virtual CPU cores (Intel(R) Xeon(R) Processor @ 2.80GHz)
VASP, r²SCAN, ground state, a hole in O14's 1s and its K edge, Ba12Zr2Ti2Si3Ge3Pb2O36 (F1-1), 60 atoms, 450 eV, 2×2×2 k-points, then 704 bands on 3×3×3: 17.2 min on 16 virtual CPU cores (Intel(R) Xeon(R) Processor)
VASP, r²SCAN, ground state, a hole in O16's 1s and its K edge, Ba12Zr2Ti2Si3Ge3Pb2O36 (F1-1), 60 atoms, 450 eV, 2×2×2 k-points, then 704 bands on 3×3×3: 14.3 min on 16 virtual CPU cores (AMD EPYC)
VASP, r²SCAN, ground state, a hole in O18's 1s and its K edge, Ba12Zr2Ti2Si3Ge3Pb2O36 (F1-1), 60 atoms, 450 eV, 2×2×2 k-points, then 704 bands on 3×3×3: 21.5 min on 16 virtual CPU cores (AMD EPYC)
VASP, r²SCAN, ground state, a hole in O20's 1s and its K edge, Ba12Zr2Ti2Si3Ge3Pb2O36 (F1-1), 60 atoms, 450 eV, 2×2×2 k-points, then 704 bands on 3×3×3: 20.7 min on 16 virtual CPU cores (AMD EPYC)
VASP, r²SCAN, ground state, a hole in O24's 1s and its K edge, Ba12Zr2Ti2Si3Ge3Pb2O36 (F1-1), 60 atoms, 450 eV, 2×2×2 k-points, then 704 bands on 3×3×3: 22.4 min on 16 virtual CPU cores (AMD EPYC)
VASP, r²SCAN, ground state, a hole in Si2's 1s and its K edge, Ba12Zr2Ti2Si3Ge3Pb2O36 (F1-1), 60 atoms, 450 eV, 2×2×2 k-points, then 704 bands on 3×3×3: 18.0 min on 16 virtual CPU cores (Intel(R) Xeon(R) Processor)
VASP, r²SCAN, ground state, a hole in Si3's 1s and its K edge, Ba12Zr2Ti2Si3Ge3Pb2O36 (F1-1), 60 atoms, 450 eV, 2×2×2 k-points, then 704 bands on 3×3×3: 11.1 min on 16 virtual CPU cores (AMD EPYC)
VASP, r²SCAN, ground state, a hole in Ti1's 1s and its K edge, Ba12Zr2Ti2Si3Ge3Pb2O36 (F1-1), 60 atoms, 450 eV, 2×2×2 k-points, then 704 bands on 3×3×3: 26.5 min on 16 virtual CPU cores (AMD EPYC)
VASP, r²SCAN, ground state, a hole in Ti2's 1s and its K edge, Ba12Zr2Ti2Si3Ge3Pb2O36 (F1-1), 60 atoms, 450 eV, 2×2×2 k-points, then 704 bands on 3×3×3: 24.4 min on 16 virtual CPU cores (AMD EPYC)
VASP, r²SCAN, ground state, a hole in Ge1's 1s and its K edge, Ba12Zr2Ti2Si3Ge3Pb2O36 (F1-1), 60 atoms, 450 eV, 2×2×2 k-points, then 704 bands on 3×3×3: 22.1 min on 16 virtual CPU cores (AMD EPYC)
VASP, r²SCAN, ground state, a hole in Zr1's 1s and its K edge, Ba12Zr2Ti2Si3Ge3Pb2O36 (F1-1), 60 atoms, 450 eV, 2×2×2 k-points, then 704 bands on 3×3×3: 21.9 min on 16 virtual CPU cores (AMD EPYC)
VASP, r²SCAN, ground state, a hole in Ba1's 1s and its K edge, Ba12Zr2Ti2Si3Ge3Pb2O36 (F1-1), 60 atoms, 450 eV, 2×2×2 k-points, then 704 bands on 3×3×3: 33.2 min on 16 virtual CPU cores (AMD EPYC)
VASP, r²SCAN, ground state, a hole in Ba2's 1s and its K edge, Ba12Zr2Ti2Si3Ge3Pb2O36 (F1-1), 60 atoms, 450 eV, 2×2×2 k-points, then 704 bands on 3×3×3: 25.5 min on 16 virtual CPU cores (AMD EPYC)
VASP, r²SCAN, ground state, a hole in Ba4's 1s and its K edge, Ba12Zr2Ti2Si3Ge3Pb2O36 (F1-1), 60 atoms, 450 eV, 2×2×2 k-points, then 704 bands on 3×3×3: 36.0 min on 16 virtual CPU cores (AMD EPYC)
VASP, r²SCAN, ground state, a hole in Ba5's 1s and its K edge, Ba12Zr2Ti2Si3Ge3Pb2O36 (F1-1), 60 atoms, 450 eV, 2×2×2 k-points, then 704 bands on 3×3×3: 36.6 min on 16 virtual CPU cores (AMD EPYC)
VASP, r²SCAN, ground state, a hole in Ba7's 1s and its K edge, Ba12Zr2Ti2Si3Ge3Pb2O36 (F1-1), 60 atoms, 450 eV, 2×2×2 k-points, then 704 bands on 3×3×3: 21.8 min on 16 virtual CPU cores (AMD EPYC)
VASP, r²SCAN, ground state, a hole in Ba8's 1s and its K edge, Ba12Zr2Ti2Si3Ge3Pb2O36 (F1-1), 60 atoms, 450 eV, 2×2×2 k-points, then 704 bands on 3×3×3: 38.0 min on 16 virtual CPU cores (AMD EPYC)
VASP, r²SCAN, ground state, a hole in Ba9's 1s and its K edge, Ba12Zr2Ti2Si3Ge3Pb2O36 (F1-1), 60 atoms, 450 eV, 2×2×2 k-points, then 704 bands on 3×3×3: 26.1 min on 16 virtual CPU cores (AMD EPYC)
VASP, r²SCAN, ground state, a hole in Ba12's 1s and its K edge, Ba12Zr2Ti2Si3Ge3Pb2O36 (F1-1), 60 atoms, 450 eV, 2×2×2 k-points, then 704 bands on 3×3×3: 33.8 min on 16 virtual CPU cores (AMD EPYC)
VASP, r²SCAN, ground state, a hole in O2's 1s and its K edge, Ba2ZrPbO6, 40 atoms, 450 eV, 3×3×2 k-points, then 496 bands on 4×4×3: 15.6 min on 16 virtual CPU cores (AMD EPYC)
VASP, r²SCAN, ground state, a hole in O3's 1s and its K edge, Ba2ZrPbO6, 40 atoms, 450 eV, 3×3×2 k-points, then 496 bands on 4×4×3: 13.9 min on 16 virtual CPU cores (AMD EPYC)
VASP, r²SCAN, ground state, a hole in Zr1's 1s and its K edge, Ba2ZrPbO6, 40 atoms, 450 eV, 3×3×2 k-points, then 496 bands on 4×4×3: 33.8 min on 16 virtual CPU cores (AMD EPYC)
VASP, r²SCAN, ground state, a hole in O3's 1s and its K edge, BaGeO3, 90 atoms, 450 eV, 2×2×2 k-points, then 1200 bands on 3×3×3: 22.6 min on 60 virtual CPU cores (AMD EPYC)
VASP, r²SCAN, ground state, a hole in O4's 1s and its K edge, BaGeO3, 90 atoms, 450 eV, 2×2×2 k-points, then 1200 bands on 3×3×3: 34.2 min on 60 virtual CPU cores (AMD EPYC)
VASP, r²SCAN, ground state, a hole in Ge1's 1s and its K edge, BaGeO3, 90 atoms, 450 eV, 2×2×2 k-points, then 1200 bands on 3×3×3: 21.9 min on 60 virtual CPU cores (Intel(R) Xeon(R) Processor)
VASP, r²SCAN, ground state, a hole in Ba2's 1s and its K edge, BaGeO3, 90 atoms, 450 eV, 2×2×2 k-points, then 1200 bands on 3×3×3: 51.4 min on 60 virtual CPU cores (AMD EPYC)
VASP, r²SCAN, ground state, a hole in O2's 1s and its K edge, BaSiO3, 90 atoms, 450 eV, 2×2×2 k-points, then 1140 bands on 3×3×3: 30.6 min on 60 virtual CPU cores (AMD EPYC)
VASP, r²SCAN, ground state, a hole in O3's 1s and its K edge, BaSiO3, 90 atoms, 450 eV, 2×2×2 k-points, then 1140 bands on 3×3×3: 24.9 min on 60 virtual CPU cores (Intel(R) Xeon(R) Processor)
VASP, r²SCAN, ground state, a hole in Si1's 1s and its K edge, BaSiO3, 90 atoms, 450 eV, 2×2×2 k-points, then 1200 bands on 3×3×3: 30.0 min on 60 virtual CPU cores (AMD EPYC)
VASP, r²SCAN, ground state, a hole in Ba2's 1s and its K edge, BaSiO3, 90 atoms, 450 eV, 2×2×2 k-points, then 1140 bands on 3×3×3: 20.5 min on 60 virtual CPU cores (AMD EPYC)
VASP, r²SCAN, ground state, a hole in O1's 1s and its K edge, BaTiO3, 45 atoms, 450 eV, 2×2×2 k-points, then 512 bands on 3×3×3: 10.8 min on 16 virtual CPU cores (AMD EPYC)
VASP, r²SCAN, ground state, a hole in Ti1's 1s and its K edge, BaTiO3, 45 atoms, 450 eV, 2×2×2 k-points, then 512 bands on 3×3×3: 8.5 min on 16 virtual CPU cores (AMD EPYC)
VASP, r²SCAN, ground state, a hole in Ba1's 1s and its K edge, BaTiO3, 45 atoms, 450 eV, 2×2×2 k-points, then 512 bands on 3×3×3: 6.8 min on 16 virtual CPU cores (AMD EPYC)
```

Further known sources of error: the form of the fit or interpolation; forms, sites, paths or phases that the search missed.

## Band edges against the vacuum of Ba₁₂Zr₂Ti₂Si₃Ge₃Pb₂O₃₆, polymorph F1

### Set-up

The slabs are cut from polymorph F1, in its state F1-1, as DFT relaxed it. The slabs are those of the surface energies, with the same indices.

A crystal's levels have no zero of their own, so a slab ties them to the vacuum. A thin slab's own levels are moved by its faces and by confinement, so the crystal's edges are carried into it instead, by the potential at the cores of the atoms in its middle. The ionisation energy runs from the valence top to the vacuum, and the electron affinity from the conduction bottom. Both depend on the face, through its dipole.

### The crystal

In r²SCAN+rVV10 on a 3×3×3 mesh, VASP printed the potential at each atom's core, and the levels at the k-points of the two edges:

```
 average (electrostatic) potential at core
       1-117.2939       2-118.0443       3-117.1328       4-118.1864       5-117.5254
       6-117.8109       7-117.3504       8-117.4316       9-117.0100      10-118.1410
      11-116.8918      12-118.0388      13-117.9728      14-118.2451      15-117.6827
      16-117.7535      17-118.2162      18-117.9702      19-118.0362      20-117.3030
      21-118.1684      22-117.1425      23-117.7673      24-117.4349      25-117.7801
      26-117.3856      27-118.1560      28-117.1486      29-118.0145      30-117.2728
      31-118.1815      32-117.9884      33-117.7340      34-117.6963      35-117.9899
      36-118.1865      37 -85.7612      38 -85.8210      39 -85.7216      40-103.7081
      41-103.6258      42 -33.8163      43 -33.7841      44 -33.8228      45-108.3922
      46-108.3979      47 -85.6080      48 -85.5491      49 -85.5880      50 -85.5843
      51 -85.6600      52 -85.5982      53 -85.5730      54 -85.5884      55 -85.5203
      56 -85.6151      57 -85.6407      58 -85.5922      59 -55.5246      60 -55.5199

 k-point    14 :      -0.3333   -0.3333    0.3333
  band No.  band energies     occupation 
    233       4.1438      2.00000
    234       4.1839      2.00000
    235       4.3076      2.00000
    236       7.1013      0.00000
    237       7.1378      0.00000
    238       8.7996      0.00000

 k-point     1 :       0.0000    0.0000    0.0000
  band No.  band energies     occupation 
    233       4.1787      2.00000
    234       4.2038      2.00000
    235       4.2936      2.00000
    236       6.9957      0.00000
    237       7.2259      0.00000
    238       8.7633      0.00000
```

The highest filled level is 4.308 eV and the lowest empty one 6.996, on the crystal's own zero. The band structure of this state, which has more k-points and is given with its DFT results, found its top 0.000 eV above the mesh's, so at 4.308 eV, and a gap of 2.688.

### The (001) face

The slab has 120 atoms in 2 repeats of the crystal, and as cut is 17.9 Å thick. No thicker one was run in DFT.

This is VASP's electrostatic energy of an electron, averaged over planes, on the slab's own zero. Each pair is a height above the slab's middle in Å and the energy in eV.

```
−16.34 5.217; −15.84 5.217; −15.34 5.218; −14.84 5.218; −14.34 5.220; −13.84 5.221; −13.34 5.223; −12.84 5.225; −12.34 5.226; −11.84 5.228; −11.34 5.228; −10.84 5.221; −10.34 5.176; −9.84 4.914; −9.34 3.675; −8.84 0.153; −8.34 −2.045; −7.84 −5.718; −7.34 −11.023; −6.84 −5.373; −6.34 0.477; −5.84 −0.694; −5.34 −3.009; −4.84 −9.314; −4.34 −10.467; −3.84 −3.313; −3.34 −1.503; −2.84 −1.900; −2.34 −2.146; −1.84 −9.715; −1.34 −11.128; −0.84 −4.250; −0.34 −1.357; 0.16 −1.925; 0.66 −1.689; 1.16 −8.790; 1.66 −11.778; 2.16 −4.706; 2.66 −1.070; 3.16 −1.444; 3.66 −3.422; 4.16 −9.776; 4.66 −9.758; 5.16 −2.664; 5.66 −1.694; 6.16 −1.305; 6.66 −2.930; 7.16 −9.875; 7.66 −10.468; 8.16 −4.972; 8.66 −0.661; 9.16 4.484; 9.66 5.651; 10.16 5.866; 10.66 5.905; 11.16 5.910; 11.66 5.909; 12.16 5.907; 12.66 5.905; 13.16 5.904; 13.66 5.903; 14.16 5.902; 14.66 5.901; 15.16 5.900; 15.66 5.900; 16.16 5.899
```

The vacuum level, read 1.5 Å from the cell's edge, is 5.218 eV below the slab and 5.900 above it. It changes by 0.001 eV over the next 0.7 Å inward.

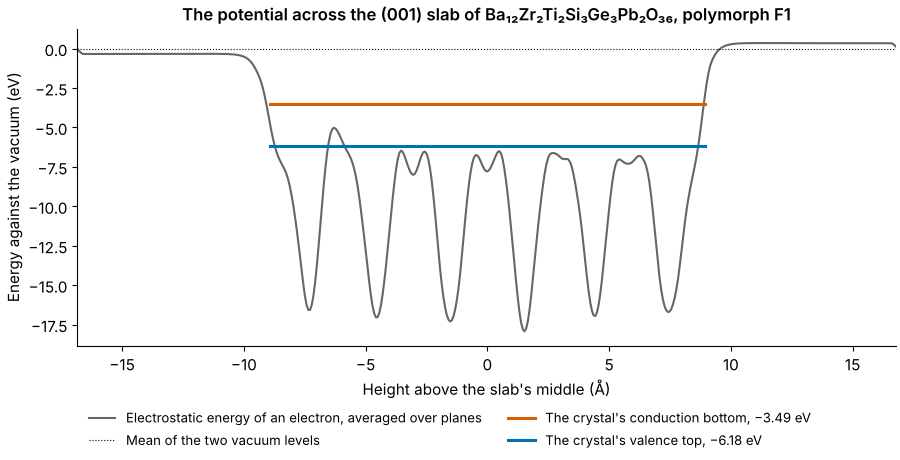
The potential across the (001) slab in r²SCAN+rVV10, with the crystal's band edges placed on it. The step at the cell's edge is the dipole correction.

VASP printed the potential at each atom's core, and the levels at the k-points of the slab's highest filled one and its lowest empty one:

```
 average (electrostatic) potential at core
       1-121.5226       2-121.5499       3-121.8636       4-121.2770       5-122.5992
       6-122.6930       7-121.5796       8-121.5259       9-121.8155      10-122.0262
      11-122.8537      12-122.7895      13-122.3113      14-123.1717      15-123.3031
      16-122.3145      17-122.1246      18-122.0718      19-123.1079      20-123.0300
      21-122.5147      22-122.6210      23-122.6817      24-123.2092      25-122.7380
      26-123.1324      27-122.4425      28-122.4683      29-122.6000      30-122.5636
      31-122.6526      32-122.7314      33-122.2981      34-122.2660      35-123.0885
      36-122.9154      37-123.1744      38-122.8863      39-122.7313      40-122.4047
      41-123.0888      42-123.0512      43-122.2039      44-122.0683      45-121.8822
      46-122.2650      47-123.1805      48-123.0306      49-123.0566      50-122.6171
      51-122.3709      52-122.0859      53-122.0976      54-122.1515      55-123.2114
      56-123.1218      57-122.6370      58-122.4240      59-122.8341      60-123.2154
      61-123.3887      62-123.3659      63-122.6916      64-122.7076      65-122.3071
      66-122.3703      67-122.7903      68-122.6440      69-121.9089      70-121.8096
      71-122.2952      72-122.5311      73 -90.0095      74 -90.1573      75 -90.6692
      76 -90.7384      77 -90.8261      78 -90.8394      79-108.6741      80-108.5312
      81-108.2909      82-108.1643      83 -38.1830      84 -38.8860      85 -38.7498
      86 -38.7992      87 -38.7740      88 -38.6700      89-112.6396      90-113.4480
      91-113.2738      92-113.5269      93 -90.4341      94 -90.8060      95 -90.2821
      96 -90.3909      97 -90.5874      98 -90.4295      99 -90.4398     100 -90.2840
     101 -90.4429     102 -90.5578     103 -90.5547     104 -90.5446     105 -90.6141
     106 -90.3776     107 -90.6644     108 -90.6178     109 -90.4811     110 -90.5912
     111 -90.4814     112 -90.4184     113 -90.6588     114 -90.7916     115 -90.6408
     116 -90.5882     117 -60.3961     118 -60.4499     119 -60.5913     120 -60.7469

 k-point     4 :       0.5000    0.5000    0.0000
  band No.  band energies     occupation 
    468      -0.4954      2.00000
    469      -0.3934      2.00000
    470      -0.2461      2.00000
    471       1.2947      0.00000
    472       1.6002      0.00000
    473       2.1838      0.00000
```

The potential at each atom's core, in eV, is compared with that at the same site of the crystal. The atoms marked as inner give the shift between the two zeros, and the others show how far the face's influence reaches.

| Atom | Height (Å) | In the slab | In the crystal | Shift | Inner |
| --- | --- | --- | --- | --- | --- |
| Ba 93 | −8.77 | −90.434 | −85.584 | −4.850 |  |
| O 4 | −8.74 | −121.277 | −117.432 | −3.845 |  |
| O 3 | −8.72 | −121.864 | −117.780 | −4.084 |  |
| O 2 | −8.53 | −121.550 | −117.990 | −3.560 |  |
| O 1 | −8.16 | −121.523 | −118.216 | −3.306 |  |
| Ba 94 | −7.66 | −90.806 | −85.520 | −5.286 |  |
| O 5 | −7.52 | −122.599 | −118.156 | −4.443 |  |
| Ge 83 | −7.46 | −38.183 | −33.823 | −4.360 |  |
| Zr 89 | −7.46 | −112.640 | −108.398 | −4.242 |  |
| O 6 | −7.38 | −122.693 | −118.141 | −4.552 |  |
| Ba 95 | −7.34 | −90.282 | −85.588 | −4.694 |  |
| Si 74 | −7.32 | −90.157 | −85.821 | −4.336 |  |
| Ba 96 | −7.31 | −90.391 | −85.615 | −4.776 |  |
| O 8 | −7.21 | −121.526 | −117.010 | −4.516 |  |
| O 10 | −7.20 | −122.026 | −117.273 | −4.753 |  |
| Si 73 | −7.13 | −90.010 | −85.722 | −4.288 |  |
| O 7 | −7.09 | −121.580 | −117.149 | −4.431 |  |
| O 9 | −6.65 | −121.816 | −116.892 | −4.924 |  |
| O 11 | −6.15 | −122.854 | −118.039 | −4.815 |  |
| O 13 | −5.96 | −122.311 | −118.044 | −4.267 |  |
| O 12 | −5.91 | −122.790 | −118.014 | −4.775 |  |
| O 14 | −5.82 | −123.172 | −118.036 | −5.136 |  |
| O 15 | −5.50 | −123.303 | −117.294 | −6.009 |  |
| O 16 | −5.46 | −122.314 | −117.303 | −5.011 |  |
| O 17 | −4.77 | −122.125 | −117.133 | −4.992 |  |
| Ge 84 | −4.76 | −38.886 | −33.816 | −5.070 |  |
| O 18 | −4.74 | −122.072 | −117.142 | −4.929 |  |
| Ba 97 | −4.64 | −90.587 | −85.608 | −4.979 |  |
| Zr 90 | −4.58 | −113.448 | −108.392 | −5.056 |  |
| Ge 85 | −4.57 | −38.750 | −33.784 | −4.966 |  |
| Ba 99 | −4.53 | −90.440 | −85.573 | −4.867 |  |
| O 19 | −4.52 | −123.108 | −118.186 | −4.921 |  |
| Ba 100 | −4.52 | −90.284 | −85.549 | −4.735 |  |
| Ba 98 | −4.50 | −90.430 | −85.588 | −4.841 |  |
| O 20 | −4.44 | −123.030 | −118.168 | −4.862 |  |
| Si 75 | −4.00 | −90.669 | −85.761 | −4.908 |  |
| O 21 | −3.25 | −122.515 | −117.811 | −4.704 | yes |
| O 22 | −3.22 | −122.621 | −117.767 | −4.854 | yes |
| O 23 | −3.13 | −122.682 | −117.988 | −4.693 | yes |
| O 24 | −3.08 | −123.209 | −118.245 | −4.964 | yes |
| O 25 | −3.05 | −122.738 | −117.973 | −4.765 | yes |
| O 26 | −2.97 | −123.132 | −118.181 | −4.951 | yes |
| O 27 | −2.70 | −122.442 | −117.525 | −4.917 | yes |
| O 28 | −2.66 | −122.468 | −117.435 | −5.033 | yes |
| O 29 | −1.86 | −122.600 | −117.683 | −4.917 | yes |
| O 30 | −1.84 | −122.564 | −117.696 | −4.867 | yes |
| Ba 101 | −1.57 | −90.443 | −85.592 | −4.851 | yes |
| Ti 79 | −1.55 | −108.674 | −103.708 | −4.966 | yes |
| Pb 117 | −1.53 | −60.396 | −55.520 | −4.876 | yes |
| Pb 118 | −1.53 | −60.450 | −55.525 | −4.925 | yes |
| Ti 80 | −1.52 | −108.531 | −103.626 | −4.905 | yes |
| Ba 102 | −1.49 | −90.558 | −85.641 | −4.917 | yes |
| Ba 103 | −1.49 | −90.555 | −85.660 | −4.895 | yes |
| Ba 104 | −1.47 | −90.545 | −85.598 | −4.946 | yes |
| O 31 | −1.21 | −122.653 | −117.734 | −4.919 | yes |
| O 32 | −1.19 | −122.731 | −117.754 | −4.978 | yes |
| O 33 | −0.39 | −122.298 | −117.386 | −4.913 | yes |
| O 34 | −0.38 | −122.266 | −117.350 | −4.916 | yes |
| O 35 | −0.09 | −123.088 | −118.186 | −4.902 | yes |
| O 36 | −0.01 | −122.915 | −117.970 | −4.945 | yes |
| O 37 | 0.01 | −123.174 | −118.216 | −4.958 | yes |
| O 38 | 0.06 | −122.886 | −117.990 | −4.896 | yes |
| O 39 | 0.18 | −122.731 | −117.780 | −4.951 | yes |
| O 40 | 0.30 | −122.405 | −117.432 | −4.973 | yes |
| Si 76 | 0.95 | −90.738 | −85.722 | −5.017 | yes |
| O 41 | 1.43 | −123.089 | −118.156 | −4.933 | yes |
| Zr 91 | 1.44 | −113.274 | −108.398 | −4.876 | yes |
| Ba 105 | 1.49 | −90.614 | −85.584 | −5.030 | yes |
| Ba 106 | 1.49 | −90.378 | −85.520 | −4.857 | yes |
| O 42 | 1.49 | −123.051 | −118.141 | −4.910 | yes |
| Ba 107 | 1.57 | −90.664 | −85.588 | −5.076 | yes |
| Ge 86 | 1.58 | −38.799 | −33.823 | −4.976 | yes |
| Ba 108 | 1.58 | −90.618 | −85.615 | −5.003 | yes |
| O 43 | 1.66 | −122.204 | −117.149 | −5.055 | yes |
| O 44 | 1.67 | −122.068 | −117.010 | −5.058 | yes |
| Si 77 | 1.67 | −90.826 | −85.821 | −5.005 | yes |
| O 45 | 2.36 | −121.882 | −116.892 | −4.990 | yes |
| O 46 | 2.44 | −122.265 | −117.273 | −4.992 | yes |
| O 47 | 2.87 | −123.180 | −118.039 | −5.142 | yes |
| O 48 | 2.94 | −123.031 | −118.014 | −5.016 | yes |
| O 49 | 2.96 | −123.057 | −118.044 | −5.012 | yes |
| O 50 | 2.99 | −122.617 | −118.036 | −4.581 | yes |
| O 52 | 3.32 | −122.086 | −117.303 | −4.783 |  |
| O 51 | 3.44 | −122.371 | −117.294 | −5.077 |  |
| Ba 109 | 4.19 | −90.481 | −85.608 | −4.873 |  |
| Ba 110 | 4.21 | −90.591 | −85.588 | −5.003 |  |
| O 53 | 4.27 | −122.098 | −117.133 | −4.965 |  |
| Ge 87 | 4.28 | −38.774 | −33.816 | −4.958 |  |
| O 54 | 4.35 | −122.151 | −117.142 | −5.009 |  |
| Ge 88 | 4.36 | −38.670 | −33.784 | −4.886 |  |
| Ba 111 | 4.41 | −90.481 | −85.573 | −4.908 |  |
| O 55 | 4.41 | −123.211 | −118.186 | −5.025 |  |
| Zr 92 | 4.45 | −113.527 | −108.392 | −5.135 |  |
| Ba 112 | 4.47 | −90.418 | −85.549 | −4.869 |  |
| O 56 | 4.50 | −123.122 | −118.168 | −4.953 |  |
| Si 78 | 5.05 | −90.839 | −85.761 | −5.078 |  |
| O 59 | 5.64 | −122.834 | −117.988 | −4.846 |  |
| O 58 | 5.69 | −122.424 | −117.767 | −4.657 |  |
| O 57 | 5.72 | −122.637 | −117.811 | −4.826 |  |
| O 60 | 5.73 | −123.215 | −118.245 | −4.970 |  |
| O 64 | 6.00 | −122.708 | −117.435 | −5.273 |  |
| O 61 | 6.13 | −123.389 | −117.973 | −5.416 |  |
| O 63 | 6.30 | −122.692 | −117.525 | −5.166 |  |
| O 62 | 6.35 | −123.366 | −118.181 | −5.184 |  |
| O 65 | 7.12 | −122.307 | −117.683 | −4.624 |  |
| O 66 | 7.16 | −122.370 | −117.696 | −4.674 |  |
| Ti 81 | 7.17 | −108.291 | −103.708 | −4.583 |  |
| Ba 113 | 7.36 | −90.659 | −85.592 | −5.067 |  |
| Pb 119 | 7.41 | −60.591 | −55.520 | −5.071 |  |
| Pb 120 | 7.43 | −60.747 | −55.525 | −5.222 |  |
| Ba 115 | 7.49 | −90.641 | −85.660 | −4.981 |  |
| Ba 114 | 7.54 | −90.792 | −85.641 | −5.151 |  |
| Ba 116 | 7.55 | −90.588 | −85.598 | −4.990 |  |
| Ti 82 | 7.58 | −108.164 | −103.626 | −4.538 |  |
| O 67 | 7.82 | −122.790 | −117.734 | −5.056 |  |
| O 68 | 7.88 | −122.644 | −117.754 | −4.891 |  |
| O 70 | 8.54 | −121.810 | −117.350 | −4.459 |  |
| O 71 | 8.54 | −122.295 | −118.186 | −4.109 |  |
| O 69 | 8.55 | −121.909 | −117.386 | −4.523 |  |
| O 72 | 8.64 | −122.531 | −117.970 | −4.561 |  |

The 46 inner atoms' mean shift is −4.931 eV, with a scatter of 0.092 about a slope that, if it went on, would drop 0.18 eV from the middle to a side.

So the crystal's valence top lies at 4.308 + (−4.931) = −0.623 eV on the slab's zero. The ionisation energy is 5.559 − (−0.623) = 6.182 eV, as the mean of 5.84 below and 6.52 above. The electron affinity is that less the gap, 6.182 − 2.688 = 3.494 eV.

At each point of the relaxation the driver returned the mean vacuum level and the held cores' mean potential, in eV.

| Point | Vacuum | Cores | Difference |
| --- | --- | --- | --- |
| 1 | 5.550 | −110.339 | 115.889 |
| 2 | 5.559 | −110.361 | 115.920 |

For both energies the error in eV is 0.092 for the inner cores' scatter, 0.182 for the field inside, 0.031 for the last step of the relaxation and 0.006 for the mesh, which combine as √(0.092² + 0.182² + 0.031² + 0.006²) = 0.206, with the mesh's taken from (100). The slab's highest filled level lies 0.38 eV above the crystal's valence top. Within the atoms' spheres it is 96% O p, with 95% on the 30% of the atoms that lie within 2.5 Å of the outermost. The slab's lowest empty level lies 0.77 eV below the crystal's conduction bottom. Within the atoms' spheres it is 48% O p, 27% Pb s and 8% Ti d, with 86% on the 30% of the atoms that lie within 2.5 Å of the outermost.

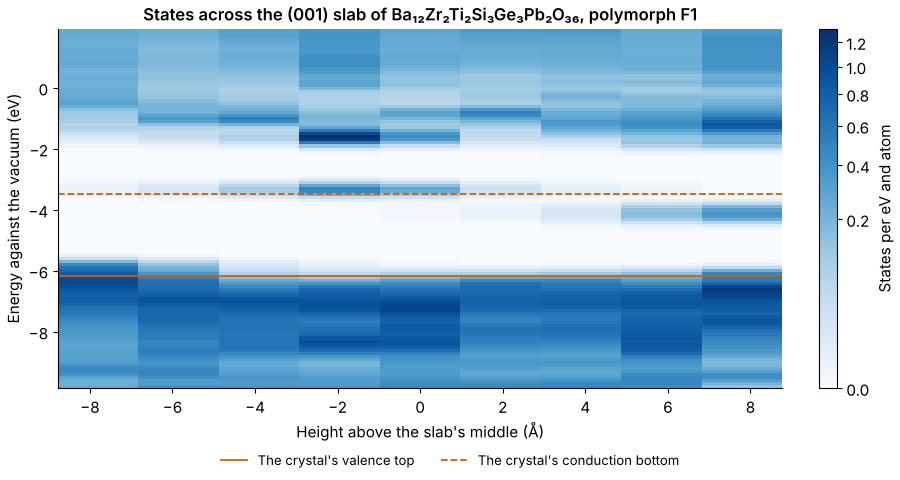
The density of states in slices across the (001) slab in r²SCAN+rVV10, counting only what lies within the atoms' spheres, with each atom shared between its two nearest slices. It comes from a 2×2×1 mesh with each level broadened by a Gaussian of 0.1 eV, so edges are blurred and a wide band can show false dips. The colour scale is stretched at its low end, so that faint states show.

These are the states per eV and atom near the edges, by slices of height in Å. Energies are in eV from the crystal's valence top.

| Energy | −8.8 to −6.8 | −6.8 to −4.9 | −4.9 to −2.9 | −2.9 to −1.0 | −1.0 to 1.0 | 1.0 to 2.9 | 2.9 to 4.9 | 4.9 to 6.8 | 6.8 to 8.8 |
| --- | --- | --- | --- | --- | --- | --- | --- | --- | --- |
| −2.42 | 0.306 | 0.546 | 0.566 | 0.680 | 0.670 | 0.383 | 0.369 | 0.815 | 0.370 |
| −2.22 | 0.297 | 0.487 | 0.618 | 0.924 | 0.917 | 0.480 | 0.449 | 0.874 | 0.435 |
| −2.02 | 0.340 | 0.545 | 0.614 | 0.869 | 0.860 | 0.547 | 0.574 | 0.862 | 0.522 |
| −1.82 | 0.367 | 0.576 | 0.610 | 0.656 | 0.801 | 0.625 | 0.643 | 0.824 | 0.619 |
| −1.62 | 0.399 | 0.633 | 0.638 | 0.604 | 0.836 | 0.581 | 0.651 | 0.810 | 0.798 |
| −1.42 | 0.481 | 0.727 | 0.623 | 0.577 | 0.788 | 0.494 | 0.575 | 0.766 | 0.899 |
| −1.22 | 0.592 | 0.727 | 0.711 | 0.763 | 0.971 | 0.614 | 0.613 | 0.711 | 0.763 |
| −1.02 | 0.631 | 0.767 | 0.825 | 0.937 | 1.063 | 0.735 | 0.764 | 0.849 | 0.842 |
| −0.82 | 0.820 | 0.915 | 0.944 | 0.930 | 0.970 | 0.763 | 0.800 | 0.892 | 0.889 |
| −0.62 | 0.798 | 0.833 | 0.773 | 0.828 | 0.762 | 0.740 | 0.762 | 0.842 | 1.083 |
| −0.42 | 0.905 | 0.687 | 0.557 | 0.733 | 0.612 | 0.690 | 0.652 | 0.669 | 1.185 |
| −0.22 | 1.002 | 0.668 | 0.359 | 0.385 | 0.435 | 0.645 | 0.558 | 0.424 | 0.751 |
| −0.02 | 0.999 | 0.528 | 0.154 | 0.112 | 0.177 | 0.239 | 0.267 | 0.240 | 0.566 |
| 0.18 | 0.690 | 0.249 | 0.036 | 0.018 | 0.020 | 0.023 | 0.032 | 0.057 | 0.223 |
| 0.38 | 0.469 | 0.133 | 0.011 | 0.002 | 0.000 | 0.000 | 0.000 | 0.001 | 0.004 |
| 0.58 | 0.032 | 0.009 | 0.000 | 0.000 | 0.000 | 0.000 | 0.000 | 0.000 | 0.000 |
| 0.78 | 0.000 | 0.000 | 0.000 | 0.000 | 0.000 | 0.000 | 0.000 | 0.000 | 0.000 |
| 0.98 | 0.000 | 0.000 | 0.000 | 0.000 | 0.000 | 0.000 | 0.000 | 0.000 | 0.000 |
| 1.38 | 0.000 | 0.000 | 0.000 | 0.000 | 0.000 | 0.000 | 0.000 | 0.000 | 0.000 |
| 1.58 | 0.000 | 0.000 | 0.000 | 0.000 | 0.000 | 0.000 | 0.000 | 0.000 | 0.000 |
| 1.78 | 0.000 | 0.000 | 0.000 | 0.000 | 0.000 | 0.000 | 0.003 | 0.029 | 0.066 |
| 1.98 | 0.000 | 0.000 | 0.000 | 0.000 | 0.000 | 0.002 | 0.016 | 0.152 | 0.355 |
| 2.18 | 0.000 | 0.000 | 0.000 | 0.000 | 0.000 | 0.002 | 0.014 | 0.141 | 0.333 |
| 2.38 | 0.000 | 0.000 | 0.000 | 0.000 | 0.000 | 0.000 | 0.002 | 0.021 | 0.052 |
| 2.58 | 0.000 | 0.001 | 0.009 | 0.040 | 0.022 | 0.002 | 0.000 | 0.000 | 0.000 |
| 2.78 | 0.002 | 0.015 | 0.097 | 0.463 | 0.252 | 0.026 | 0.004 | 0.001 | 0.000 |
| 2.98 | 0.001 | 0.008 | 0.055 | 0.276 | 0.148 | 0.015 | 0.002 | 0.000 | 0.000 |
| 3.18 | 0.000 | 0.000 | 0.002 | 0.009 | 0.005 | 0.000 | 0.000 | 0.000 | 0.000 |
| 3.38 | 0.000 | 0.000 | 0.000 | 0.000 | 0.000 | 0.000 | 0.000 | 0.000 | 0.000 |
| 3.58 | 0.000 | 0.000 | 0.000 | 0.000 | 0.000 | 0.000 | 0.000 | 0.000 | 0.000 |
| 3.78 | 0.000 | 0.000 | 0.000 | 0.000 | 0.000 | 0.000 | 0.000 | 0.000 | 0.000 |
| 3.98 | 0.000 | 0.000 | 0.000 | 0.000 | 0.000 | 0.000 | 0.000 | 0.000 | 0.000 |
| 4.18 | 0.000 | 0.000 | 0.000 | 0.011 | 0.003 | 0.000 | 0.002 | 0.016 | 0.027 |
| 4.38 | 0.002 | 0.010 | 0.034 | 0.575 | 0.177 | 0.016 | 0.018 | 0.134 | 0.220 |
| 4.58 | 0.015 | 0.041 | 0.085 | 1.322 | 0.447 | 0.044 | 0.086 | 0.139 | 0.218 |
| 4.78 | 0.064 | 0.051 | 0.052 | 0.553 | 0.211 | 0.053 | 0.211 | 0.292 | 0.564 |
| 4.98 | 0.069 | 0.151 | 0.208 | 0.167 | 0.108 | 0.128 | 0.350 | 0.436 | 0.873 |
| 5.18 | 0.111 | 0.377 | 0.532 | 0.195 | 0.197 | 0.299 | 0.296 | 0.360 | 0.611 |

### The (100) face

The slab has 60 atoms in 1 repeat of the crystal, and as cut is 9.5 Å thick. No thicker one was run in DFT.

This is VASP's electrostatic energy of an electron, averaged over planes, on the slab's own zero. Each pair is a height above the slab's middle in Å and the energy in eV.

```
−12.16 3.974; −11.66 3.974; −11.16 3.974; −10.66 3.974; −10.16 3.973; −9.66 3.973; −9.16 3.973; −8.66 3.972; −8.16 3.971; −7.66 3.970; −7.16 3.966; −6.66 3.949; −6.16 3.853; −5.66 3.293; −5.16 0.797; −4.66 −5.456; −4.16 −6.052; −3.66 −4.921; −3.16 −5.426; −2.66 −7.181; −2.16 −8.825; −1.66 −4.231; −1.16 −2.748; −0.66 −4.504; −0.16 −9.897; 0.34 −8.850; 0.84 −4.525; 1.34 −4.640; 1.84 −5.602; 2.34 −10.676; 2.84 −7.345; 3.34 −3.868; 3.84 −2.000; 4.34 −2.873; 4.84 −0.585; 5.34 2.292; 5.84 3.313; 6.34 3.523; 6.84 3.561; 7.34 3.569; 7.84 3.572; 8.34 3.573; 8.84 3.574; 9.34 3.575; 9.84 3.576; 10.34 3.576; 10.84 3.577; 11.34 3.577; 11.84 3.577; 12.34 3.577
```

The vacuum level, read 1.5 Å from the cell's edge, is 3.974 eV below the slab and 3.577 above it. It changes by 0.001 eV over the next 0.7 Å inward.

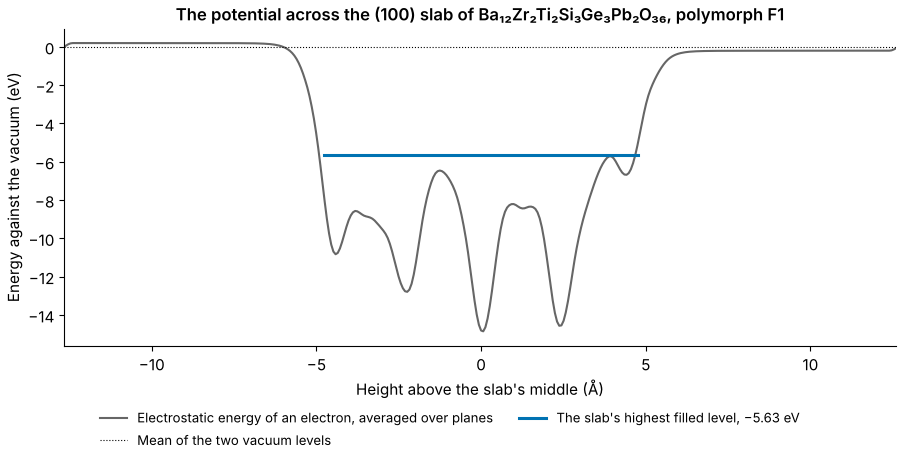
The potential across the (100) slab in r²SCAN+rVV10, with the slab's own highest filled level. The step at the cell's edge is the dipole correction.

VASP printed the potential at each atom's core, and the levels at the k-points of the slab's highest filled one and its lowest empty one:

```
 average (electrostatic) potential at core
       1-123.2247       2-123.6675       3-123.4559       4-123.7106       5-123.3861
       6-123.3168       7-123.8280       8-123.6356       9-124.1831      10-124.2731
      11-124.1625      12-123.8395      13-124.4087      14-124.6534      15-123.3791
      16-123.7786      17-124.3954      18-123.7697      19-124.2413      20-124.1600
      21-124.1246      22-124.0608      23-124.6105      24-123.6822      25-123.6951
      26-124.3109      27-124.9363      28-124.4184      29-124.6403      30-124.4440
      31-123.9817      32-124.5208      33-123.8771      34-123.2228      35-123.4574
      36-123.8945      37 -91.6021      38 -92.0913      39 -92.2286      40-108.9430
      41-110.8022      42 -39.8541      43 -39.5736      44 -40.1852      45-113.8640
      46-114.7013      47 -92.0108      48 -92.2457      49 -92.2127      50 -91.6365
      51 -91.4717      52 -92.1647      53 -92.1740      54 -91.9186      55 -92.2676
      56 -92.3220      57 -92.5570      58 -93.0885      59 -61.7807      60 -62.2317

 k-point     3 :       0.0000    0.5000    0.0000
  band No.  band energies     occupation 
    233      -1.9407      2.00000
    234      -1.8685      1.85523
    235      -1.8547      1.58107
    236      -1.8141      0.27041
    237       0.8050      0.00000
    238       1.3144      0.00000

 k-point     1 :       0.0000    0.0000    0.0000
  band No.  band energies     occupation 
    233      -1.9209      1.99992
    234      -1.8795      1.95202
    235      -1.8672      1.83766
    236      -1.8213      0.44444
    237       0.8101      0.00000
    238       1.3174      0.00000
```

The potential at each atom's core, in eV, is compared with that at the same site of the crystal. The atoms marked as inner give the shift between the two zeros, and the others show how far the face's influence reaches.

| Atom | Height (Å) | In the slab | In the crystal | Shift | Inner |
| --- | --- | --- | --- | --- | --- |
| Ba 48 | −4.69 | −92.246 | −85.573 | −6.673 |  |
| O 1 | −4.65 | −123.225 | −117.683 | −5.542 |  |
| O 4 | −4.62 | −123.711 | −118.044 | −5.666 |  |
| Ba 47 | −4.48 | −92.011 | −85.588 | −6.423 |  |
| O 3 | −4.45 | −123.456 | −117.386 | −6.070 |  |
| O 5 | −4.44 | −123.386 | −117.970 | −5.416 |  |
| O 2 | −4.39 | −123.668 | −118.245 | −5.422 |  |
| O 6 | −4.27 | −123.317 | −117.133 | −6.184 |  |
| Ti 40 | −3.68 | −108.943 | −103.626 | −5.317 |  |
| Si 37 | −3.51 | −91.602 | −85.761 | −5.841 |  |
| Zr 45 | −3.48 | −113.864 | −108.398 | −5.466 |  |
| O 8 | −2.89 | −123.636 | −117.350 | −6.285 |  |
| Ba 49 | −2.86 | −92.213 | −85.549 | −6.664 |  |
| O 7 | −2.80 | −123.828 | −117.142 | −6.686 |  |
| O 10 | −2.42 | −124.273 | −118.036 | −6.237 |  |
| Ba 51 | −2.33 | −91.472 | −85.598 | −5.873 |  |
| O 11 | −2.32 | −124.162 | −117.990 | −6.173 |  |
| O 12 | −2.27 | −123.840 | −117.767 | −6.072 |  |
| O 9 | −2.26 | −124.183 | −118.181 | −6.002 |  |
| O 13 | −2.20 | −124.409 | −117.696 | −6.712 |  |
| Ba 50 | −2.07 | −91.636 | −85.615 | −6.021 |  |
| O 14 | −2.03 | −124.653 | −118.141 | −6.512 |  |
| O 15 | −1.87 | −123.379 | −116.892 | −6.487 |  |
| Ge 42 | −1.27 | −39.854 | −33.784 | −6.070 | yes |
| Pb 59 | −1.13 | −61.781 | −55.520 | −6.261 | yes |
| Si 38 | −0.99 | −92.091 | −85.821 | −6.270 | yes |
| O 16 | −0.27 | −123.779 | −117.303 | −6.476 | yes |
| O 17 | −0.18 | −124.395 | −118.168 | −6.227 | yes |
| O 18 | −0.10 | −123.770 | −117.432 | −6.338 | yes |
| Ba 52 | −0.07 | −92.165 | −85.660 | −6.505 | yes |
| Ba 53 | 0.02 | −92.174 | −85.608 | −6.566 | yes |
| O 19 | 0.02 | −124.241 | −117.734 | −6.507 | yes |
| O 20 | 0.10 | −124.160 | −118.039 | −6.121 | yes |
| O 21 | 0.14 | −124.125 | −117.988 | −6.136 | yes |
| Ba 54 | 0.16 | −91.919 | −85.520 | −6.398 | yes |
| O 22 | 0.17 | −124.061 | −117.435 | −6.626 | yes |
| O 23 | 0.19 | −124.611 | −118.186 | −6.424 | yes |
| O 24 | 0.47 | −123.682 | −117.010 | −6.672 | yes |
| Zr 46 | 1.24 | −114.701 | −108.392 | −6.309 | yes |
| Ti 41 | 1.26 | −110.802 | −103.708 | −7.094 | yes |
| Si 39 | 1.29 | −92.229 | −85.722 | −6.507 | yes |
| O 25 | 2.01 | −123.695 | −117.149 | −6.546 |  |
| O 26 | 2.24 | −124.311 | −117.973 | −6.338 |  |
| O 27 | 2.29 | −124.936 | −117.525 | −7.411 |  |
| O 28 | 2.30 | −124.418 | −118.014 | −6.404 |  |
| O 29 | 2.37 | −124.640 | −118.216 | −6.424 |  |
| Ba 55 | 2.43 | −92.268 | −85.584 | −6.683 |  |
| Ba 57 | 2.45 | −92.557 | −85.592 | −6.965 |  |
| O 32 | 2.46 | −124.521 | −118.186 | −6.334 |  |
| O 30 | 2.53 | −124.444 | −117.754 | −6.691 |  |
| O 31 | 2.67 | −123.982 | −117.780 | −6.202 |  |
| Ba 56 | 2.72 | −92.322 | −85.588 | −6.734 |  |
| Ge 44 | 3.41 | −40.185 | −33.816 | −6.369 |  |
| O 33 | 3.41 | −123.877 | −117.294 | −6.583 |  |
| Ge 43 | 3.60 | −39.574 | −33.823 | −5.751 |  |
| Pb 60 | 3.62 | −62.232 | −55.525 | −6.707 |  |
| O 34 | 4.47 | −123.223 | −117.273 | −5.950 |  |
| O 35 | 4.48 | −123.457 | −118.156 | −5.301 |  |
| O 36 | 4.59 | −123.894 | −117.811 | −6.084 |  |
| Ba 58 | 4.71 | −93.088 | −85.641 | −7.448 |  |

The 18 inner atoms' mean shift is −6.417 eV, with a scatter of 0.195 about a slope that, if it went on, would drop 0.90 eV from the middle to a side.

No band edges are taken from this face, since its two sides differ, and its middle holds a field of about 0.2 V/Å, in a slab 10 Å thick. Its own highest filled level lies 5.83 and 5.43 eV under the vacuum below and above.

### The hybrid's correction

A semilocal functional usually puts a crystal's filled levels too high and its gap too narrow. The effect of the hybrid HSE06 is found on a thin slab of 60 atoms cut on (001) and relaxed in PET-MAD, and on the crystal. Each is run in both functionals at one geometry, cutoff (500 eV) and mesh, so that those errors cancel. The slab gives the move of the valence top against the vacuum, and the crystal the change of the gap.

The thin slab in r²SCAN+rVV10, with its cycles, its levels at the two edges and its planar average:

```
       N       E                     dE             d eps       ncg     rms          rms(c)
DAV:   1    -0.956029660913E+03   -0.95603E+03   -0.15931E+01   885   0.168E+01    0.498E+00
DAV:   2    -0.955968203701E+03    0.61457E-01   -0.14437E+00  1095   0.571E+00    0.453E+00
DAV:   3    -0.955871373804E+03    0.96830E-01   -0.20237E-01  1125   0.229E+00    0.337E+00
DAV:   4    -0.955818346922E+03    0.53027E-01   -0.17819E-01  1050   0.131E+00    0.148E+00
DAV:   5    -0.955814488118E+03    0.38588E-02   -0.59765E-02  1110   0.765E-01    0.604E-01
DAV:   6    -0.955809513533E+03    0.49746E-02   -0.22557E-02  1050   0.623E-01    0.303E-01
DAV:   7    -0.955809182228E+03    0.33131E-03   -0.31854E-03  1080   0.230E-01    0.212E-01
DAV:   8    -0.955809209682E+03   -0.27454E-04   -0.13197E-03  1110   0.194E-01    0.797E-02
DAV:   9    -0.955809418213E+03   -0.20853E-03   -0.53588E-04  1110   0.862E-02    0.508E-02
DAV:  10    -0.955809552983E+03   -0.13477E-03   -0.18194E-04   915   0.624E-02    0.433E-02
DAV:  11    -0.955809724046E+03   -0.17106E-03   -0.10599E-04   690   0.471E-02    0.328E-02
DAV:  12    -0.955810368271E+03   -0.64423E-03   -0.57538E-04   885   0.729E-02    0.279E-02
DAV:  13    -0.955810504494E+03   -0.13622E-03   -0.16734E-04   855   0.450E-02    0.184E-02
DAV:  14    -0.955810742632E+03   -0.23814E-03   -0.10380E-04   660   0.347E-02    0.166E-02
DAV:  15    -0.955811043372E+03   -0.30074E-03   -0.20131E-04   810   0.389E-02    0.138E-02
DAV:  16    -0.955811204173E+03   -0.16080E-03   -0.37079E-05   570   0.310E-02    0.801E-03
DAV:  17    -0.955811231250E+03   -0.27077E-04   -0.51504E-05   615   0.258E-02    0.598E-03
DAV:  18    -0.955811302943E+03   -0.71693E-04   -0.23652E-05   555   0.232E-02    0.518E-03
DAV:  19    -0.955811277605E+03    0.25338E-04   -0.17070E-05   525   0.220E-02    0.471E-03
DAV:  20    -0.955811344659E+03   -0.67054E-04   -0.31897E-05   585   0.230E-02    0.283E-03
DAV:  21    -0.955811379874E+03   -0.35215E-04   -0.10044E-05   525   0.185E-02    0.231E-03
DAV:  22    -0.955811461392E+03   -0.81518E-04   -0.72888E-06   525   0.160E-02    0.217E-03
DAV:  23    -0.955811516295E+03   -0.54903E-04   -0.54834E-06   510   0.138E-02    0.156E-03
DAV:  24    -0.955811591037E+03   -0.74742E-04   -0.47373E-06   465   0.129E-02    0.127E-03
DAV:  25    -0.955811595198E+03   -0.41609E-05   -0.36656E-06   525   0.112E-02
   1 F= -.95581160E+03 E0= -.95581160E+03  d E =-.494692-114

 k-point     1 :       0.0000    0.0000    0.0000
  band No.  band energies     occupation 
    233      -2.2682      2.00000
    234      -2.0717      2.00000
    235      -1.9948      2.00000
    236      -0.8269      0.00000
    237      -0.5413      0.00000
    238       1.7727      0.00000

−11.87 3.854; −11.37 3.854; −10.87 3.855; −10.37 3.855; −9.87 3.855; −9.37 3.855; −8.87 3.855; −8.37 3.855; −7.87 3.855; −7.37 3.854; −6.87 3.852; −6.37 3.842; −5.87 3.793; −5.37 3.516; −4.87 1.964; −4.37 −2.276; −3.87 −4.844; −3.37 −9.935; −2.87 −12.504; −2.37 −4.710; −1.87 −1.578; −1.37 −3.665; −0.87 −6.269; −0.37 −12.272; 0.13 −9.830; 0.63 −4.646; 1.13 −3.575; 1.63 −3.472; 2.13 −5.880; 2.63 −12.169; 3.13 −11.747; 3.63 −6.188; 4.13 −1.893; 4.63 2.658; 5.13 3.636; 5.63 3.817; 6.13 3.852; 6.63 3.860; 7.13 3.861; 7.63 3.862; 8.13 3.862; 8.63 3.861; 9.13 3.861; 9.63 3.861; 10.13 3.861; 10.63 3.861; 11.13 3.861; 11.63 3.861
```

The crystal in r²SCAN+rVV10:

```
       N       E                     dE             d eps       ncg     rms          rms(c)
DAV:   1    -0.968186881582E+03   -0.96819E+03   -0.15569E+01   885   0.164E+01    0.493E+00
DAV:   2    -0.968042557993E+03    0.14432E+00   -0.12136E+00  1095   0.696E+00    0.345E+00
DAV:   3    -0.967993991232E+03    0.48567E-01   -0.25575E-01  1155   0.282E+00    0.195E+00
DAV:   4    -0.967984862588E+03    0.91286E-02   -0.89401E-02  1065   0.129E+00    0.606E-01
DAV:   5    -0.967982192165E+03    0.26704E-02   -0.43163E-02  1080   0.976E-01    0.357E-01
DAV:   6    -0.967981184131E+03    0.10080E-02   -0.60301E-03   990   0.346E-01    0.157E-01
DAV:   7    -0.967981286036E+03   -0.10191E-03   -0.15127E-03  1110   0.144E-01    0.688E-02
DAV:   8    -0.967981320464E+03   -0.34428E-04   -0.18083E-04   900   0.651E-02    0.251E-02
DAV:   9    -0.967981305796E+03    0.14668E-04   -0.11889E-05   525   0.333E-02
   1 F= -.96798131E+03 E0= -.96798131E+03  d E =-.117739E-25

 k-point     1 :       0.0000    0.0000    0.0000
  band No.  band energies     occupation 
    233       4.1877      2.00000
    234       4.2126      2.00000
    235       4.3017      2.00000
    236       7.0027      0.00000
    237       7.2336      0.00000
    238       8.7737      0.00000
```

The thin slab in HSE06, with its cycles, its levels at the two edges and its planar average:

```
       N       E                     dE             d eps       ncg     rms          rms(c)
DAV:   1    -0.542249661388E+03   -0.54225E+03   -0.28492E+01   960   0.361E+01    0.868E+00
DAV:   2    -0.542291490934E+03   -0.41830E-01   -0.28878E+00  1140   0.915E+00    0.724E+00
DAV:   3    -0.542091577103E+03    0.19991E+00   -0.48390E-01  1080   0.497E+00    0.523E+00
DAV:   4    -0.542020128043E+03    0.71449E-01   -0.28257E-01   960   0.337E+00    0.231E+00
DAV:   5    -0.542029616717E+03   -0.94887E-02   -0.13809E-01  1110   0.194E+00    0.857E-01
DAV:   6    -0.542020251818E+03    0.93649E-02   -0.71205E-02  1110   0.162E+00    0.565E-01
DAV:   7    -0.542017301447E+03    0.29504E-02   -0.20850E-02   990   0.754E-01    0.336E-01
DAV:   8    -0.542017234512E+03    0.66935E-04   -0.10269E-02  1110   0.496E-01    0.231E-01
DAV:   9    -0.542017604098E+03   -0.36959E-03   -0.43318E-03  1080   0.509E-01    0.140E-01
DAV:  10    -0.542017406522E+03    0.19758E-03   -0.59488E-04  1080   0.149E-01    0.835E-02
DAV:  11    -0.542017341237E+03    0.65285E-04   -0.50130E-04  1110   0.131E-01    0.244E-02
DAV:  12    -0.542017422003E+03   -0.80767E-04   -0.67303E-05   990   0.450E-02    0.160E-02
DAV:  13    -0.542017522925E+03   -0.10092E-03   -0.18527E-05   690   0.175E-02    0.867E-03
DAV:  14    -0.542017576782E+03   -0.53857E-04   -0.71222E-06   570   0.182E-02    0.552E-03
DAV:  15    -0.542017638669E+03   -0.61888E-04   -0.92203E-06   630   0.164E-02    0.612E-03
DAV:  16    -0.542017673650E+03   -0.34980E-04   -0.73204E-06   600   0.145E-02    0.328E-03
DAV:  17    -0.542017720927E+03   -0.47277E-04   -0.12933E-05   690   0.142E-02    0.673E-03
DAV:  18    -0.542017753636E+03   -0.32709E-04   -0.38497E-06   570   0.132E-02    0.268E-03
DAV:  19    -0.542017772991E+03   -0.19355E-04   -0.39671E-06   570   0.836E-03    0.182E-03
DAV:  20    -0.542017785987E+03   -0.12995E-04   -0.19299E-06   540   0.934E-03    0.172E-03
DAV:  21    -0.542017792679E+03   -0.66921E-05   -0.13142E-06   540   0.589E-03    0.923E-04
DAV:  22    -0.542017795049E+03   -0.23703E-05   -0.87439E-07   540   0.576E-03
   1 F= -.54201780E+03 E0= -.54201780E+03  d E =-.578287-104

 k-point     1 :       0.0000    0.0000    0.0000
  band No.  band energies     occupation 
    233      -3.0147      2.00000
    234      -2.8097      2.00000
    235      -2.7250      2.00000
    236      -0.5648      0.00000
    237      -0.2370      0.00000
    238       2.1830      0.00000

−11.87 3.877; −11.37 3.877; −10.87 3.877; −10.37 3.877; −9.87 3.876; −9.37 3.876; −8.87 3.876; −8.37 3.876; −7.87 3.876; −7.37 3.875; −6.87 3.873; −6.37 3.863; −5.87 3.814; −5.37 3.541; −4.87 1.998; −4.37 −2.234; −3.87 −4.782; −3.37 −9.858; −2.87 −12.438; −2.37 −4.646; −1.87 −1.529; −1.37 −3.628; −0.87 −6.232; −0.37 −12.248; 0.13 −9.800; 0.63 −4.620; 1.13 −3.559; 1.63 −3.465; 2.13 −5.868; 2.63 −12.139; 3.13 −11.732; 3.63 −6.214; 4.13 −1.938; 4.63 2.608; 5.13 3.582; 5.63 3.762; 6.13 3.797; 6.63 3.804; 7.13 3.806; 7.63 3.806; 8.13 3.806; 8.63 3.807; 9.13 3.807; 9.63 3.807; 10.13 3.807; 10.63 3.807; 11.13 3.807; 11.63 3.807
```

The crystal in HSE06:

```
       N       E                     dE             d eps       ncg     rms          rms(c)
DAV:   1    -0.550902091061E+03   -0.55090E+03   -0.28436E+01   900   0.342E+01    0.873E+00
DAV:   2    -0.550872558846E+03    0.29532E-01   -0.23985E+00  1080   0.853E+00    0.722E+00
DAV:   3    -0.550665194856E+03    0.20736E+00   -0.59192E-01  1080   0.578E+00    0.480E+00
DAV:   4    -0.550628809920E+03    0.36385E-01   -0.16634E-01  1080   0.238E+00    0.287E+00
DAV:   5    -0.550631332057E+03   -0.25221E-02   -0.13864E-01   960   0.226E+00    0.892E-01
DAV:   6    -0.550625563660E+03    0.57684E-02   -0.11877E-01  1080   0.211E+00    0.809E-01
DAV:   7    -0.550622541464E+03    0.30222E-02   -0.30155E-02  1080   0.723E-01    0.634E-01
DAV:   8    -0.550616114024E+03    0.64274E-02   -0.72747E-03  1080   0.470E-01    0.327E-01
DAV:   9    -0.550617227979E+03   -0.11140E-02   -0.14809E-02  1080   0.503E-01    0.215E-01
DAV:  10    -0.550617965100E+03   -0.73712E-03   -0.53174E-03  1020   0.400E-01    0.253E-01
DAV:  11    -0.550617746105E+03    0.21900E-03   -0.80925E-04  1080   0.111E-01    0.243E-01
DAV:  12    -0.550617213208E+03    0.53290E-03   -0.26048E-04  1080   0.670E-02    0.187E-01
DAV:  13    -0.550616622219E+03    0.59099E-03   -0.21591E-03  1020   0.209E-01    0.354E-02
DAV:  14    -0.550616983252E+03   -0.36103E-03   -0.11321E-03  1080   0.106E-01    0.889E-02
DAV:  15    -0.550616933475E+03    0.49778E-04   -0.56706E-05  1020   0.233E-02    0.830E-02
DAV:  16    -0.550616796478E+03    0.13700E-03   -0.20230E-04  1080   0.635E-02    0.284E-02
DAV:  17    -0.550616818050E+03   -0.21572E-04   -0.13653E-04   960   0.385E-02    0.838E-03
DAV:  18    -0.550616826016E+03   -0.79656E-05   -0.81684E-06   780   0.129E-02    0.117E-02
DAV:  19    -0.550616824785E+03    0.12304E-05   -0.27256E-06   540   0.812E-03
   1 F= -.55061682E+03 E0= -.55061682E+03  d E =-.873213E-30

 k-point     1 :       0.0000    0.0000    0.0000
  band No.  band energies     occupation 
    233       3.4010      2.00000
    234       3.4350      2.00000
    235       3.5370      2.00000
    236       7.2789      0.00000
    237       7.5445      0.00000
    238       9.2973      0.00000
```

| eV | r²SCAN+rVV10 | HSE06 |
| --- | --- | --- |
| Slab (1×1×1): vacuum level | 3.858 | 3.842 |
| Slab: highest filled level | −1.995 | −2.725 |
| Slab: their difference | 5.853 | 6.567 |
| Crystal (1×1×1): highest filled level | 4.302 | 3.537 |
| Crystal: lowest empty level | 7.003 | 7.279 |
| Crystal: gap on that mesh | 2.701 | 3.742 |

HSE06 changes the ionisation energy by 6.567 − 5.853 = +0.714 eV, and the gap by +1.041 eV, to 3.73. The electron affinity therefore changes by −0.327 eV. These changes are applied to every face, which assumes that the thin slab's levels respond as the crystal's do. As a test, the thin slab's own gap goes from 1.168 to 2.160 eV, a change that differs from the crystal's by 0.049 eV. That is taken as the error of the shift, though it tests the gap and not the valence top alone.

### The alignment

| Face | Ionisation energy, r²SCAN+rVV10 (eV) | Electron affinity (eV) | Ionisation energy, shifted by HSE06 (eV) | Electron affinity (eV) |
| --- | --- | --- | --- | --- |
| (001) | 6.18 | 3.49 | 6.90 | 3.17 |

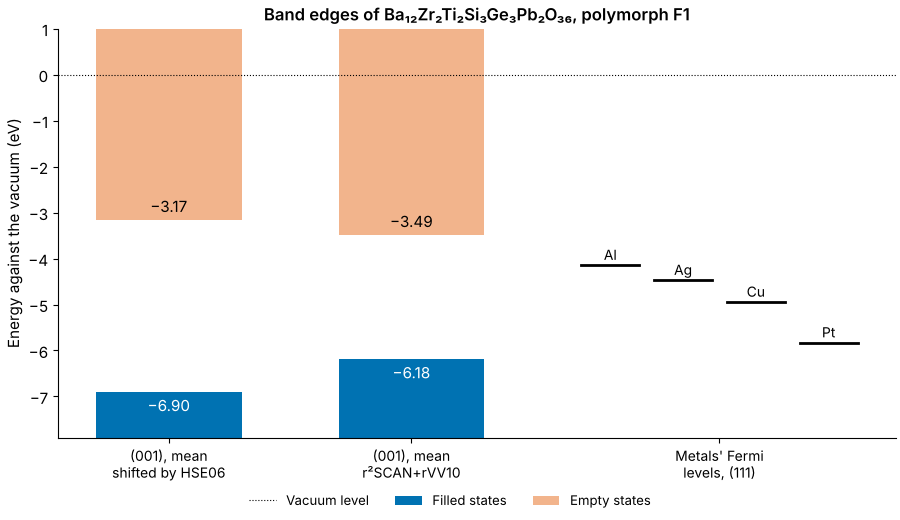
The band edges against the vacuum, face by face, beside the Fermi levels of metals as calculated in r²SCAN+rVV10. A mean is that of a slab's two unlike sides.

In r²SCAN+rVV10 the (001) slab has a filled level 0.38 eV above the valence top, with 95% of it on the outer 30% of the atoms and an empty level 0.77 eV below the conduction bottom, with 86% of it on the outer 30% of the atoms.

By the Schottky–Mott rule a metal of work function Φ has a barrier of Φ less the affinity for electrons, and of the ionisation energy less Φ for holes. A negative barrier means that carriers spill in. Real interfaces have states of their own, which draw the barriers toward a common value. The metals' work functions come from (111) slabs, calculated in r²SCAN+rVV10 by the same method. For each, the Fermi level and the planar average were:

```
Al, 9 layers, 20×20×1 mesh

 E-fermi :   4.0038     XC(G=0):  -7.6679     alpha+bet : -9.9940

−14.64 8.146; −13.14 8.146; −11.64 8.032; −10.14 3.371; −8.64 −3.695; −7.14 −11.490; −5.64 3.044; −4.14 −6.661; −2.64 −9.401; −1.14 3.188; 0.36 −9.142; 1.86 −6.858; 3.36 3.047; 4.86 −11.383; 6.36 −4.547; 7.86 2.814; 9.36 −13.411; 10.86 7.278; 12.36 8.130; 13.86 8.147; 15.36 8.145
```

So Al has 8.146 − (4.004) = 4.14 eV.

```
Ag, 9 layers, 20×20×1 mesh

 E-fermi :   3.0705     XC(G=0):  -8.9833     alpha+bet : -6.3007

−15.12 7.538; −13.62 7.537; −12.12 7.489; −10.62 5.384; −9.12 −10.134; −7.62 −4.396; −6.12 2.654; −4.62 −13.264; −3.12 0.235; −1.62 −0.237; −0.12 −13.071; 1.38 2.918; 2.88 −5.026; 4.38 −9.917; 5.88 3.656; 7.38 −9.875; 8.88 −4.741; 10.38 3.585; 11.88 7.450; 13.38 7.536; 14.88 7.538
```

So Ag has 7.538 − (3.070) = 4.47 eV.

```
Cu, 10 layers, 22×22×1 mesh

 E-fermi :   1.7365     XC(G=0):  -9.4817     alpha+bet : -7.3724

−14.81 6.679; −13.31 6.674; −11.81 6.627; −10.31 4.255; −8.81 −5.879; −7.31 −8.695; −5.81 −1.137; −4.31 0.255; −2.81 −7.567; −1.31 −7.301; 0.19 0.661; 1.69 −1.623; 3.19 −9.003; 4.69 −5.147; 6.19 1.355; 7.69 −3.765; 9.19 −9.046; 10.69 5.743; 12.19 6.656; 13.69 6.675; 15.19 6.680
```

So Cu has 6.679 − (1.736) = 4.94 eV.

```
Pt, 9 layers, 20×20×1 mesh

 E-fermi :   4.3449     XC(G=0): -10.1580     alpha+bet : -9.2344

−14.69 10.172; −13.19 10.170; −11.69 10.127; −10.19 6.765; −8.69 −10.223; −7.19 −10.721; −5.69 3.965; −4.19 −12.144; −2.69 −10.215; −1.19 3.995; 0.31 −12.902; 1.81 −9.117; 3.31 3.831; 4.81 −13.684; 6.31 −8.427; 7.81 4.113; 9.31 −14.334; 10.81 9.616; 12.31 10.164; 13.81 10.171; 15.31 10.172
```

So Pt has 10.172 − (4.345) = 5.83 eV.

The barriers are those on (001), as the mean of its two sides, in the HSE06-shifted levels, whose ionisation energy is 6.90 eV and affinity 3.17 eV.

| Metal | Φ on (111) (eV) | Barrier for electrons (eV) | Barrier for holes (eV) |
| --- | --- | --- | --- |
| Al | 4.14 | 0.98 | 2.75 |
| Ag | 4.47 | 1.30 | 2.43 |
| Cu | 4.94 | 1.78 | 1.95 |
| Pt | 5.83 | 2.66 | 1.07 |

### Wall times

VASP, r²SCAN+rVV10: the crystal of 60 atoms on a 3×3×3 mesh took 48 minutes on a machine with 16 CPU cores. VASP, HSE06 and r²SCAN+rVV10 together: the crystal of 60 atoms on a 1×1×1 mesh took 9 minutes on a machine with 60 CPU cores. VASP, HSE06 and r²SCAN+rVV10 together: the thin slab of 60 atoms on a 1×1×1 mesh took 30 minutes on half of a machine with 60 CPU cores.

### Result

On (001), the lowest of the faces that give band edges in DFT, the ionisation energy is 6.90 ± 0.21 eV and the electron affinity 3.17 ± 0.21 eV in the HSE06-shifted levels, with a gap of 3.73 eV. These are the means of its two unlike sides. The error in eV is 0.092 for the inner cores' scatter, 0.182 for the field inside, 0.031 for the last step of the relaxation, 0.006 for the mesh and 0.049 for the hybrid's shift, which combine as √(0.092² + 0.182² + 0.031² + 0.006² + 0.049²) = 0.212, and leaves out the functional's own. In r²SCAN+rVV10 they are 6.18 and 3.49 eV, which shows how much the functional matters.

By the Schottky–Mott rule, which ignores the interface's own states, the barrier for electrons from Al is 0.98 eV, and that for holes from Pt is 1.07 eV. Water's redox levels weren't simulated, so nothing is claimed about splitting it.

### Limits

The faces are clean and in vacuum. Water, adsorbates or another termination add dipoles, which would move these levels. Spin–orbit coupling is left out, and would move an edge that lies on a heavy element. (100) gives no band edges, since its two sides differ, and its middle holds a field of about 0.2 V/Å, in a slab 10 Å thick.

## Adsorption of small molecules on Ba₁₂Zr₂Ti₂Si₃Ge₃Pb₂O₃₆, polymorph F1

### Set-up

The slabs are cut from polymorph F1, in its state F1-1, as DFT relaxed it. Its indices are those of the surface energies.

The adsorption energy is E = E_both − E_slab − E_molecule, which is negative where the molecule binds. It bears on how the crystal takes to air, and on its use as a sensor or a catalyst.

The face is (100), on its best cut. It is the upper side of the (100) slab, whose other side differs and isn't searched. It is in a slab of 60 atoms whose surface cell is 10.15 by 10.26 Å at 60.7°, with one molecule in it. The sites are searched in PET-MAD, an open machine-learned potential trained on r²SCAN, with the D3 dispersion correction added. In each try the molecule is turned at random, lowered at a random place until it touches, and relaxed together with 22 of the slab's atoms. Those over 4 Å under the top are held. Water is also started split, as OH and H. A molecule counts as split if its own bonds have changed. After each try the molecule is taken away and the face relaxed again. If that lies over 0.05 eV under the clean face, the molecule has also set off a change of the face, and E_slab is the changed face's energy. A try doesn't count if it gains over 6 eV, if it only swaps an H with the slab, or if the molecule or a piece of it ends over 4.5 Å from the slab.

### The search

PET-MAD returned −462.8936 eV for the clean slab, and the following for the molecules alone.

| Molecule | Energy (eV) | Bonds (Å) |
| --- | --- | --- |
| H₂O | −15.3019 | O–H 0.96, O–H 0.96 |
| CO₂ | −24.7570 | C–O 1.16, C–O 1.16 |
| CO | −16.0395 | O–C 1.13 |
| NH₃ | −20.7768 | N–H 1.01, N–H 1.01, N–H 1.01 |

#### H₂O

The contacts are the shortest distance from each of the molecule's elements to the slab, and name the molecule's atom first. The height is its mean above the face's outermost atom.

| Started | Ended | Energy (eV) | E_slab (eV) | Adsorption energy (eV) | Its bonds (Å) | Closest contacts (Å) | Height (Å) | Face's largest move (Å) | Counts |
| --- | --- | --- | --- | --- | --- | --- | --- | --- | --- |
| split | split | −480.5535 | −462.8936 | −2.358 | O–H 0.96 | H–O 0.96, O–Pb 2.52 | 0.50 | 0.38 | yes |
| whole | split | −480.5534 | −462.8936 | −2.358 | O–H 0.96 | H–O 0.96, O–Pb 2.52 | 0.51 | 0.42 | yes |
| whole | split | −480.5530 | −462.8936 | −2.358 | O–H 0.96 | H–O 0.96, O–Pb 2.51 | 0.51 | 0.39 | yes |
| whole | split | −480.5529 | −462.8936 | −2.357 | O–H 0.96 | H–O 0.96, O–Pb 2.51 | 0.50 | 0.36 | yes |
| split | split | −480.5528 | −462.8936 | −2.357 | O–H 0.96 | H–O 0.96, O–Pb 2.51 | 0.51 | 0.35 | yes |
| split | split | −480.5524 | −462.8936 | −2.357 | O–H 0.96 | H–O 0.96, O–Pb 2.52 | 0.51 | 0.36 | yes |
| split | split | −479.9037 | −462.8936 | −1.708 | O–H 0.98 | H–O 0.96, O–Ge 1.80 | 0.40 | 0.81 | yes |
| whole | split | −479.8259 | −462.8936 | −1.630 | O–H 0.96 | H–O 0.96, O–Pb 2.55 | 0.19 | 0.38 | yes |
| split | split | −479.6745 | −462.8936 | −1.479 | O–H 1.02 | H–O 0.96, O–Ge 1.77 | 0.09 | 1.00 | yes |
| whole | whole | −479.5769 | −462.8936 | −1.381 | O–H 0.97, O–H 1.03 | H–O 1.54, O–O 2.55 | 0.43 | 0.42 | yes |
| split | whole | −479.5110 | −462.8936 | −1.315 | O–H 0.97, O–H 1.03 | H–O 1.58, O–O 2.56 | 0.53 | 0.32 | yes |
| split | split | −479.3452 | −462.8936 | −1.150 | O–H 0.96 | H–O 1.00, O–Ba 2.59 | 0.29 | 0.96 | yes |
| split | split | −479.3124 | −462.8936 | −1.117 | O–H 0.96 | H–O 0.99, O–Pb 2.37 | 0.19 | 0.34 | yes |
| split | split | −479.3116 | −462.8936 | −1.116 | O–H 0.96 | H–O 1.00, O–Pb 2.37 | 0.23 | 0.33 | yes |
| whole | whole | −479.2077 | −462.8936 | −1.012 | O–H 0.96, O–H 1.04 | H–O 1.47, O–O 2.49 | 0.49 | 0.18 | yes |
| whole | whole | −479.2076 | −462.8936 | −1.012 | O–H 0.96, O–H 1.05 | H–O 1.44, O–O 2.48 | 0.49 | 0.23 | yes |
| whole | whole | −479.1618 | −462.8936 | −0.966 | O–H 0.96, O–H 1.04 | H–O 1.47, O–O 2.46 | 1.95 | 0.14 | yes |
| whole | whole | −479.1261 | −462.8936 | −0.931 | O–H 0.95, O–H 1.03 | H–O 1.47, O–O 2.45 | 1.59 | 0.12 | yes |
| split | whole | −479.0934 | −462.8936 | −0.898 | O–H 0.96, O–H 1.02 | H–O 1.57, O–O 2.53 | 1.94 | 0.10 | yes |
| whole | whole | −479.0933 | −462.8936 | −0.898 | O–H 0.96, O–H 1.02 | H–O 1.57, O–O 2.53 | 1.95 | 0.10 | yes |
| whole | whole | −478.9997 | −462.8936 | −0.804 | O–H 0.96, O–H 1.01 | H–O 1.59, O–O 2.54 | 2.13 | 0.10 | yes |
| whole | whole | −478.9632 | −462.8936 | −0.768 | O–H 0.96, O–H 1.00 | H–O 1.59, O–O 2.53 | 0.55 | 0.49 | yes |
| whole | whole | −478.9607 | −462.8936 | −0.765 | O–H 0.96, O–H 1.01 | H–O 1.58, O–O 2.52 | 0.54 | 0.46 | yes |
| split | split | −479.0828 | −463.2293 | −0.552 | O–H 0.96 | H–O 0.97, O–Ge 1.86 | −0.16 | 1.65 | yes |
| whole | whole | −478.6393 | −462.8936 | −0.444 | O–H 0.96, O–H 0.96 | O–Ba 2.93, H–Pb 3.40 | 2.37 | 0.07 | yes |
| split | whole | −478.5951 | −462.8936 | −0.400 | O–H 0.96, O–H 0.96 | O–Ba 2.95, H–Pb 3.16 | 2.45 | 0.12 | yes |
| split | split | −476.4217 | −463.2292 | 2.109 | O–H 0.96 | H–Pb 1.77, O–Pb 2.34 | 0.62 | 1.81 | yes, though still falling |
| split | split | −473.6329 | −462.8936 | 4.563 | O–H 0.99 | O–Pb 2.13, H–Pb 2.64 | 0.91 | 0.34 | yes, though still falling |

#### CO₂

| Started | Ended | Energy (eV) | E_slab (eV) | Adsorption energy (eV) | Its bonds (Å) | Closest contacts (Å) | Height (Å) | Face's largest move (Å) | Counts |
| --- | --- | --- | --- | --- | --- | --- | --- | --- | --- |
| whole | whole | −489.5358 | −462.8936 | −1.885 | C–O 1.21, C–O 1.29 | C–O 1.38, O–O 2.24 | 0.28 | 0.44 | yes |
| whole | whole | −489.0160 | −462.8936 | −1.365 | C–O 1.21, C–O 1.30 | C–O 1.42, O–O 2.25 | 0.72 | 0.55 | yes |
| whole | whole | −489.0153 | −462.8936 | −1.365 | C–O 1.21, C–O 1.30 | C–O 1.42, O–O 2.25 | 0.73 | 0.50 | yes |
| whole | whole | −489.0027 | −462.8936 | −1.352 | C–O 1.21, C–O 1.29 | C–O 1.43, O–O 2.25 | 0.77 | 0.42 | yes |
| whole | whole | −489.0021 | −462.8936 | −1.352 | C–O 1.21, C–O 1.29 | C–O 1.43, O–O 2.25 | 0.77 | 0.42 | yes |
| whole | whole | −488.3211 | −462.8936 | −0.671 | C–O 1.15, C–O 1.17 | C–O 2.88, O–Ba 3.05 | 1.34 | 0.16 | yes |
| whole | whole | −488.2934 | −462.8936 | −0.643 | C–O 1.21, C–O 1.26 | C–O 1.47, O–O 2.25 | 1.31 | 0.22 | yes |
| whole | whole | −488.2471 | −462.8936 | −0.597 | C–O 1.15, C–O 1.17 | C–O 2.49, O–O 2.82 | 1.62 | 0.29 | yes, though still falling |
| whole | whole | −488.2379 | −462.8936 | −0.587 | C–O 1.16, C–O 1.17 | C–O 2.49, O–O 2.81 | 1.01 | 0.20 | yes, though still falling |
| whole | whole | −488.2300 | −462.8936 | −0.579 | C–O 1.15, C–O 1.17 | C–O 2.57, O–O 2.84 | 2.29 | 0.07 | yes, though still falling |
| whole | whole | −488.0788 | −462.8936 | −0.428 | C–O 1.16, C–O 1.17 | C–O 2.45, O–O 2.73 | 1.97 | 0.06 | yes |
| whole | whole | −488.0686 | −462.8936 | −0.418 | C–O 1.15, C–O 1.17 | C–O 2.35, O–O 2.67 | 1.91 | 0.16 | yes |
| whole | whole | −488.0677 | −462.8936 | −0.417 | C–O 1.15, C–O 1.17 | C–O 2.68, O–O 2.91 | 2.52 | 0.07 | yes |
| whole | whole | −487.8790 | −462.8936 | −0.228 | C–O 1.15, C–O 1.16 | O–Ba 3.11, C–Pb 3.85 | 2.76 | 0.06 | yes |

#### CO

| Started | Ended | Energy (eV) | E_slab (eV) | Adsorption energy (eV) | Its bonds (Å) | Closest contacts (Å) | Height (Å) | Face's largest move (Å) | Counts |
| --- | --- | --- | --- | --- | --- | --- | --- | --- | --- |
| whole | whole | −479.9934 | −463.2290 | −0.725 | O–C 1.20 | C–O 1.35, O–O 2.24 | 0.55 | 0.70 | yes |
| whole | whole | −479.4301 | −462.8936 | −0.497 | O–C 1.15 | C–O 1.95, O–O 2.57 | 1.22 | 0.23 | yes |
| whole | whole | −479.4293 | −462.8936 | −0.496 | O–C 1.15 | C–O 1.93, O–O 2.55 | 1.24 | 0.23 | yes |
| whole | whole | −479.4271 | −462.8936 | −0.494 | O–C 1.15 | C–O 1.95, O–O 2.56 | 1.29 | 0.23 | yes |
| whole | whole | −479.3698 | −462.8936 | −0.437 | O–C 1.16 | C–O 2.04, O–O 2.58 | 1.04 | 0.16 | yes |
| whole | whole | −479.3490 | −462.8936 | −0.416 | O–C 1.16 | C–O 2.06, O–O 2.56 | 0.97 | 0.22 | yes |
| whole | whole | −479.3490 | −462.8936 | −0.416 | O–C 1.16 | C–O 2.06, O–O 2.56 | 0.99 | 0.21 | yes |
| whole | whole | −479.1789 | −462.8936 | −0.246 | O–C 1.13 | C–O 2.36, O–O 2.86 | 1.87 | 0.06 | yes |
| whole | whole | −479.1650 | −462.8936 | −0.232 | O–C 1.12 | C–O 2.58, O–O 3.03 | 1.99 | 0.04 | yes |
| whole | whole | −479.1554 | −462.8936 | −0.222 | O–C 1.12 | C–O 2.84, O–O 3.29 | 2.98 | 0.06 | yes |
| whole | whole | −479.1088 | −462.8936 | −0.176 | O–C 1.13 | C–O 2.45, O–O 2.88 | 1.61 | 0.10 | yes |
| whole | whole | −479.1074 | −462.8936 | −0.174 | O–C 1.13 | C–O 2.45, O–O 2.88 | 1.66 | 0.09 | yes |
| whole | whole | −479.0976 | −462.8936 | −0.165 | O–C 1.13 | C–O 2.72, O–O 3.01 | 2.62 | 0.03 | yes |
| whole | whole | −478.9776 | −462.8936 | −0.045 | O–C 1.12 | O–Ba 3.97, C–Pb 4.04 | 2.92 | 0.04 | yes |

#### NH₃

| Started | Ended | Energy (eV) | E_slab (eV) | Adsorption energy (eV) | Its bonds (Å) | Closest contacts (Å) | Height (Å) | Face's largest move (Å) | Counts |
| --- | --- | --- | --- | --- | --- | --- | --- | --- | --- |
| whole | whole | −484.8506 | −462.8936 | −1.180 | N–H 1.01, N–H 1.02, N–H 1.05 | H–O 1.72, N–O 2.76 | 0.33 | 0.15 | yes |
| whole | whole | −484.8189 | −462.8936 | −1.149 | N–H 1.01, N–H 1.02, N–H 1.04 | H–O 1.84, N–O 2.82 | 0.99 | 0.23 | yes |
| whole | whole | −484.8172 | −462.8936 | −1.147 | N–H 1.01, N–H 1.03, N–H 1.03 | H–O 1.91, N–O 2.86 | 0.94 | 0.24 | yes |
| whole | whole | −484.6400 | −462.8936 | −0.970 | N–H 1.01, N–H 1.02, N–H 1.07 | H–O 1.61, N–O 2.65 | 0.81 | 0.21 | yes |
| whole | whole | −484.5603 | −462.8936 | −0.890 | N–H 1.01, N–H 1.02, N–H 1.03 | H–O 1.87, N–O 2.87 | 0.61 | 0.24 | yes |
| whole | whole | −484.5531 | −462.8936 | −0.883 | N–H 1.01, N–H 1.02, N–H 1.03 | H–O 1.95, N–Pb 2.86 | 0.38 | 0.36 | yes |
| whole | whole | −484.4881 | −462.8936 | −0.818 | N–H 1.01, N–H 1.01, N–H 1.05 | H–O 1.67, N–O 2.70 | 0.80 | 0.24 | yes |
| whole | whole | −484.4515 | −462.8936 | −0.781 | N–H 1.01, N–H 1.01, N–H 1.04 | H–O 1.76, N–O 2.73 | 2.39 | 0.16 | yes |
| whole | whole | −484.4465 | −462.8936 | −0.776 | N–H 1.01, N–H 1.01, N–H 1.04 | H–O 1.74, N–O 2.70 | 2.10 | 0.07 | yes |
| whole | whole | −484.4035 | −462.8936 | −0.733 | N–H 1.01, N–H 1.01, N–H 1.03 | H–O 1.86, N–O 2.80 | 2.48 | 0.10 | yes |
| whole | whole | −484.3890 | −462.8936 | −0.719 | N–H 1.01, N–H 1.01, N–H 1.03 | H–O 1.86, N–O 2.80 | 2.55 | 0.10 | yes |
| whole | whole | −484.2295 | −462.8936 | −0.559 | N–H 1.01, N–H 1.02, N–H 1.02 | H–O 1.91, N–O 2.90 | 1.04 | 0.13 | yes |
| whole | whole | −484.1824 | −462.8936 | −0.512 | N–H 1.01, N–H 1.01, N–H 1.01 | N–Ba 3.07, H–Pb 3.41 | 2.57 | 0.05 | yes |
| whole | whole | −484.1700 | −462.8936 | −0.500 | N–H 1.01, N–H 1.01, N–H 1.01 | N–Ba 3.07, H–Ba 3.52 | 2.95 | 0.05 | yes |

For the most strongly bound try, H₂O, split, E = −480.5535 − (−462.8936) − (−15.3019) = −2.358 eV. The whole search took 7 minutes on a machine with 60 CPU cores.

### The check in DFT

These lowest tries are run as they are in r²SCAN+rVV10, with a dipole correction, a 600 eV cutoff and a 2×2×1 mesh. Forces remain, since DFT relaxes nothing here and the held atoms never moved. For the clean slab VASP printed:

```
       N       E                     dE             d eps       ncg     rms          rms(c)
DAV:   1    -0.974487409672E+03   -0.97449E+03   -0.13969E+02  4056   0.504E+01    0.350E+01
DAV:   2    -0.100345945754E+04   -0.28972E+02   -0.63803E+02  4496   0.918E+01    0.415E+01
DAV:   3    -0.976302283166E+03    0.27157E+02   -0.18767E+02  4544   0.602E+01    0.277E+01
DAV:   4    -0.963296345812E+03    0.13006E+02   -0.58186E+01  4448   0.287E+01    0.199E+01
DAV:   5    -0.959628757976E+03    0.36676E+01   -0.30465E+01  4552   0.166E+01    0.152E+01
DAV:   6    -0.959062788947E+03    0.56597E+00   -0.34374E+00  4392   0.613E+00    0.130E+01
DAV:   7    -0.958018403937E+03    0.10444E+01   -0.53460E+00  4456   0.630E+00    0.131E+01
DAV:   8    -0.956423274844E+03    0.15951E+01   -0.26698E+00  4456   0.769E+00    0.115E+01
DAV:   9    -0.955530902590E+03    0.89237E+00   -0.17830E+00  4424   0.538E+00    0.974E+00
DAV:  10    -0.954835542465E+03    0.69536E+00   -0.84744E-01  4624   0.382E+00    0.866E+00
DAV:  11    -0.954441632844E+03    0.39391E+00   -0.53065E+00  4480   0.454E+00    0.853E+00
DAV:  12    -0.954221950283E+03    0.21968E+00   -0.25005E+00  4104   0.350E+00    0.502E+00
DAV:  13    -0.953932116986E+03    0.28983E+00   -0.26224E-01  4328   0.280E+00    0.378E+00
DAV:  14    -0.953764066448E+03    0.16805E+00   -0.31052E-01  4408   0.277E+00    0.223E+00
DAV:  15    -0.953808445501E+03   -0.44379E-01   -0.66258E-01  4400   0.159E+00    0.687E+00
DAV:  16    -0.953938734348E+03   -0.13029E+00   -0.79945E-02  3600   0.799E-01    0.921E+00
DAV:  17    -0.953990942890E+03   -0.52209E-01   -0.16899E-02  4320   0.432E-01    0.941E+00
DAV:  18    -0.953946181412E+03    0.44761E-01   -0.42188E-03  3600   0.291E-01    0.874E+00
DAV:  19    -0.953919892700E+03    0.26289E-01   -0.38507E-02  4000   0.417E-01    0.887E+00
DAV:  20    -0.953879444776E+03    0.40448E-01   -0.91912E-01  4096   0.133E+00    0.453E+00
DAV:  21    -0.953819101759E+03    0.60343E-01   -0.11278E+00  3592   0.109E+00    0.797E+00
DAV:  22    -0.953870536762E+03   -0.51435E-01   -0.12275E-01  3472   0.800E-01    0.511E+00
DAV:  23    -0.953776828192E+03    0.93709E-01   -0.40472E-01  4192   0.781E-01    0.194E+00
DAV:  24    -0.953759903689E+03    0.16925E-01   -0.40540E-02  3192   0.516E-01    0.126E+00
DAV:  25    -0.953767039264E+03   -0.71356E-02   -0.10941E-01  4160   0.541E-01    0.309E+00
DAV:  26    -0.953770243365E+03   -0.32041E-02   -0.51429E-02  3552   0.567E-01    0.185E+00
DAV:  27    -0.953764856371E+03    0.53870E-02   -0.88765E-03  3944   0.341E-01    0.188E+00
DAV:  28    -0.953761590592E+03    0.32658E-02   -0.52732E-02  3864   0.310E-01    0.591E-01
DAV:  29    -0.953764334413E+03   -0.27438E-02   -0.69122E-03  3192   0.204E-01    0.514E-01
DAV:  30    -0.953765130419E+03   -0.79601E-03   -0.16691E-03  3136   0.119E-01    0.677E-01
DAV:  31    -0.953766543346E+03   -0.14129E-02   -0.10117E-03  3232   0.114E-01    0.816E-01
DAV:  32    -0.953766178403E+03    0.36494E-03   -0.10014E-03  2704   0.885E-02    0.548E-01
DAV:  33    -0.953767028310E+03   -0.84991E-03   -0.25909E-04  2264   0.709E-02    0.520E-01
DAV:  34    -0.953767857165E+03   -0.82886E-03   -0.31423E-04  2464   0.657E-02    0.556E-01
DAV:  35    -0.953767855527E+03    0.16374E-05   -0.22116E-04  2160   0.702E-02
   1 F= -.95376786E+03 E0= -.95375673E+03  d E =-.222564E-01

  FREE ENERGIE OF THE ION-ELECTRON SYSTEM (eV)
  ---------------------------------------------------
  free  energy   TOTEN  =      -953.76785553 eV

  energy  without entropy=     -953.74559914  energy(sigma->0) =     -953.75672733

 dipolmoment           0.000000      0.000000     -0.057414 electrons x Angstroem
```

With H₂O, split:

```
       N       E                     dE             d eps       ncg     rms          rms(c)
DAV:   1    -0.973724419491E+03   -0.97372E+03   -0.38611E+01  3968   0.239E+01    0.892E+00
DAV:   2    -0.973195705706E+03    0.52871E+00   -0.23327E+01  4040   0.295E+01    0.104E+01
DAV:   3    -0.972771796595E+03    0.42391E+00   -0.24092E+01  4200   0.100E+01    0.104E+01
DAV:   4    -0.972076805506E+03    0.69499E+00   -0.12471E+01  4472   0.619E+00    0.924E+00
DAV:   5    -0.971634810194E+03    0.44200E+00   -0.31706E+00  4056   0.288E+00    0.722E+00
DAV:   6    -0.971323857721E+03    0.31095E+00   -0.14046E+00  4304   0.278E+00    0.513E+00
DAV:   7    -0.971151094996E+03    0.17276E+00   -0.15761E+00  4344   0.431E+00    0.461E+00
DAV:   8    -0.971149705990E+03    0.13890E-02   -0.22528E+00  4336   0.340E+00    0.395E+00
DAV:   9    -0.971102399283E+03    0.47307E-01   -0.17513E+00  4016   0.244E+00    0.293E+00
DAV:  10    -0.971376802864E+03   -0.27440E+00   -0.40270E+00  4312   0.312E+00    0.634E+00
DAV:  11    -0.971116830391E+03    0.25997E+00   -0.43764E+00  4056   0.353E+00    0.437E+00
DAV:  12    -0.971228037818E+03   -0.11121E+00   -0.25004E+00  4160   0.247E+00    0.560E+00
DAV:  13    -0.971105386790E+03    0.12265E+00   -0.51873E-01  3840   0.200E+00    0.220E+00
DAV:  14    -0.971083295058E+03    0.22092E-01   -0.76057E-02  4080   0.785E-01    0.172E+00
DAV:  15    -0.971068501919E+03    0.14793E-01   -0.34028E-02  4176   0.510E-01    0.110E+00
DAV:  16    -0.971062543638E+03    0.59583E-02   -0.15230E-02  4256   0.316E-01    0.748E-01
DAV:  17    -0.971060527383E+03    0.20163E-02   -0.45051E-03  3760   0.181E-01    0.771E-01
DAV:  18    -0.971054706136E+03    0.58212E-02   -0.27175E-02  3560   0.456E-01    0.553E-01
DAV:  19    -0.971056864281E+03   -0.21581E-02   -0.99021E-03  3800   0.259E-01    0.935E-01
DAV:  20    -0.971056019435E+03    0.84485E-03   -0.18657E-03  3872   0.163E-01    0.880E-01
DAV:  21    -0.971054360052E+03    0.16594E-02   -0.21636E-03  2976   0.122E-01    0.523E-01
DAV:  22    -0.971054549373E+03   -0.18932E-03   -0.18683E-03  3296   0.114E-01    0.291E-01
DAV:  23    -0.971054598959E+03   -0.49587E-04   -0.10787E-03  2960   0.103E-01    0.817E-02
DAV:  24    -0.971054993247E+03   -0.39429E-03   -0.51160E-04  2376   0.879E-02    0.161E-01
DAV:  25    -0.971054930111E+03    0.63136E-04   -0.72627E-04  1848   0.886E-02    0.552E-02
DAV:  26    -0.971055027661E+03   -0.97549E-04   -0.18857E-04  2008   0.714E-02    0.266E-02
DAV:  27    -0.971055084099E+03   -0.56438E-04   -0.94771E-05  1856   0.734E-02
   1 F= -.97105508E+03 E0= -.97104435E+03  d E =-.214778E-01

  FREE ENERGIE OF THE ION-ELECTRON SYSTEM (eV)
  ---------------------------------------------------
  free  energy   TOTEN  =      -971.05508410 eV

  energy  without entropy=     -971.03360627  energy(sigma->0) =     -971.04434519

 dipolmoment           0.000000      0.000000     -0.175949 electrons x Angstroem

 POSITION                                       TOTAL-FORCE (eV/Angst)
 -----------------------------------------------------------------------------------
      3.17393      0.67682     18.30376         0.062068     -0.020920      0.117778
      9.33123      6.74788     18.34879         0.120239      0.046133      0.219677
      5.04370      1.89436      8.26557         0.048658      0.152045      0.120159
     10.87142      1.46907      8.48901        -0.068620     -0.071529      0.097338
      5.69155      4.94658      8.46462        -0.067057     -0.016471     -0.001162
     10.24554      7.49347      8.27062        -0.099477      0.130762     -0.052217
     11.18658      4.76830      8.50373        -0.012232      0.023463     -0.079667
     13.70094      8.70899      8.61419         0.180778     -0.074901     -0.025018
      5.87976      8.52573     10.05967         0.000190      0.045427     -0.105628
      3.72353      3.99790     10.02171        -0.053575      0.192777      0.018130
      9.19355      1.37228     10.65561        -0.036814      0.037382     -0.121087
      8.83984      7.52971     10.49855        -0.016203     -0.043561     -0.257200
      8.78087      4.66361     10.62136         0.023262      0.115147     -0.279597
      3.46826      1.32998     10.68711        -0.019275      0.051202     -0.311840
      6.28533      2.90806     10.71964        -0.049940     -0.003549     -0.227639
     11.34055      6.17611     10.89686        -0.113423      0.035491     -0.339417
     13.88083      6.74669     11.08215         0.014944     -0.060771     -0.277729
      7.35698      7.99258     12.65084        -0.248438     -0.082313      0.279939
      4.87139      0.08201     12.74064        -0.207946     -0.029740     -0.349091
     12.61848      4.85166     12.81705        -0.219927     -0.256673     -0.064082
      9.92374      3.34399     12.94278         0.096467      0.018729      0.307614
     12.21326      7.42088     13.01852         0.589385     -0.334382     -0.115385
      7.50204      1.41760     13.05675         0.110840      0.781062     -0.259389
      2.14050      1.89338     13.08537        -0.057929     -0.139842     -0.094031
      7.09434      4.46487     13.10332         0.105448     -0.236396     -0.379972
      5.20919      6.22265     13.39151         0.032101      0.430206      0.160704
      7.57590      6.16266     14.95865         0.091934     -0.052641     -0.138920
      5.32591      1.48135     15.16279         0.067899     -0.019482     -0.216187
     10.52269      1.65015     15.16098         0.100373      0.206931     -0.300800
     10.48617      7.44749     15.26763         0.046266      0.182926     -0.377610
      5.56483      4.44802     15.24989         0.031860      0.134859     -0.305549
      2.67148      3.36381     15.40733        -0.065336      0.019399     -0.249812
     10.11961      4.61704     15.53920        -0.023503     -0.112935     -0.325842
      8.09453      0.09539     15.38173        -0.286647     -0.010240     -0.407555
      5.34062      8.00377     16.26479         0.155996     -0.276937     -0.153716
      8.97205      6.58690     17.47470        -0.127964     -0.050452     -0.258573
     11.75759      5.81038     17.40316         0.099314      0.003359     -0.032845
      9.20303      1.67310     17.50121        -0.108752      0.105441     -0.039849
      2.85938      1.25923     17.60861         0.057911      0.068273     -0.243524
      9.87518      0.52571      9.37028        -0.164279      0.141058      0.158358
     12.62554      6.22188     11.92486        -0.056243      0.541496      1.042852
      6.35467      5.45723     14.21244        -0.027851     -0.069818      0.418794
      5.21158      3.39718      9.23718         0.339572     -0.458540     -0.101345
     11.43466      2.98048     14.10087         0.079951     -0.008671      0.829379
      8.47069      8.85827     11.65133         0.126377     -0.177102      0.426027
     10.37108      6.12850     16.42170        -0.075342      0.028206      0.348497
      9.56718      0.49622     16.29154         0.045199      0.126660      0.247751
      9.96444      5.93589      9.41996        -0.080241     -0.335254      0.431424
      6.39693      0.08381     14.10299         0.004434     -0.111610      0.837288
     13.45757      6.11270      8.46350        -0.142897      0.086474     -0.087071
      3.13154      0.27688      8.27655        -0.149114      0.045594     -0.147970
      6.51590      0.26561      9.92144         0.071052      0.046341      0.294669
      6.29800      6.14199     10.80610         0.119497     -0.111103      0.438515
     11.57596      3.07175     10.52857        -0.108905     -0.066191      0.214864
      4.55353      3.05912     12.84872        -0.291370     -0.092231     -0.100501
     15.04289      8.83422     12.93542        -0.445342      0.132168     -0.626822
      9.51748      6.03979     13.07635         0.132749     -0.034526      0.109449
     13.51191      6.17630     15.33342        -0.162569     -0.012884      0.274367
      7.82077      8.62188     15.40001         0.014831      0.180788      0.271250
      8.00356      3.10182     15.38945         0.051608     -0.076824      0.195144
     11.27552      3.18147     17.58365         0.037784     -0.036099      0.256233
      8.11793      3.01716     11.78979         0.676670     -0.432351     -0.773350
      4.54566      2.85447     16.63236        -0.148446     -0.192861      0.111795
 -----------------------------------------------------------------------------------
    total drift:                                0.033716      0.006803     -0.150846
```

For H₂O alone:

```
  FREE ENERGIE OF THE ION-ELECTRON SYSTEM (eV)
  ---------------------------------------------------
  free  energy   TOTEN  =       -15.06444121 eV

  energy  without entropy=      -15.06444121  energy(sigma->0) =      -15.06444121
```

So E = −971.0443 − (−953.7567) − (−15.0644) = −2.223 eV, against PET-MAD's −2.358. The largest force on the molecule's atoms is 0.26 eV/Å.

With CO₂:

```
       N       E                     dE             d eps       ncg     rms          rms(c)
DAV:   1    -0.100680497641E+04   -0.10068E+04   -0.10050E+02  4464   0.554E+01    0.382E+01
DAV:   2    -0.104244067731E+04   -0.35636E+02   -0.50582E+02  4568   0.938E+01    0.390E+01
DAV:   3    -0.100682237073E+04    0.35618E+02   -0.16763E+02  4520   0.667E+01    0.268E+01
DAV:   4    -0.993984911104E+03    0.12837E+02   -0.45106E+01  4472   0.253E+01    0.204E+01
DAV:   5    -0.990552854206E+03    0.34321E+01   -0.14307E+01  4496   0.114E+01    0.152E+01
DAV:   6    -0.985837510644E+03    0.47153E+01   -0.53634E+00  4552   0.114E+01    0.130E+01
DAV:   7    -0.985584117321E+03    0.25339E+00   -0.32474E+01  4688   0.114E+01    0.129E+01
DAV:   8    -0.985881172463E+03   -0.29706E+00   -0.15306E+00  3936   0.365E+00    0.131E+01
DAV:   9    -0.985855345564E+03    0.25827E-01   -0.14059E-01  4784   0.171E+00    0.130E+01
DAV:  10    -0.985840337558E+03    0.15008E-01   -0.17880E-02  4592   0.495E-01    0.130E+01
DAV:  11    -0.985665392809E+03    0.17494E+00   -0.47193E-02  4544   0.105E+00    0.131E+01
DAV:  12    -0.985125777887E+03    0.53961E+00   -0.33378E-01  4384   0.284E+00    0.130E+01
DAV:  13    -0.984582741834E+03    0.54304E+00   -0.30572E+00  4528   0.891E+00    0.141E+01
DAV:  14    -0.984923197675E+03   -0.34046E+00   -0.19659E+00  4280   0.382E+00    0.170E+01
DAV:  15    -0.984921188584E+03    0.20091E-02   -0.52761E-01  4584   0.292E+00    0.180E+01
DAV:  16    -0.984282837768E+03    0.63835E+00   -0.45560E-01  4328   0.324E+00    0.179E+01
DAV:  17    -0.982629847998E+03    0.16530E+01   -0.33903E+00  4376   0.618E+00    0.143E+01
DAV:  18    -0.982440737147E+03    0.18911E+00   -0.48151E-01  3720   0.236E+00    0.141E+01
DAV:  19    -0.982338324876E+03    0.10241E+00   -0.41045E-01  4680   0.107E+00    0.131E+01
DAV:  20    -0.982074807594E+03    0.26352E+00   -0.57172E-01  4064   0.158E+00    0.133E+01
DAV:  21    -0.981691892174E+03    0.38292E+00   -0.27313E-01  4280   0.263E+00    0.112E+01
DAV:  22    -0.981637789973E+03    0.54102E-01   -0.19237E-01  3872   0.108E+00    0.112E+01
DAV:  23    -0.981766969194E+03   -0.12918E+00   -0.23611E-01  4440   0.103E+00    0.124E+01
DAV:  24    -0.981693318190E+03    0.73651E-01   -0.34312E-02  4168   0.997E-01    0.119E+01
DAV:  25    -0.981563537869E+03    0.12978E+00   -0.36720E+00  4352   0.351E+00    0.104E+01
DAV:  26    -0.981481092604E+03    0.82445E-01   -0.20425E-01  3912   0.140E+00    0.102E+01
DAV:  27    -0.981465937897E+03    0.15155E-01   -0.23470E-02  4712   0.582E-01    0.102E+01
DAV:  28    -0.981478548579E+03   -0.12611E-01   -0.40943E-03  3808   0.203E-01    0.102E+01
DAV:  29    -0.981455400955E+03    0.23148E-01   -0.39114E-03  4280   0.256E-01    0.101E+01
DAV:  30    -0.981307282572E+03    0.14812E+00   -0.24627E-02  4120   0.739E-01    0.939E+00
DAV:  31    -0.981117492021E+03    0.18979E+00   -0.17054E-01  4272   0.212E+00    0.666E+00
DAV:  32    -0.981222784415E+03   -0.10529E+00   -0.17668E+00  4504   0.135E+00    0.104E+01
DAV:  33    -0.981206071196E+03    0.16713E-01   -0.89278E-02  3440   0.122E+00    0.854E+00
DAV:  34    -0.981079218862E+03    0.12685E+00   -0.75852E-01  4584   0.972E-01    0.684E+00
DAV:  35    -0.981044909511E+03    0.34309E-01   -0.30165E-01  3288   0.118E+00    0.666E+00
DAV:  36    -0.981022866910E+03    0.22043E-01   -0.57150E-02  3520   0.747E-01    0.853E+00
DAV:  37    -0.980929290861E+03    0.93576E-01   -0.30464E-01  4120   0.101E+00    0.478E+00
DAV:  38    -0.980791894747E+03    0.13740E+00   -0.13181E-01  3568   0.737E-01    0.426E+00
DAV:  39    -0.980804066497E+03   -0.12172E-01   -0.15001E-02  3960   0.454E-01    0.418E+00
DAV:  40    -0.980805385110E+03   -0.13186E-02   -0.25848E-02  3992   0.358E-01    0.449E+00
DAV:  41    -0.980810738367E+03   -0.53533E-02   -0.20913E-02  3496   0.270E-01    0.477E+00
DAV:  42    -0.980773688372E+03    0.37050E-01   -0.15524E-02  4144   0.305E-01    0.395E+00
DAV:  43    -0.980751783934E+03    0.21904E-01   -0.46377E-01  4120   0.588E-01    0.454E+00
DAV:  44    -0.980780356184E+03   -0.28572E-01   -0.36028E-02  3176   0.510E-01    0.474E+00
DAV:  45    -0.980783251864E+03   -0.28957E-02   -0.48785E-03  4200   0.276E-01    0.477E+00
DAV:  46    -0.980790135389E+03   -0.68835E-02   -0.32721E-02  4168   0.280E-01    0.596E+00
DAV:  47    -0.980882045971E+03   -0.91911E-01   -0.18820E-01  4288   0.131E+00    0.967E+00
DAV:  48    -0.981017057487E+03   -0.13501E+00   -0.37733E-02  3840   0.633E-01    0.993E+00
DAV:  49    -0.981032282011E+03   -0.15225E-01   -0.10570E-02  4336   0.387E-01    0.972E+00
DAV:  50    -0.981005432773E+03    0.26849E-01   -0.19360E-03  3864   0.211E-01    0.970E+00
DAV:  51    -0.980988895268E+03    0.16538E-01   -0.26016E-03  3496   0.178E-01    0.948E+00
DAV:  52    -0.981133799027E+03   -0.14490E+00   -0.37233E-02  4032   0.909E-01    0.997E+00
DAV:  53    -0.981127526650E+03    0.62724E-02   -0.22291E-02  4448   0.456E-01    0.963E+00
DAV:  54    -0.981108421410E+03    0.19105E-01   -0.35438E-03  3808   0.213E-01    0.963E+00
DAV:  55    -0.981062265665E+03    0.46156E-01   -0.14645E-03  2592   0.183E-01    0.945E+00
DAV:  56    -0.981047050820E+03    0.15215E-01   -0.77917E-04  3424   0.864E-02    0.941E+00
DAV:  57    -0.980987584538E+03    0.59466E-01   -0.75277E-03  4040   0.502E-01    0.906E+00
DAV:  58    -0.980978097711E+03    0.94868E-02   -0.14547E-02  4168   0.385E-01    0.830E+00
DAV:  59    -0.980956539635E+03    0.21558E-01   -0.48959E-03  3784   0.167E-01    0.776E+00
DAV:  60    -0.980941204317E+03    0.15335E-01   -0.46026E-03  3656   0.183E-01    0.816E+00
DAV:  61    -0.980928683069E+03    0.12521E-01   -0.49061E-03  3456   0.157E-01    0.727E+00
DAV:  62    -0.980904309530E+03    0.24374E-01   -0.10757E-01  3840   0.471E-01    0.496E+00
DAV:  63    -0.980878605469E+03    0.25704E-01   -0.25256E-02  3200   0.408E-01    0.447E+00
DAV:  64    -0.980868256912E+03    0.10349E-01   -0.19311E-02  4080   0.309E-01    0.414E+00
DAV:  65    -0.980856663903E+03    0.11593E-01   -0.30960E-02  3560   0.284E-01    0.410E+00
DAV:  66    -0.980884680152E+03   -0.28016E-01   -0.21809E-01  3848   0.406E-01    0.642E+00
DAV:  67    -0.980901856227E+03   -0.17176E-01   -0.61250E-01  3672   0.136E+00    0.520E+00
DAV:  68    -0.980862404636E+03    0.39452E-01   -0.49803E-02  3448   0.652E-01    0.533E+00
DAV:  69    -0.980847512043E+03    0.14893E-01   -0.59594E-03  4096   0.310E-01    0.514E+00
DAV:  70    -0.980884599155E+03   -0.37087E-01   -0.29891E-02  4168   0.510E-01    0.494E+00
DAV:  71    -0.980887742897E+03   -0.31437E-02   -0.81176E-03  3024   0.246E-01    0.499E+00
DAV:  72    -0.981055509441E+03   -0.16777E+00   -0.39758E-01  4208   0.120E+00    0.847E+00
DAV:  73    -0.981085422697E+03   -0.29913E-01   -0.72522E-02  3028   0.754E-01    0.914E+00
DAV:  74    -0.981113219051E+03   -0.27796E-01   -0.11229E-02  4272   0.420E-01    0.944E+00
DAV:  75    -0.981124225806E+03   -0.11007E-01   -0.12159E-03  3504   0.118E-01    0.948E+00
DAV:  76    -0.981116681664E+03    0.75441E-02   -0.24044E-04  2168   0.789E-02    0.942E+00
DAV:  77    -0.981198887910E+03   -0.82206E-01   -0.53501E-02  4016   0.799E-01    0.101E+01
DAV:  78    -0.981235250703E+03   -0.36363E-01   -0.22681E-02  4264   0.504E-01    0.101E+01
DAV:  79    -0.981216067385E+03    0.19183E-01   -0.39130E-03  4240   0.246E-01    0.101E+01
DAV:  80    -0.981238761689E+03   -0.22694E-01   -0.11118E-03  3264   0.204E-01    0.102E+01
DAV:  81    -0.981166563197E+03    0.72198E-01   -0.36828E-02  4176   0.994E-01    0.713E+00
DAV:  82    -0.981128236310E+03    0.38327E-01   -0.93084E-02  3984   0.118E+00    0.103E+01
DAV:  83    -0.981256027319E+03   -0.12779E+00   -0.62930E-02  4216   0.726E-01    0.103E+01
DAV:  84    -0.981256171786E+03   -0.14447E-03   -0.93575E-03  4424   0.300E-01    0.100E+01
DAV:  85    -0.981251178256E+03    0.49935E-02   -0.95724E-04  3416   0.167E-01    0.102E+01
DAV:  86    -0.981257380834E+03   -0.62026E-02   -0.18023E-03  3688   0.296E-01    0.100E+01
DAV:  87    -0.983120985792E+03   -0.18636E+01   -0.43948E+00  4144   0.908E+00    0.993E+00
DAV:  88    -0.981350767317E+03    0.17702E+01   -0.84742E-01  4224   0.634E+00    0.781E+00
DAV:  89    -0.980907204642E+03    0.44356E+00   -0.24141E+00  4200   0.233E+00    0.506E+00
DAV:  90    -0.980890236527E+03    0.16968E-01   -0.15672E-01  3752   0.122E+00    0.477E+00
DAV:  91    -0.980841505276E+03    0.48731E-01   -0.28384E-01  4272   0.580E-01    0.326E+00
DAV:  92    -0.980832366760E+03    0.91385E-02   -0.18233E-01  3632   0.576E-01    0.640E+00
DAV:  93    -0.980825365907E+03    0.70009E-02   -0.27061E-01  3792   0.882E-01    0.394E+00
DAV:  94    -0.980723039982E+03    0.10233E+00   -0.19768E-01  3848   0.742E-01    0.255E+00
DAV:  95    -0.980715029819E+03    0.80102E-02   -0.47337E-02  3952   0.455E-01    0.274E+00
DAV:  96    -0.980704603865E+03    0.10426E-01   -0.45689E-02  4216   0.347E-01    0.367E+00
DAV:  97    -0.980702361292E+03    0.22426E-02   -0.25207E-02  3592   0.305E-01    0.217E+00
DAV:  98    -0.980685848599E+03    0.16513E-01   -0.14595E-02  3752   0.302E-01    0.180E+00
DAV:  99    -0.980692446522E+03   -0.65979E-02   -0.37658E-02  4128   0.280E-01    0.259E+00
DAV: 100    -0.980686380912E+03    0.60656E-02   -0.52105E-02  3896   0.253E-01    0.267E+00
DAV: 101    -0.980689986500E+03   -0.36056E-02   -0.12388E-02  3584   0.199E-01    0.264E+00
DAV: 102    -0.980688810923E+03    0.11756E-02   -0.41558E-02  3720   0.229E-01    0.176E+00
DAV: 103    -0.980687085671E+03    0.17253E-02   -0.86617E-03  2856   0.178E-01    0.149E+00
DAV: 104    -0.980686606505E+03    0.47917E-03   -0.32385E-03  3216   0.166E-01    0.142E+00
DAV: 105    -0.980685835788E+03    0.77072E-03   -0.93491E-04  3016   0.997E-02    0.130E+00
DAV: 106    -0.980686756318E+03   -0.92053E-03   -0.43358E-04  2264   0.702E-02    0.137E+00
DAV: 107    -0.980682965140E+03    0.37912E-02   -0.20318E-02  2888   0.150E-01    0.959E-01
DAV: 108    -0.980685254000E+03   -0.22889E-02   -0.32567E-03  2704   0.138E-01    0.114E+00
DAV: 109    -0.980685709047E+03   -0.45505E-03   -0.28580E-03  3456   0.117E-01    0.128E+00
DAV: 110    -0.980686782841E+03   -0.10738E-02   -0.12796E-02  3144   0.124E-01    0.184E+00
DAV: 111    -0.980685841775E+03    0.94107E-03   -0.24103E-03  3144   0.125E-01    0.191E+00
DAV: 112    -0.980685908422E+03   -0.66648E-04   -0.78113E-03  3768   0.205E-01    0.210E+00
DAV: 113    -0.980688152299E+03   -0.22439E-02   -0.56853E-03  3776   0.122E-01    0.246E+00
DAV: 114    -0.980687947869E+03    0.20443E-03   -0.11861E-03  3096   0.800E-02    0.257E+00
DAV: 115    -0.980685266999E+03    0.26809E-02   -0.35390E-03  2888   0.987E-02    0.218E+00
DAV: 116    -0.980682645289E+03    0.26217E-02   -0.18377E-03  2824   0.104E-01    0.189E+00
DAV: 117    -0.980693863997E+03   -0.11219E-01   -0.10157E-01  4040   0.488E-01    0.314E+00
DAV: 118    -0.980685107573E+03    0.87564E-02   -0.86777E-03  3288   0.233E-01    0.299E+00
DAV: 119    -0.980682021187E+03    0.30864E-02   -0.10311E-02  3544   0.160E-01    0.312E+00
DAV: 120    -0.980677642609E+03    0.43786E-02   -0.86221E-03  3136   0.170E-01    0.220E+00
DAV: 121    -0.980675247835E+03    0.23948E-02   -0.55199E-03  3456   0.144E-01    0.148E+00
DAV: 122    -0.980674860310E+03    0.38753E-03   -0.61642E-03  3344   0.160E-01    0.730E-01
DAV: 123    -0.980677784317E+03   -0.29240E-02   -0.33384E-03  3280   0.165E-01    0.104E+00
DAV: 124    -0.980676078206E+03    0.17061E-02   -0.57040E-03  2704   0.147E-01    0.469E-01
DAV: 125    -0.980676794098E+03   -0.71589E-03   -0.12504E-03  2968   0.972E-02    0.275E-01
DAV: 126    -0.980677695104E+03   -0.90101E-03   -0.28556E-03  2496   0.963E-02    0.540E-01
DAV: 127    -0.980677256612E+03    0.43849E-03   -0.99378E-04  2656   0.860E-02    0.514E-01
DAV: 128    -0.980677566456E+03   -0.30984E-03   -0.79448E-04  2136   0.799E-02    0.702E-01
DAV: 129    -0.980676710451E+03    0.85600E-03   -0.97280E-04  2120   0.819E-02    0.496E-01
DAV: 130    -0.980676803153E+03   -0.92702E-04   -0.28273E-04  1880   0.661E-02    0.371E-01
DAV: 131    -0.980677027030E+03   -0.22388E-03   -0.14740E-04  1824   0.586E-02    0.327E-01
DAV: 132    -0.980677069740E+03   -0.42710E-04   -0.16478E-03  1784   0.737E-02    0.120E-01
DAV: 133    -0.980677443474E+03   -0.37373E-03   -0.40845E-04  2784   0.740E-02    0.108E-01
DAV: 134    -0.980677425541E+03    0.17933E-04   -0.12074E-04  1896   0.450E-02
   1 F= -.98067743E+03 E0= -.98066552E+03  d E =-.238179E-01

  FREE ENERGIE OF THE ION-ELECTRON SYSTEM (eV)
  ---------------------------------------------------
  free  energy   TOTEN  =      -980.67742554 eV

  energy  without entropy=     -980.65360762  energy(sigma->0) =     -980.66551658

 dipolmoment           0.000000      0.000000      0.209893 electrons x Angstroem

 POSITION                                       TOTAL-FORCE (eV/Angst)
 -----------------------------------------------------------------------------------
      8.15147      5.63905     17.80345         0.913594     -0.003363     -0.369691
      5.04370      1.89436      8.26557         0.049779      0.159246      0.125242
     10.87142      1.46907      8.48901        -0.068003     -0.070354      0.101015
      5.69155      4.94658      8.46462        -0.071124     -0.018277      0.002299
     10.24554      7.49347      8.27062        -0.090629      0.126507     -0.056992
     11.18658      4.76830      8.50373        -0.005113      0.019840     -0.080388
     13.70094      8.70899      8.61419         0.184963     -0.075905     -0.026582
      5.87976      8.52573     10.05967        -0.002757      0.028027     -0.100249
      3.72353      3.99790     10.02171        -0.053393      0.194221      0.015612
      9.19355      1.37228     10.65561        -0.044171      0.053151     -0.141367
      8.83984      7.52971     10.49855        -0.033891     -0.021665     -0.253294
      8.78087      4.66361     10.62136         0.016535      0.103240     -0.258965
      3.46826      1.32998     10.68711        -0.022903      0.045253     -0.306645
      6.28533      2.90806     10.71964        -0.055497     -0.001186     -0.220625
     11.34055      6.17611     10.89686        -0.091794      0.023604     -0.318732
     13.88083      6.74669     11.08215         0.016488     -0.071650     -0.262304
      7.35698      7.99258     12.65084        -0.241888     -0.085995      0.444101
      4.87139      0.08201     12.74064        -0.256055     -0.020149     -0.305538
     12.61848      4.85166     12.81705        -0.191238     -0.318602     -0.011092
      9.92374      3.34399     12.94278         0.077403      0.040396      0.171664
     12.21326      7.42088     13.01852         0.535018     -0.213398      0.070505
      7.50204      1.41760     13.05675         0.200960      0.850657     -0.398586
      2.14050      1.89338     13.08537        -0.222425      0.055367      0.199765
      7.09434      4.46487     13.10332         0.037477     -0.357357     -0.286046
      5.20919      6.22265     13.39151        -0.006097      0.280451      0.084514
      7.58125      6.13198     14.95053         0.156493     -0.012842     -0.040681
      5.30717      1.53345     15.13291         0.130068     -0.107156     -0.251150
     10.47236      1.74114     15.16782         0.110395      0.191918     -0.264236
     10.45070      7.53539     15.27668         0.019007      0.096454     -0.220273
      5.54160      4.44640     15.25465         0.078425      0.064195     -0.181496
      2.66855      3.33225     15.45764        -0.136191     -0.011197     -0.266530
     10.26720      4.72866     15.36430        -0.035622     -0.101908     -0.173912
      8.06092      0.13433     15.42230        -0.229305      0.011049     -0.311742
      5.38305      8.00854     15.92584         0.189131     -0.298089     -0.146455
      8.90022      6.70554     17.34987        -0.248539     -0.037520      0.118476
     11.75754      5.87724     17.36072         0.004051      0.019977      0.035402
      9.43141      1.45379     17.61918        -0.084537      0.123848     -0.003272
      7.00012      5.81442     18.13454        -0.499076      0.094532      0.227062
      8.79390      4.51483     17.79320        -0.304202      0.094247     -0.012893
      9.87518      0.52571      9.37028        -0.154866      0.147959      0.159512
     12.62554      6.22188     11.92486        -0.078210      0.577278      0.956960
      6.34843      5.45266     14.20428        -0.138877     -0.048793      0.389036
      5.21158      3.39718      9.23718         0.344259     -0.465186     -0.114699
     11.42888      3.00985     14.09408         0.178426     -0.007790      0.733649
      8.47069      8.85827     11.65133         0.218173     -0.155675      0.299666
     10.36640      6.18096     16.39632         0.024987     -0.010162      0.046425
      9.60244      0.46626     16.23880         0.025391      0.114777      0.197618
      9.96444      5.93589      9.41996        -0.091556     -0.307564      0.432526
      6.40242      0.11091     14.10540        -0.027149      0.023530      0.748485
     13.45757      6.11270      8.46350        -0.145886      0.087177     -0.091348
      3.13154      0.27688      8.27655        -0.152885      0.041363     -0.149857
      6.51590      0.26561      9.92144         0.069639      0.044293      0.293481
      6.29800      6.14199     10.80610         0.119047     -0.103263      0.442671
     11.57596      3.07175     10.52857        -0.113651     -0.080711      0.198080
      4.55353      3.05912     12.84872        -0.275141     -0.113940     -0.268255
     15.04289      8.83422     12.93542        -0.438651      0.112045     -0.594823
      9.51748      6.03979     13.07635         0.251974     -0.042817     -0.114670
     13.46963      6.20194     15.29720        -0.054155     -0.056866      0.189836
      7.85088      8.58144     15.30394         0.006749      0.192560      0.145733
      8.09266      3.18695     15.47174        -0.072530     -0.106988      0.131218
     11.12569      3.34655     17.63170         0.251247     -0.157578      0.267170
      8.11793      3.01716     11.78979         0.668254     -0.473659     -0.681314
      4.58766      2.95562     16.55987        -0.139924     -0.059554      0.056977
 -----------------------------------------------------------------------------------
    total drift:                                0.002122     -0.004275      0.023646
```

For CO₂ alone:

```
  FREE ENERGIE OF THE ION-ELECTRON SYSTEM (eV)
  ---------------------------------------------------
  free  energy   TOTEN  =       -25.19075556 eV

  energy  without entropy=      -25.19075556  energy(sigma->0) =      -25.19075556
```

So E = −980.6655 − (−953.7567) − (−25.1908) = −1.718 eV, against PET-MAD's −1.885. The largest force on the molecule's atoms is 0.99 eV/Å.

With H₂O:

```
       N       E                     dE             d eps       ncg     rms          rms(c)
DAV:   1    -0.971701748158E+03   -0.97170E+03   -0.12629E+01  4290   0.111E+01    0.959E+00
DAV:   2    -0.970882219610E+03    0.81953E+00   -0.16625E+00  4125   0.308E+00    0.459E+00
DAV:   3    -0.970667568536E+03    0.21465E+00   -0.27446E+00  4455   0.229E+00    0.440E+00
DAV:   4    -0.970571995691E+03    0.95573E-01   -0.39616E-01  3660   0.113E+00    0.352E+00
DAV:   5    -0.970520359343E+03    0.51636E-01   -0.17253E-01  3975   0.628E-01    0.235E+00
DAV:   6    -0.970647850852E+03   -0.12749E+00   -0.42754E+00  4530   0.360E+00    0.777E+00
DAV:   7    -0.970474672249E+03    0.17318E+00   -0.55460E-01  4305   0.242E+00    0.655E+00
DAV:   8    -0.970301983314E+03    0.17269E+00   -0.58304E-01  4170   0.228E+00    0.474E+00
DAV:   9    -0.970285808176E+03    0.16175E-01   -0.13525E+00  4230   0.105E+00    0.353E+00
DAV:  10    -0.970240739192E+03    0.45069E-01   -0.15266E-01  3480   0.823E-01    0.181E+00
DAV:  11    -0.970204345508E+03    0.36394E-01   -0.14813E-01  4320   0.141E+00    0.337E+00
DAV:  12    -0.970226697670E+03   -0.22352E-01   -0.14351E+00  4440   0.156E+00    0.817E+00
DAV:  13    -0.970222427584E+03    0.42701E-02   -0.10055E+00  3150   0.129E+00    0.165E+00
DAV:  14    -0.970152910366E+03    0.69517E-01   -0.38381E-02  3090   0.674E-01    0.154E+00
DAV:  15    -0.970159447817E+03   -0.65375E-02   -0.85726E-02  4305   0.518E-01    0.193E+00
DAV:  16    -0.970148891437E+03    0.10556E-01   -0.46908E-01  4335   0.102E+00    0.369E+00
DAV:  17    -0.970150387174E+03   -0.14957E-02   -0.81532E-01  3420   0.113E+00    0.134E+00
DAV:  18    -0.970158169817E+03   -0.77826E-02   -0.19675E-02  3120   0.353E-01    0.139E+00
DAV:  19    -0.970140281209E+03    0.17889E-01   -0.13094E-02  3870   0.408E-01    0.106E+00
DAV:  20    -0.970130265217E+03    0.10016E-01   -0.86080E-02  4125   0.553E-01    0.118E+00
DAV:  21    -0.970142770720E+03   -0.12506E-01   -0.54040E-02  3960   0.565E-01    0.123E+00
DAV:  22    -0.970129644768E+03    0.13126E-01   -0.16502E-02  3915   0.398E-01    0.101E+00
DAV:  23    -0.970131542604E+03   -0.18978E-02   -0.92536E-03  3705   0.185E-01    0.117E+00
DAV:  24    -0.970123122515E+03    0.84201E-02   -0.10408E-02  3390   0.257E-01    0.781E-01
DAV:  25    -0.970120893855E+03    0.22287E-02   -0.30914E-02  3825   0.296E-01    0.718E-01
DAV:  26    -0.970121267584E+03   -0.37373E-03   -0.45050E-03  3060   0.184E-01    0.481E-01
DAV:  27    -0.970121513368E+03   -0.24578E-03   -0.46860E-03  3630   0.150E-01    0.481E-01
DAV:  28    -0.970124094935E+03   -0.25816E-02   -0.20500E-02  3585   0.205E-01    0.705E-01
DAV:  29    -0.970125323322E+03   -0.12284E-02   -0.89254E-03  3360   0.171E-01    0.107E+00
DAV:  30    -0.970124867464E+03    0.45586E-03   -0.11547E-03  3435   0.108E-01    0.113E+00
DAV:  31    -0.970124139186E+03    0.72828E-03   -0.23734E-04  2025   0.534E-02    0.108E+00
DAV:  32    -0.970121392239E+03    0.27469E-02   -0.34501E-03  1905   0.105E-01    0.709E-01
DAV:  33    -0.970121490451E+03   -0.98212E-04   -0.14853E-02  3570   0.173E-01    0.362E-01
DAV:  34    -0.970123689401E+03   -0.21989E-02   -0.36214E-03  2850   0.159E-01    0.316E-01
DAV:  35    -0.970123867764E+03   -0.17836E-03   -0.35302E-04  2760   0.827E-02    0.323E-01
DAV:  36    -0.970124047934E+03   -0.18017E-03   -0.12462E-03  2145   0.760E-02    0.161E-01
DAV:  37    -0.970124455217E+03   -0.40728E-03   -0.52633E-04  3165   0.630E-02    0.159E-01
DAV:  38    -0.970124518420E+03   -0.63203E-04   -0.49579E-05  1905   0.433E-02    0.144E-01
DAV:  39    -0.970125058419E+03   -0.54000E-03   -0.61064E-04  2505   0.587E-02    0.751E-02
DAV:  40    -0.970125286144E+03   -0.22773E-03   -0.21292E-04  2205   0.546E-02    0.870E-02
DAV:  41    -0.970125343337E+03   -0.57193E-04   -0.10700E-04  1920   0.458E-02
   1 F= -.97012534E+03 E0= -.97011467E+03  d E =-.213467E-01

  FREE ENERGIE OF THE ION-ELECTRON SYSTEM (eV)
  ---------------------------------------------------
  free  energy   TOTEN  =      -970.12534334 eV

  energy  without entropy=     -970.10399660  energy(sigma->0) =     -970.11466997

 dipolmoment           0.000000      0.000000     -0.030076 electrons x Angstroem

 POSITION                                       TOTAL-FORCE (eV/Angst)
 -----------------------------------------------------------------------------------
      7.88630      8.87896     18.36560        -0.036849      0.059893      0.098066
      6.46574      8.93610     17.68048         0.016854      0.082167      0.122901
      5.04370      1.89436      8.26557         0.061605      0.173413      0.138908
     10.87142      1.46907      8.48901        -0.066848     -0.041914      0.106135
      5.69155      4.94658      8.46462        -0.059243     -0.021142      0.013361
     10.24554      7.49347      8.27062        -0.094088      0.093955     -0.011064
     11.18658      4.76830      8.50373        -0.032456      0.036402     -0.019288
     13.70094      8.70899      8.61419         0.170079     -0.061877     -0.003844
      5.87976      8.52573     10.05967         0.003168      0.017152     -0.076472
      3.72353      3.99790     10.02171        -0.073655      0.194556      0.067549
      9.19355      1.37228     10.65561        -0.052944      0.072014     -0.046433
      8.83984      7.52971     10.49855        -0.023484     -0.047652     -0.178044
      8.78087      4.66361     10.62136         0.005983      0.062829     -0.170201
      3.46826      1.32998     10.68711        -0.022773      0.055425     -0.223551
      6.28533      2.90806     10.71964        -0.038085     -0.002872     -0.148138
     11.34055      6.17611     10.89686        -0.096006      0.023858     -0.213600
     13.88083      6.74669     11.08215        -0.010291     -0.086640     -0.203863
      7.35698      7.99258     12.65084        -0.206748     -0.114270      0.431083
      4.87139      0.08201     12.74064        -0.002730     -0.047662     -0.096088
     12.61848      4.85166     12.81705        -0.261793     -0.261967      0.067762
      9.92374      3.34399     12.94278         0.206868      0.162228      0.552934
     12.21326      7.42088     13.01852         0.740927     -0.393836     -0.425863
      7.50204      1.41760     13.05675         0.181917      0.809795     -0.221759
      2.14050      1.89338     13.08537        -0.025184     -0.169753     -0.149394
      7.09434      4.46487     13.10332        -0.055420     -0.181787     -0.262946
      5.20919      6.22265     13.39151        -0.422088      0.545819      0.260040
      7.52468      6.13762     14.97680         0.261386      0.032285      0.013016
      5.32905      1.47485     15.17439         0.124199     -0.123815     -0.234668
     10.52295      1.66401     15.15725         0.083228      0.181206     -0.204170
     10.67451      7.40664     15.20929        -0.088539     -0.026356     -0.003031
      5.52072      4.42490     15.24833         0.048030      0.061911     -0.144894
      2.65933      3.35849     15.41537        -0.151126      0.055900     -0.188252
     10.05913      4.71400     15.70263         0.079075      0.192851     -0.082686
     13.24470      8.94622     15.33597        -0.276989     -0.010098     -0.317854
      5.48075      8.25411     16.70876         0.045728     -0.256220     -0.136128
      8.99310      7.10285     17.36531        -0.322282      0.152274      0.391321
     11.74592      5.82032     17.43765        -0.059835      0.205839      0.009323
      9.10539      1.85070     17.43943        -0.056158      0.133397     -0.041662
      2.20433      0.57301     18.06871         0.116027     -0.033972     -0.120585
      9.87518      0.52571      9.37028        -0.141499      0.111305      0.092668
     12.62554      6.22188     11.92486        -0.011743      0.596551      0.809264
      6.32797      5.44256     14.20591        -0.217683     -0.119317      0.300723
      5.21158      3.39718      9.23718         0.316262     -0.456028     -0.182646
     11.42866      2.96024     14.09550         0.111074     -0.055926      0.580681
      8.47069      8.85827     11.65133         0.099042     -0.224863      0.321354
     10.28167      6.29866     16.59174         0.396975     -0.383534     -0.450850
      9.54836      0.59154     16.33957         0.066090      0.041911      0.182527
      9.96444      5.93589      9.41996        -0.055277     -0.276607      0.274375
      6.41160      0.07260     14.10043         0.043162      0.173659      0.584837
     13.45757      6.11270      8.46350        -0.137697      0.078968     -0.119988
      3.13154      0.27688      8.27655        -0.132604      0.038871     -0.154335
      6.51590      0.26561      9.92144         0.055522      0.044357      0.235386
      6.29800      6.14199     10.80610         0.119000     -0.071401      0.383546
     11.57596      3.07175     10.52857        -0.091619     -0.064470      0.105314
      4.55353      3.05912     12.84872        -0.283854     -0.173832     -0.361297
     15.04289      8.83422     12.93542        -0.384124      0.122569     -0.689073
      9.51748      6.03979     13.07635         0.182584      0.025791      0.197355
     13.33808      6.17651     15.32180         0.101245     -0.093866      0.057450
      7.94525      8.53308     15.46075        -0.139552      0.270515     -0.108473
      8.06361      3.22022     15.40800        -0.090308     -0.165599      0.099530
     11.26469      3.31004     17.60509         0.055078     -0.353640      0.286952
      8.11793      3.01716     11.78979         0.600423     -0.544809     -0.893169
      4.56217      2.91002     16.54786        -0.069956     -0.043943      0.099950
 -----------------------------------------------------------------------------------
    total drift:                               -0.005668     -0.029815      0.157454
```

So E = −970.1147 − (−953.7567) − (−15.0644) = −1.294 eV, against PET-MAD's −1.381. The largest force on the molecule's atoms is 0.17 eV/Å.

With NH₃:

```
       N       E                     dE             d eps       ncg     rms          rms(c)
DAV:   1    -0.985065372188E+03   -0.98507E+03   -0.86798E+01  4160   0.392E+01    0.221E+01
DAV:   2    -0.989791123079E+03   -0.47258E+01   -0.31420E+02  4352   0.502E+01    0.210E+01
DAV:   3    -0.981161865268E+03    0.86293E+01   -0.39542E+01  4552   0.208E+01    0.168E+01
DAV:   4    -0.978976402846E+03    0.21855E+01   -0.18525E+01  4584   0.100E+01    0.126E+01
DAV:   5    -0.978447740360E+03    0.52866E+00   -0.13043E+01  4536   0.530E+00    0.116E+01
DAV:   6    -0.975445552312E+03    0.30022E+01   -0.42269E+00  4672   0.101E+01    0.492E+00
DAV:   7    -0.975290259784E+03    0.15529E+00   -0.23414E+00  4448   0.483E+00    0.384E+00
DAV:   8    -0.975193254242E+03    0.97006E-01   -0.97723E-01  4512   0.285E+00    0.387E+00
DAV:   9    -0.975162727178E+03    0.30527E-01   -0.79017E-01  4520   0.180E+00    0.287E+00
DAV:  10    -0.975213101678E+03   -0.50375E-01   -0.11725E+00  4408   0.243E+00    0.511E+00
DAV:  11    -0.975263965343E+03   -0.50864E-01   -0.38398E+00  4400   0.353E+00    0.846E+00
DAV:  12    -0.975270782780E+03   -0.68174E-02   -0.25845E-01  3992   0.147E+00    0.817E+00
DAV:  13    -0.975250177758E+03    0.20605E-01   -0.25555E-02  4584   0.560E-01    0.813E+00
DAV:  14    -0.975218908419E+03    0.31269E-01   -0.98337E-03  3896   0.259E-01    0.754E+00
DAV:  15    -0.975204671485E+03    0.14237E-01   -0.16874E-01  4368   0.868E-01    0.840E+00
DAV:  16    -0.975174488297E+03    0.30183E-01   -0.51153E-02  4208   0.793E-01    0.873E+00
DAV:  17    -0.974983194588E+03    0.19129E+00   -0.63440E-01  4176   0.155E+00    0.329E+00
DAV:  18    -0.975086988615E+03   -0.10379E+00   -0.15746E+00  4016   0.149E+00    0.797E+00
DAV:  19    -0.975168586001E+03   -0.81597E-01   -0.63079E-02  3376   0.659E-01    0.825E+00
DAV:  20    -0.975169326751E+03   -0.74075E-03   -0.86024E-03  4328   0.352E-01    0.821E+00
DAV:  21    -0.975138646809E+03    0.30680E-01   -0.33952E-02  3360   0.214E-01    0.793E+00
DAV:  22    -0.975032379499E+03    0.10627E+00   -0.15626E-01  4088   0.616E-01    0.589E+00
DAV:  23    -0.974981068147E+03    0.51311E-01   -0.90803E-02  3656   0.631E-01    0.500E+00
DAV:  24    -0.974929925962E+03    0.51142E-01   -0.28977E-01  4224   0.769E-01    0.267E+00
DAV:  25    -0.974919683777E+03    0.10242E-01   -0.84957E-02  3472   0.620E-01    0.291E+00
DAV:  26    -0.974914367059E+03    0.53167E-02   -0.76973E-02  4240   0.551E-01    0.241E+00
DAV:  27    -0.974915921637E+03   -0.15546E-02   -0.35009E-02  3296   0.287E-01    0.249E+00
DAV:  28    -0.974916816070E+03   -0.89443E-03   -0.56131E-03  3688   0.204E-01    0.254E+00
DAV:  29    -0.974923935239E+03   -0.71192E-02   -0.10740E-01  4184   0.464E-01    0.306E+00
DAV:  30    -0.974932808295E+03   -0.88731E-02   -0.55627E-02  3824   0.528E-01    0.357E+00
DAV:  31    -0.974941590887E+03   -0.87826E-02   -0.23163E-02  3992   0.320E-01    0.441E+00
DAV:  32    -0.974943800321E+03   -0.22094E-02   -0.25263E-03  3648   0.159E-01    0.459E+00
DAV:  33    -0.974960063057E+03   -0.16263E-01   -0.15443E-02  3424   0.133E-01    0.554E+00
DAV:  34    -0.974981444038E+03   -0.21381E-01   -0.12772E-02  3312   0.164E-01    0.642E+00
DAV:  35    -0.974996122586E+03   -0.14679E-01   -0.27049E-03  3208   0.141E-01    0.670E+00
DAV:  36    -0.975001448725E+03   -0.53261E-02   -0.90495E-04  2856   0.845E-02    0.682E+00
DAV:  37    -0.974999781415E+03    0.16673E-02   -0.88749E-04  2160   0.908E-02    0.673E+00
DAV:  38    -0.974994689241E+03    0.50922E-02   -0.24802E-04  2000   0.632E-02    0.663E+00
DAV:  39    -0.974979482692E+03    0.15207E-01   -0.31693E-03  3304   0.121E-01    0.618E+00
DAV:  40    -0.974954385332E+03    0.25097E-01   -0.11844E-02  3720   0.216E-01    0.520E+00
DAV:  41    -0.974926766845E+03    0.27618E-01   -0.32376E-02  3816   0.243E-01    0.368E+00
DAV:  42    -0.974933139918E+03   -0.63731E-02   -0.14366E-02  3472   0.255E-01    0.441E+00
DAV:  43    -0.974933396764E+03   -0.25685E-03   -0.28574E-03  3648   0.157E-01    0.426E+00
DAV:  44    -0.974931056731E+03    0.23400E-02   -0.87659E-04  2824   0.845E-02    0.407E+00
DAV:  45    -0.974935163655E+03   -0.41069E-02   -0.20269E-03  3568   0.154E-01    0.431E+00
DAV:  46    -0.974936997526E+03   -0.18339E-02   -0.13447E-03  3664   0.113E-01    0.445E+00
DAV:  47    -0.974939616866E+03   -0.26193E-02   -0.70506E-03  3656   0.218E-01    0.458E+00
DAV:  48    -0.974943503736E+03   -0.38869E-02   -0.13150E-03  2944   0.981E-02    0.479E+00
DAV:  49    -0.974945737448E+03   -0.22337E-02   -0.16853E-04  2224   0.607E-02    0.485E+00
DAV:  50    -0.974943686783E+03    0.20507E-02   -0.21685E-04  1848   0.584E-02    0.468E+00
DAV:  51    -0.974938814437E+03    0.48723E-02   -0.68889E-04  1928   0.646E-02    0.437E+00
DAV:  52    -0.974918740690E+03    0.20074E-01   -0.53884E-02  3784   0.618E-01    0.230E+00
DAV:  53    -0.974926505366E+03   -0.77647E-02   -0.12253E-02  3952   0.373E-01    0.305E+00
DAV:  54    -0.974925477681E+03    0.10277E-02   -0.26230E-03  3816   0.182E-01    0.288E+00
DAV:  55    -0.974925137365E+03    0.34032E-03   -0.41578E-03  3720   0.167E-01    0.281E+00
DAV:  56    -0.974927986972E+03   -0.28496E-02   -0.23431E-03  3936   0.150E-01    0.307E+00
DAV:  57    -0.974917406878E+03    0.10580E-01   -0.44125E-02  4032   0.325E-01    0.115E+00
DAV:  58    -0.974919621911E+03   -0.22150E-02   -0.13978E-02  2856   0.248E-01    0.946E-01
DAV:  59    -0.974922087365E+03   -0.24655E-02   -0.20554E-03  3800   0.163E-01    0.114E+00
DAV:  60    -0.974922535764E+03   -0.44840E-03   -0.13377E-03  2744   0.984E-02    0.108E+00
DAV:  61    -0.974923212683E+03   -0.67692E-03   -0.53531E-04  3016   0.773E-02    0.113E+00
DAV:  62    -0.974919303888E+03    0.39088E-02   -0.15270E-02  3888   0.578E-01    0.126E+00
DAV:  63    -0.974917871389E+03    0.14325E-02   -0.81566E-03  3848   0.241E-01    0.867E-01
DAV:  64    -0.974917747384E+03    0.12400E-03   -0.88168E-04  3320   0.107E-01    0.782E-01
DAV:  65    -0.974917434139E+03    0.31325E-03   -0.27230E-03  3144   0.138E-01    0.576E-01
DAV:  66    -0.974917424342E+03    0.97965E-05   -0.13127E-03  3576   0.113E-01    0.439E-01
DAV:  67    -0.974918588693E+03   -0.11644E-02   -0.11530E-02  3976   0.225E-01    0.699E-01
DAV:  68    -0.974919421888E+03   -0.83320E-03   -0.18834E-03  3296   0.125E-01    0.873E-01
DAV:  69    -0.974918809918E+03    0.61197E-03   -0.65060E-04  2336   0.787E-02    0.816E-01
DAV:  70    -0.974918631405E+03    0.17851E-03   -0.26009E-04  2056   0.694E-02    0.771E-01
DAV:  71    -0.974918276386E+03    0.35502E-03   -0.16851E-04  2088   0.715E-02    0.732E-01
DAV:  72    -0.974917865213E+03    0.41117E-03   -0.31672E-04  2352   0.678E-02    0.654E-01
DAV:  73    -0.974917654981E+03    0.21023E-03   -0.23016E-04  1960   0.596E-02    0.579E-01
DAV:  74    -0.974917392929E+03    0.26205E-03   -0.49577E-04  1976   0.669E-02    0.481E-01
DAV:  75    -0.974917412228E+03   -0.19300E-04   -0.39862E-04  2360   0.600E-02
   1 F= -.97491741E+03 E0= -.97490831E+03  d E =-.181978E-01

  FREE ENERGIE OF THE ION-ELECTRON SYSTEM (eV)
  ---------------------------------------------------
  free  energy   TOTEN  =      -974.91741223 eV

  energy  without entropy=     -974.89921442  energy(sigma->0) =     -974.90831333

 dipolmoment           0.000000      0.000000     -0.115605 electrons x Angstroem

 POSITION                                       TOTAL-FORCE (eV/Angst)
 -----------------------------------------------------------------------------------
      7.07823      4.65294     18.71269        -0.058281      0.049817      0.125138
      7.93007      5.67723     17.70625        -0.188001     -0.212677      0.055261
      6.40439      5.27419     17.35405        -0.036294      0.031230      0.026401
      7.25400      4.87396     17.74129         0.187323     -0.045163     -0.127484
      5.04370      1.89436      8.26557         0.053965      0.163031      0.125523
     10.87142      1.46907      8.48901        -0.024845     -0.023290      0.063129
      5.69155      4.94658      8.46462        -0.063893     -0.013600      0.001557
     10.24554      7.49347      8.27062        -0.094211      0.114690     -0.042364
     11.18658      4.76830      8.50373        -0.015395      0.013618     -0.067568
     13.70094      8.70899      8.61419         0.167469     -0.074859     -0.029302
      5.87976      8.52573     10.05967         0.034266      0.038108     -0.091318
      3.72353      3.99790     10.02171        -0.079161      0.201505      0.049653
      9.19355      1.37228     10.65561        -0.037042      0.060701     -0.082137
      8.83984      7.52971     10.49855        -0.013813     -0.068691     -0.239918
      8.78087      4.66361     10.62136         0.012671      0.079970     -0.197500
      3.46826      1.32998     10.68711        -0.036822      0.062632     -0.272077
      6.28533      2.90806     10.71964        -0.060976      0.007130     -0.198831
     11.34055      6.17611     10.89686        -0.104836      0.024418     -0.244867
     13.88083      6.74669     11.08215         0.004503     -0.081353     -0.234800
      7.35698      7.99258     12.65084        -0.215872     -0.136185      0.464099
      4.87139      0.08201     12.74064        -0.144716     -0.030782     -0.343228
     12.61848      4.85166     12.81705        -0.259692     -0.265593      0.028892
      9.92374      3.34399     12.94278         0.244311      0.157979      0.457601
     12.21326      7.42088     13.01852         0.705830     -0.303731     -0.253952
      7.50204      1.41760     13.05675         0.197671      0.852132     -0.418145
      2.14050      1.89338     13.08537        -0.025174     -0.187544     -0.178092
      7.09434      4.46487     13.10332        -0.038340     -0.297979     -0.231132
      5.20919      6.22265     13.39151        -0.328075      0.519737      0.078669
      7.52750      6.11501     14.98494         0.182807      0.023941     -0.069017
      5.30577      1.50879     15.14280         0.088955     -0.106485     -0.200487
     10.51738      1.67970     15.16427         0.107171      0.159155     -0.215802
     10.59559      7.45325     15.21211         0.014778      0.002814     -0.151907
      5.48150      4.43581     15.24033         0.047175      0.053136     -0.173321
      2.64071      3.36559     15.43616        -0.108543      0.032138     -0.212421
     10.07441      4.72817     15.69505         0.049468      0.152017     -0.168995
      8.11419      0.11456     15.39826        -0.260976     -0.041589     -0.366267
      5.38249      8.04407     16.32884         0.147611     -0.239716     -0.133867
      8.97547      7.00794     17.41166        -0.073201      0.135460      0.141875
     11.76623      5.89375     17.41721        -0.036079      0.092800     -0.033407
      9.28728      1.70092     17.53393        -0.014201      0.098159     -0.025082
      9.87518      0.52571      9.37028        -0.261644      0.120805      0.153858
     12.62554      6.22188     11.92486        -0.039591      0.580505      0.871396
      6.32609      5.43509     14.20152        -0.187762     -0.110007      0.430811
      5.21158      3.39718      9.23718         0.339787     -0.478914     -0.144804
     11.42292      2.96296     14.08508         0.093538      0.000802      0.692392
      8.47069      8.85827     11.65133         0.149644     -0.171906      0.474379
     10.29505      6.31964     16.56490         0.242721     -0.223248     -0.240598
      9.58048      0.52243     16.30769         0.023831      0.113862      0.193153
      9.96444      5.93589      9.41996        -0.092799     -0.319448      0.374428
      6.39915      0.09162     14.09710         0.020014      0.121010      0.678789
     13.45757      6.11270      8.46350        -0.127423      0.082046     -0.114394
      3.13154      0.27688      8.27655        -0.115164      0.051556     -0.167914
      6.51590      0.26561      9.92144         0.062721      0.068035      0.289755
      6.29800      6.14199     10.80610         0.117101     -0.112244      0.433489
     11.57596      3.07175     10.52857        -0.086324     -0.054411      0.160225
      4.55353      3.05912     12.84872        -0.301299     -0.164156     -0.354081
     15.04289      8.83422     12.93542        -0.346064      0.097185     -0.565763
      9.51748      6.03979     13.07635         0.143990      0.010900      0.273792
     13.38109      6.22981     15.30055         0.063686     -0.072101      0.177649
      7.86968      8.47140     15.53961        -0.118043      0.220953      0.032023
      8.04250      3.17918     15.48963        -0.093950     -0.034007      0.147107
     11.22701      3.41371     17.54945         0.082904     -0.269367      0.292428
      8.11793      3.01716     11.78979         0.575429     -0.568933     -0.685945
      4.56059      2.90622     16.53884        -0.072838      0.114004     -0.016687
 -----------------------------------------------------------------------------------
    total drift:                                0.035051      0.046074      0.128625
```

For NH₃ alone:

```
  FREE ENERGIE OF THE ION-ELECTRON SYSTEM (eV)
  ---------------------------------------------------
  free  energy   TOTEN  =       -20.19720939 eV

  energy  without entropy=      -20.19720939  energy(sigma->0) =      -20.19720939
```

So E = −974.9083 − (−953.7567) − (−20.1972) = −0.954 eV, against PET-MAD's −1.180. The largest force on the molecule's atoms is 0.29 eV/Å.

### Result

| Molecule | PET-MAD (eV) | DFT at that geometry, where checked (eV) | Closest contacts (Å) |
| --- | --- | --- | --- |
| H₂O, split | −2.36 | −2.22 | H–O 0.96, O–Pb 2.52 |
| CO₂ | −1.89 | −1.72 | C–O 1.38, O–O 2.24 |
| H₂O | −1.38 | −1.29 | H–O 1.54, O–O 2.55 |
| NH₃ | −1.18 | −0.95 | H–O 1.72, N–O 2.76 |
| CO | −0.72 |  | C–O 1.35, O–O 2.24 |

DFT differs from PET-MAD by +0.13, +0.17, +0.09 and +0.23 eV. The largest in size, 0.23 eV, is taken as PET-MAD's error bar for the molecules that were checked.

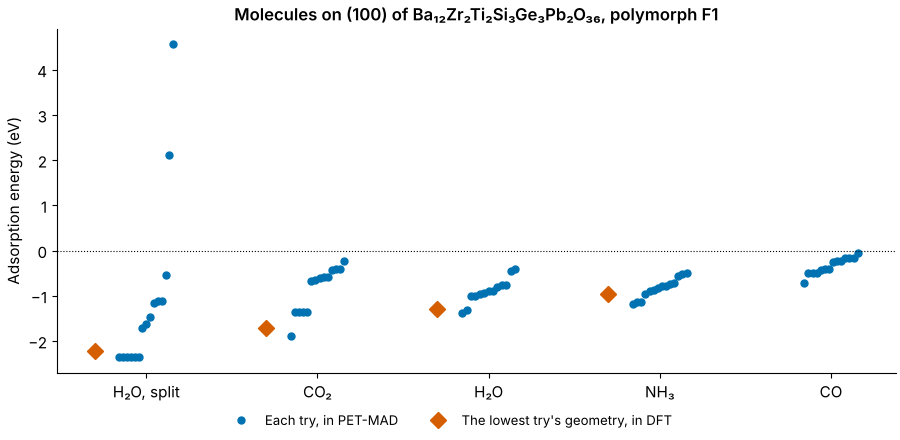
The adsorption energy at the end of each try that counts. Below zero the molecule is bound.

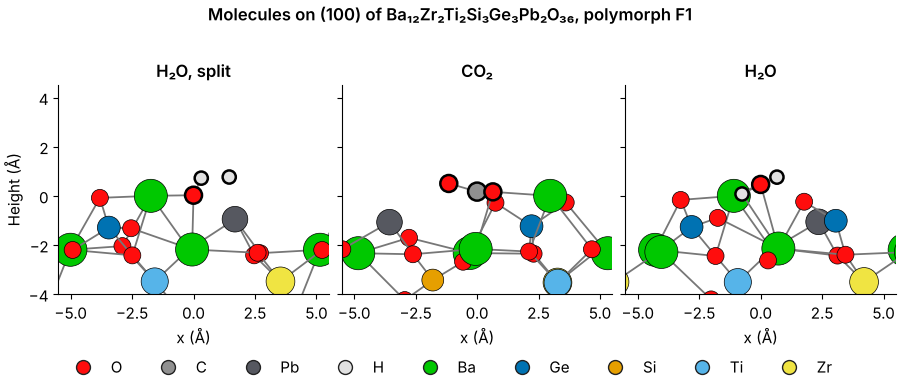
The geometries of the most strongly bound molecules in PET-MAD, seen along y, with a slice of the slab 7.2 Å deep. The molecule's atoms have heavy outlines and are drawn in front, and heights are from the face's outermost atom, which can lie outside the slice.

### Limits

These are static energies at 0 K for one molecule in each cell, with no zero-point energy or entropy. No barrier to splitting was calculated, and a search from random starts can miss the lowest site. Molecules with a spin, such as O₂, were left out, as PET-MAD has none. Spin–orbit coupling is left out, though it is strong in Pb.
